# Simulated properties of MnVFeCl8, polymorph F3 (part 3 of 4)

The nominal charges in MnVFeCl8 are Mn +2, V +4, Fe +2 and Cl -1. A structure search gave the polymorphs and their orderings their names. “The learned potential” is the interatomic potential of that search. PET-MAD and PET-OMat are open learned potentials, and are named wherever they're used. Our DFT code, like VASP, is a plane-wave DFT code. These logs supplement a report on the compound, whose other calculations supply the inputs that aren't derived here.

F3-11, an ordering of polymorph F3, as relaxed in r²SCAN+rVV10 with no U, in fractional coordinates:
P1; a 6.799, b 11.040, c 13.918, α 96.5, β 102.7, γ 95.9
Mn 0.552 0.624 0.929
Mn 0.440 0.376 0.071
Mn 0.053 0.124 0.929
Mn 0.945 0.876 0.070
V 0.317 0.124 0.195
V 0.569 0.124 0.439
V 0.815 0.624 0.194
V 0.932 0.375 0.557
Fe 0.677 0.875 0.803
Fe 0.439 0.873 0.558
Fe 0.178 0.375 0.804
Fe 0.069 0.627 0.440
Cl 0.781 0.889 0.654
Cl 0.693 0.088 0.843
Cl 0.303 0.910 0.157
Cl 0.826 0.839 0.218
Cl 0.418 0.655 0.525
Cl 0.663 0.138 0.286
Cl 0.339 0.863 0.713
Cl 0.179 0.161 0.781
Cl 0.558 0.902 0.416
Cl 0.442 0.094 0.580
Cl 0.420 0.145 0.039
Cl 0.461 0.606 0.099
Cl 0.222 0.108 0.345
Cl 0.591 0.346 0.477
Cl 0.578 0.855 0.963
Cl 0.535 0.394 0.901
Cl 0.278 0.389 0.654
Cl 0.193 0.588 0.843
Cl 0.802 0.411 0.156
Cl 0.326 0.339 0.220
Cl 0.909 0.153 0.523
Cl 0.161 0.636 0.287
Cl 0.838 0.362 0.714
Cl 0.679 0.661 0.782
Cl 0.061 0.404 0.418
Cl 0.945 0.596 0.582
Cl 0.920 0.644 0.039
Cl 0.964 0.106 0.099
Cl 0.721 0.611 0.344
Cl 0.087 0.844 0.476
Cl 0.076 0.354 0.962
Cl 0.036 0.894 0.900
Mn has 6 Cl at 2.43–2.61 Å; V has 6 Cl at 2.32–2.46 Å; Fe has 6 Cl at 2.34–2.49 Å.
By those neighbours, the Mn polyhedra share edges with one another and form chains; the V polyhedra share edges with one another and form isolated groups; the Fe polyhedra share edges with one another and form isolated groups. All the bonds between cations and anions together form sheets.

F3-1, one ordering of polymorph F3, as relaxed in r²SCAN+rVV10 with no U, in fractional coordinates:
P-1; a 6.166, b 6.760, c 13.952, α 90.9, β 102.7, γ 116.7
Mn 2i 0.822 0.069 0.070
V 2i 0.560 0.809 0.806
Fe 2i 0.695 0.448 0.439
Cl 2i 0.333 0.111 0.344
Cl 2i 0.215 0.393 0.156
Cl 2i 0.334 0.013 0.782
Cl 2i 0.928 0.240 0.476
Cl 2i 0.201 0.475 0.714
Cl 2i 0.536 0.346 0.582
Cl 2i 0.437 0.725 0.962
Cl 2i 0.931 0.145 0.901
Mn has 6 Cl at 2.43–2.59 Å; V has 6 Cl at 2.33–2.46 Å; Fe has 6 Cl at 2.35–2.44 Å.
By those neighbours, the Mn polyhedra share edges with one another and form chains; no two V share an anion; the Fe polyhedra share edges with one another and form chains. All the bonds between cations and anions together form sheets.

A calculation below may use another cell or other axes, or relax the structure again.

## Thermal expansion and heat capacity of polymorph F3

The phonons here are calculated in the learned interatomic potential that was used for the structure search.

A harmonic crystal doesn't expand. A real one does because its frequencies change with strain, so that straining it can lower the phonons' free energy at the cost of some elastic energy. Two routes are taken. The first expands to first order about the static structure, which gives every direction. The second finds the least of the free energy over several volumes, which also gives the bulk modulus against temperature, but it keeps the static shape of the cell at each volume. Neither includes the change of frequency that the phonons' own amplitudes bring.

Polymorph F3 is an ensemble of orderings. The values are for ordering F3-11 (P1, 44 atoms) and ordering F3-1 (P-1, 22 atoms), which stand for 64% and 36% of its weight at 300 K, each for itself and for any uncalculated orderings that are assigned to it. Its values are their averages with those weights, scaled to add up to one, at every temperature, and a spread is their weighted standard deviation. Each is a periodic ordering, so disorder within a crystal isn't included.

### Ordering F3-11

The ordering (P1, 44 atoms) was taken from DFT and relaxed again in the learned potential, since phonons need a structure at rest in the forces that are used. Its volume went from 22.814 to 22.769 Å³ per atom, a change of −0.2%, and the furthest that an atom moved within the cell was 0.036 Å. The conventional cell is then a = 6.791, b = 11.031 and c = 13.914 Å, with α = 96.6°, β = 102.7° and γ = 95.6°.

The force constants come from moving each of the 44 atoms of the primitive cell by ±0.02 Å along three axes, in a supercell of 1848 atoms whose shortest repeat is 36.6 Å. On a mesh of 10×6×6 wave vectors, which avoids Γ, the frequencies reach 11.40 THz and average 5.65 THz. The lowest is 0.18 THz, so none is imaginary.

The mesh's modes are spread as follows, per atom of the crystal. Each mode is divided among the elements by their shares of its kinetic energy.

| Frequency (THz) | All | Cl | V | Mn | Fe |
| --- | --- | --- | --- | --- | --- |
| 0.00 to 0.38 | 0.0019 | 0.0012 | 0.0002 | 0.0002 | 0.0002 |
| 0.38 to 0.76 | 0.0119 | 0.0075 | 0.0013 | 0.0016 | 0.0015 |
| 0.76 to 1.14 | 0.0370 | 0.0232 | 0.0040 | 0.0051 | 0.0047 |
| 1.14 to 1.52 | 0.0765 | 0.0475 | 0.0074 | 0.0123 | 0.0093 |
| 1.52 to 1.90 | 0.1182 | 0.0700 | 0.0095 | 0.0249 | 0.0138 |
| 1.90 to 2.28 | 0.0963 | 0.0557 | 0.0080 | 0.0189 | 0.0138 |
| 2.28 to 2.66 | 0.1122 | 0.0692 | 0.0110 | 0.0135 | 0.0186 |
| 2.66 to 3.04 | 0.1511 | 0.1084 | 0.0088 | 0.0192 | 0.0148 |
| 3.04 to 3.42 | 0.1540 | 0.1129 | 0.0108 | 0.0144 | 0.0159 |
| 3.42 to 3.80 | 0.1465 | 0.1097 | 0.0141 | 0.0134 | 0.0093 |
| 3.80 to 4.18 | 0.1265 | 0.0937 | 0.0072 | 0.0166 | 0.0090 |
| 4.18 to 4.56 | 0.1288 | 0.0925 | 0.0079 | 0.0176 | 0.0108 |
| 4.56 to 4.94 | 0.1399 | 0.1025 | 0.0106 | 0.0107 | 0.0162 |
| 4.94 to 5.32 | 0.1648 | 0.1233 | 0.0136 | 0.0075 | 0.0204 |
| 5.32 to 5.70 | 0.1138 | 0.0936 | 0.0084 | 0.0050 | 0.0069 |
| 5.70 to 6.08 | 0.1019 | 0.0931 | 0.0019 | 0.0043 | 0.0027 |
| 6.08 to 6.46 | 0.0948 | 0.0842 | 0.0019 | 0.0053 | 0.0035 |
| 6.46 to 6.84 | 0.1340 | 0.1165 | 0.0025 | 0.0116 | 0.0033 |
| 6.84 to 7.22 | 0.1495 | 0.1307 | 0.0037 | 0.0096 | 0.0055 |
| 7.22 to 7.60 | 0.1280 | 0.1030 | 0.0036 | 0.0151 | 0.0064 |
| 7.60 to 7.98 | 0.1139 | 0.0885 | 0.0049 | 0.0151 | 0.0054 |
| 7.98 to 8.36 | 0.0922 | 0.0681 | 0.0035 | 0.0111 | 0.0094 |
| 8.36 to 8.74 | 0.1631 | 0.1377 | 0.0064 | 0.0084 | 0.0106 |
| 8.74 to 9.12 | 0.1015 | 0.0800 | 0.0096 | 0.0025 | 0.0095 |
| 9.12 to 9.50 | 0.0688 | 0.0393 | 0.0094 | 0.0030 | 0.0171 |
| 9.50 to 9.88 | 0.0862 | 0.0469 | 0.0154 | 0.0030 | 0.0209 |
| 9.88 to 10.26 | 0.0524 | 0.0242 | 0.0206 | 0.0008 | 0.0068 |
| 10.26 to 10.64 | 0.0727 | 0.0327 | 0.0347 | 0.0013 | 0.0040 |
| 10.64 to 11.02 | 0.0471 | 0.0201 | 0.0243 | 0.0009 | 0.0017 |
| 11.02 to 11.40 | 0.0144 | 0.0060 | 0.0075 | 0.0002 | 0.0007 |

#### Heat capacity and entropy

With x = hν/kT, a mode adds k·x²eˣ/(eˣ − 1)² to the heat capacity, k[x/(eˣ − 1) − ln(1 − e⁻ˣ)] to the entropy, and hν/2 + kT ln(1 − e⁻ˣ) to the free energy. These are averaged over the mesh, and given per atom. The mean square frequency is 39.04 THz², which corresponds to a Debye temperature of (h/k)·√(5⟨ν²⟩/3) = 387 K.

| T (K) | Free energy (meV) | Energy (meV) | Entropy (k) | Cv (k) | Cv (J/(g K)) |
| --- | --- | --- | --- | --- | --- |
| 0 | 35.05 | 35.05 | 0.0000 | 0.0000 | 0.0000 |
| 30 | 34.94 | 35.33 | 0.1506 | 0.3355 | 0.0689 |
| 40 | 34.75 | 35.71 | 0.2764 | 0.5520 | 0.1134 |
| 50 | 34.45 | 36.28 | 0.4236 | 0.7757 | 0.1593 |
| 75 | 33.10 | 38.53 | 0.8400 | 1.3004 | 0.2671 |
| 100 | 30.82 | 41.81 | 1.2745 | 1.7209 | 0.3534 |
| 125 | 27.62 | 45.86 | 1.6936 | 2.0300 | 0.4169 |
| 150 | 23.55 | 50.49 | 2.0844 | 2.2515 | 0.4624 |
| 200 | 13.04 | 60.85 | 2.7740 | 2.5269 | 0.5190 |
| 250 | −0.20 | 72.09 | 3.3558 | 2.6789 | 0.5502 |
| 300 | −15.76 | 83.84 | 3.8528 | 2.7694 | 0.5688 |
| 350 | −33.31 | 95.91 | 4.2844 | 2.8271 | 0.5806 |
| 400 | −52.61 | 108.18 | 4.6646 | 2.8658 | 0.5886 |
| 450 | −73.45 | 120.59 | 5.0038 | 2.8929 | 0.5941 |
| 500 | −95.68 | 133.10 | 5.3096 | 2.9127 | 0.5982 |
| 600 | −143.80 | 158.32 | 5.8432 | 2.9388 | 0.6036 |
| 700 | −196.16 | 183.72 | 6.2975 | 2.9548 | 0.6068 |
| 800 | −252.16 | 209.23 | 6.6928 | 2.9653 | 0.6090 |
| 900 | −311.37 | 234.81 | 7.0425 | 2.9725 | 0.6105 |
| 1000 | −373.44 | 260.45 | 7.3560 | 2.9777 | 0.6115 |

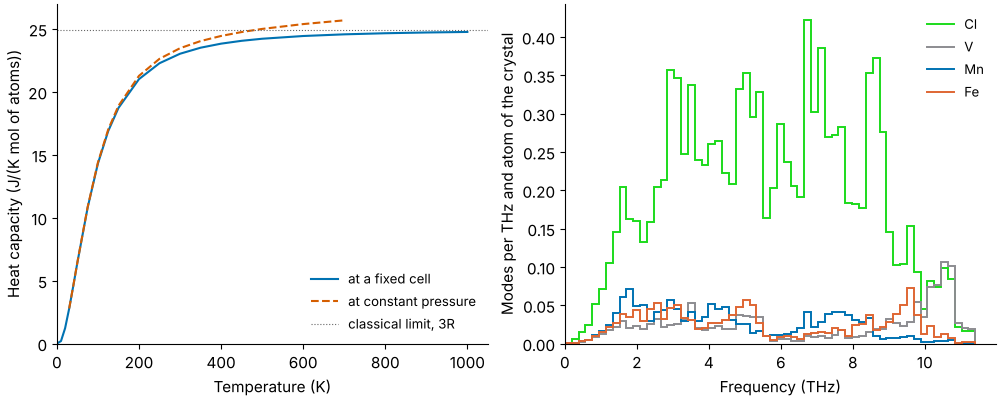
The lattice's heat capacity in ordering F3-11 (left), and the density of the phonons from which it comes, divided among the elements by their shares of each mode's kinetic energy (right). The curve at constant pressure ends before the strain from warming passes 1.7% in the mean or 3% in one direction.

#### Stiffness

The cell was strained by ±0.6% in each of the six Voigt directions, with shears as engineering strains, and its atoms were relaxed each time. x, y and z are the Cartesian axes in which the conventional cell's unit vectors are a = (1.000, 0.000, 0.000), b = (−0.098, 0.995, 0.000), c = (−0.220, −0.137, 0.966). Stresses are in GPa, and positive in tension.

| Strain | xx | yy | zz | yz | xz | xy | Energy (meV/atom) | Largest shift (Å) |
| --- | --- | --- | --- | --- | --- | --- | --- | --- |
| +xx | 0.133 | 0.078 | 0.078 | 0.014 | 0.009 | 0.009 | 0.061 | 0.013 |
| −xx | −0.147 | −0.081 | −0.082 | −0.013 | −0.009 | −0.007 | 0.065 | 0.012 |
| +yy | 0.077 | 0.259 | 0.088 | −0.023 | 0.003 | 0.066 | 0.115 | 0.014 |
| −yy | −0.081 | −0.267 | −0.093 | 0.024 | −0.002 | −0.064 | 0.114 | 0.014 |
| +zz | 0.077 | 0.089 | 0.334 | −0.036 | 0.061 | 0.021 | 0.147 | 0.014 |
| −zz | −0.083 | −0.091 | −0.348 | 0.038 | −0.062 | −0.020 | 0.151 | 0.014 |
| +yz | 0.013 | −0.024 | −0.038 | 0.091 | 0.019 | 0.004 | 0.042 | 0.011 |
| −yz | −0.014 | 0.023 | 0.037 | −0.090 | −0.018 | −0.004 | 0.042 | 0.011 |
| +xz | 0.007 | 0.002 | 0.060 | 0.018 | 0.074 | 0.016 | 0.031 | 0.008 |
| −xz | −0.010 | −0.003 | −0.063 | −0.019 | −0.071 | −0.016 | 0.031 | 0.008 |
| +xy | 0.008 | 0.065 | 0.020 | 0.003 | 0.016 | 0.077 | 0.036 | 0.009 |
| −xy | −0.009 | −0.067 | −0.021 | −0.004 | −0.016 | −0.075 | 0.036 | 0.009 |

Each column of the stiffness is the difference between two such stresses over 0.012. So C₁₁ = (0.133 − (−0.147))/0.012 = 23.3 GPa. Making the matrix symmetric and giving it the relaxed structure's symmetry changes no entry by more than 0.1 GPa.

| C (GPa) | xx | yy | zz | yz | xz | xy |
| --- | --- | --- | --- | --- | --- | --- |
| xx | 23.3 | 13.2 | 13.3 | 2.3 | 1.4 | 1.4 |
| yy | 13.2 | 43.9 | 15.0 | −3.9 | 0.4 | 10.9 |
| zz | 13.3 | 15.0 | 56.8 | −6.2 | 10.3 | 3.4 |
| yz | 2.3 | −3.9 | −6.2 | 15.1 | 3.1 | 0.6 |
| xz | 1.4 | 0.4 | 10.3 | 3.1 | 12.1 | 2.7 |
| xy | 1.4 | 10.9 | 3.4 | 0.6 | 2.7 | 12.7 |

Its least eigenvalue is 6.2 GPa, so it resists every strain. Its inverse is the compliance S, and one over the sum of S's upper left nine entries is the static bulk modulus under even pressure, 18.2 GPa.

#### Grüneisen parameters

The force constants were calculated again in each of the twelve strained cells. A mode with eigenvector e and angular frequency ω then has γᵢ = −⟨e|∂D/∂εᵢ|e⟩/(2ω²) = −∂ln ω/∂εᵢ, where D is the dynamical matrix, and its volume parameter is the mean of γ along x, y and z. The optical modes at Γ are these. Modes within 0.005 THz share their mean. No separate long-range electric term is added to the phonons, so the splitting of longitudinal from transverse optical modes is missing at Γ and rough near it.

| Mode | THz | Mostly | γ xx | γ yy | γ zz | γ volume |
| --- | --- | --- | --- | --- | --- | --- |
| 4 | 1.21 | Cl 65% | 2.69 | 1.95 | 2.76 | 2.47 |
| 5 | 1.33 | Cl 59% | 1.24 | 0.75 | 1.24 | 1.08 |
| 6 | 1.42 | Cl 63% | 1.66 | 1.40 | 1.74 | 1.60 |
| 7 | 1.43 | Cl 62% | 1.62 | 1.55 | 1.35 | 1.50 |
| 8 | 1.47 | Cl 61% | 0.77 | 3.08 | 0.93 | 1.59 |
| 9 | 1.82 | Cl 65% | 1.15 | 1.35 | 2.18 | 1.56 |
| 10 | 1.83 | Cl 67% | 1.18 | 1.90 | 1.86 | 1.65 |
| 11 | 1.97 | Cl 55% | 0.06 | 1.25 | 0.61 | 0.64 |
| 12 | 2.00 | Cl 57% | 0.87 | 0.82 | 0.84 | 0.84 |
| 13 | 2.05 | Cl 63% | 0.54 | 1.09 | 1.55 | 1.06 |
| 14 | 2.14 | Cl 47% | 1.05 | 0.29 | 1.67 | 1.00 |
| 15 | 2.20 | Mn 52% | 0.38 | 0.23 | 0.87 | 0.49 |
| 16 | 2.29 | Cl 56% | 0.87 | 0.19 | 1.75 | 0.94 |
| 17 | 2.34 | Cl 62% | 1.12 | 0.45 | 1.49 | 1.02 |
| 18 | 2.47 | Cl 71% | 1.24 | 0.72 | 1.88 | 1.28 |
| 19 | 2.62 | Cl 57% | 0.52 | 0.46 | 1.48 | 0.82 |
| 20 | 2.74 | Cl 72% | 0.72 | 0.68 | 2.62 | 1.34 |
| 21 | 2.80 | Cl 81% | 0.98 | 0.59 | 2.33 | 1.30 |
| 22 | 2.87 | Cl 67% | 0.65 | −0.23 | 2.21 | 0.88 |
| 23 | 2.92 | Cl 75% | 0.59 | −0.45 | 2.49 | 0.88 |
| 24 | 2.96 | Cl 76% | 0.52 | 1.11 | 1.94 | 1.19 |
| 25 | 3.00 | Cl 81% | 0.61 | −0.14 | 1.89 | 0.79 |
| 26 | 3.03 | Cl 65% | 0.45 | −0.93 | 1.63 | 0.38 |
| 27 | 3.08 | Cl 63% | 0.88 | 0.60 | 1.88 | 1.12 |
| 28 | 3.11 | Cl 83% | 0.57 | 1.00 | 1.46 | 1.01 |
| 29 | 3.13 | Cl 76% | 0.44 | 1.32 | 0.81 | 0.86 |
| 30 | 3.20 | Cl 75% | 0.57 | 1.46 | 0.86 | 0.96 |
| 31 | 3.24 | Cl 59% | 0.46 | 1.36 | 0.80 | 0.87 |
| 32 | 3.29 | Cl 72% | 0.46 | 0.35 | 1.73 | 0.85 |
| 33 | 3.34 | Cl 63% | 0.37 | 0.25 | 1.31 | 0.65 |
| 34 | 3.36 | Cl 72% | 0.84 | 0.70 | 1.22 | 0.92 |
| 35 | 3.40 | Cl 71% | 0.32 | −0.23 | 2.37 | 0.82 |
| 36 | 3.45 | Cl 74% | 0.64 | 0.61 | 1.43 | 0.89 |
| 37 | 3.58 | Cl 64% | 0.38 | 0.08 | 0.93 | 0.46 |
| 38 | 3.60 | Cl 75% | −0.12 | 0.83 | 1.19 | 0.63 |
| 39 | 3.69 | Cl 71% | 0.85 | 0.58 | 1.01 | 0.81 |
| 40 | 3.76 | Cl 84% | 1.11 | 0.94 | 1.19 | 1.08 |
| 41 | 3.79 | Cl 70% | 0.52 | −0.10 | 1.14 | 0.52 |
| 42 | 3.82 | Cl 79% | 0.52 | 0.82 | 1.19 | 0.85 |
| 43 | 3.88 | Cl 85% | 1.03 | 1.02 | 0.82 | 0.96 |
| 44 | 4.12 | Cl 77% | 0.82 | 0.71 | 1.73 | 1.09 |
| 45 | 4.15 | Cl 65% | 0.74 | 0.98 | 1.23 | 0.98 |
| 46 | 4.20 | Cl 75% | 0.59 | 0.70 | 1.25 | 0.85 |
| 47 | 4.32 | Cl 80% | 0.67 | 0.07 | 1.70 | 0.81 |
| 48 | 4.33 | Cl 75% | 0.35 | 0.25 | 1.32 | 0.64 |
| 49 | 4.40 | Cl 70% | 0.33 | −0.10 | 1.62 | 0.61 |
| 50 | 4.42 | Cl 72% | 0.27 | 0.43 | 0.95 | 0.55 |
| 51 | 4.44 | Cl 77% | 0.56 | 0.62 | 1.06 | 0.75 |
| 52 | 4.63 | Cl 65% | 0.49 | 0.99 | 0.75 | 0.74 |
| 53 | 4.70 | Cl 61% | 0.28 | −1.69 | 1.43 | 0.01 |
| 54 | 4.77 | Cl 74% | 0.13 | 0.13 | 0.93 | 0.39 |
| 55 | 4.82 | Cl 75% | 0.44 | −1.07 | 1.69 | 0.35 |
| 56 | 4.84 | Cl 73% | 0.41 | 0.37 | 1.32 | 0.70 |
| 57 | 4.90 | Cl 82% | 0.40 | 0.59 | 1.22 | 0.74 |
| 58 | 4.96 | Cl 76% | −0.16 | 0.34 | 0.34 | 0.17 |
| 59 | 4.98 | Cl 75% | 0.60 | 0.28 | 0.92 | 0.60 |
| 60 | 5.04 | Cl 68% | 0.45 | 0.36 | 0.53 | 0.45 |
| 61 | 5.11 | Cl 83% | 0.54 | 0.35 | 0.93 | 0.61 |
| 62 | 5.14 | Cl 80% | 0.31 | 0.03 | 0.84 | 0.39 |
| 63 | 5.15 | Cl 66% | 0.25 | −0.12 | 0.76 | 0.29 |
| 64 | 5.22 | Cl 83% | 0.53 | 0.26 | 0.96 | 0.58 |
| 65 | 5.29 | Cl 74% | 0.22 | −0.03 | 0.78 | 0.32 |
| 66 | 5.39 | Cl 81% | 0.36 | −0.02 | 0.84 | 0.39 |
| 67 | 5.47 | Cl 81% | 0.38 | 0.65 | 1.02 | 0.68 |
| 68 | 5.48 | Cl 66% | 0.15 | −0.66 | 0.68 | 0.06 |
| 69 | 5.57 | Cl 94% | 0.56 | 0.71 | 0.34 | 0.54 |
| 70 | 5.64 | Cl 82% | 0.14 | 0.47 | 1.21 | 0.61 |
| 71 | 5.75 | Cl 93% | −0.06 | 0.32 | 1.27 | 0.51 |
| 72 | 5.89 | Cl 93% | 0.42 | 0.38 | 1.48 | 0.76 |
| 73 | 6.03 | Cl 89% | 0.61 | 0.41 | 1.21 | 0.74 |
| 74 | 6.12 | Cl 92% | 0.18 | 0.42 | 1.17 | 0.59 |
| 75 | 6.14 | Cl 86% | 0.47 | 0.48 | 0.95 | 0.63 |
| 76 | 6.21 | Cl 91% | 0.16 | 0.53 | 1.09 | 0.59 |
| 77 | 6.32 | Cl 89% | −0.02 | 0.78 | 0.81 | 0.52 |
| 78 | 6.40 | Cl 89% | 0.42 | 0.21 | 1.27 | 0.63 |
| 79 | 6.47 | Cl 91% | 0.35 | 0.30 | 0.83 | 0.49 |
| 80 | 6.64 | Cl 87% | 0.37 | 0.69 | 0.89 | 0.65 |
| 81 | 6.70 | Cl 87% | 0.44 | 0.85 | 0.99 | 0.76 |
| 82 | 6.75 | Cl 81% | 0.51 | 1.04 | 1.06 | 0.87 |
| 83 | 6.78 | Cl 87% | 0.40 | 1.15 | 0.81 | 0.78 |
| 84 | 6.83 | Cl 89% | 0.39 | 1.05 | 0.82 | 0.75 |
| 85 | 6.84 | Cl 86% | 0.61 | 0.80 | 0.99 | 0.80 |
| 86 | 6.90 | Cl 90% | 0.25 | 0.83 | 0.89 | 0.66 |
| 87 | 6.95 | Cl 85% | 0.53 | 0.81 | 0.94 | 0.76 |
| 88 | 7.08 | Cl 88% | 0.31 | 0.64 | 1.11 | 0.69 |
| 89 | 7.10 | Cl 94% | 0.39 | 0.72 | 0.75 | 0.62 |
| 90 | 7.18 | Cl 87% | 0.40 | 0.71 | 1.36 | 0.83 |
| 91 | 7.20 | Cl 93% | 0.57 | 0.58 | 0.73 | 0.63 |
| 92 | 7.25 | Cl 79% | 0.44 | 1.00 | 0.94 | 0.79 |
| 93 | 7.33 | Cl 76% | 0.51 | 0.89 | 1.02 | 0.81 |
| 94 | 7.44 | Cl 84% | 0.50 | 0.63 | 1.13 | 0.75 |
| 95 | 7.46 | Cl 81% | 0.37 | 1.13 | 0.87 | 0.79 |
| 96 | 7.51 | Cl 75% | 0.40 | 1.01 | 0.68 | 0.70 |
| 97 | 7.56 | Cl 78% | 0.39 | 1.10 | 0.65 | 0.71 |
| 98 | 7.68 | Cl 72% | 0.41 | 0.48 | 1.22 | 0.70 |
| 99 | 7.75 | Cl 72% | 0.40 | 1.18 | 0.58 | 0.72 |
| 100 | 7.78 | Cl 80% | 0.53 | 0.48 | 0.84 | 0.62 |
| 101 | 7.86 | Cl 76% | 0.19 | 0.35 | 1.30 | 0.61 |
| 102 | 8.04 | Cl 81% | 0.61 | 0.42 | 0.90 | 0.64 |
| 103 | 8.16 | Cl 71% | 0.29 | 0.67 | 0.98 | 0.64 |
| 104 | 8.26 | Cl 81% | 0.49 | 0.47 | 0.62 | 0.53 |
| 105 | 8.33 | Cl 72% | 0.25 | 0.34 | 1.08 | 0.56 |
| 106 | 8.36 | Cl 79% | 0.42 | 0.52 | 0.55 | 0.50 |
| 107 | 8.45 | Cl 86% | 0.29 | 0.40 | 0.68 | 0.46 |
| 108 | 8.45 | Cl 75% | 0.29 | 0.40 | 0.68 | 0.46 |
| 109 | 8.50 | Cl 81% | 0.28 | 0.35 | 0.63 | 0.42 |
| 110 | 8.60 | Cl 73% | 0.37 | 0.50 | 0.79 | 0.56 |
| 111 | 8.65 | Cl 92% | 0.34 | 0.21 | 0.74 | 0.43 |
| 112 | 8.73 | Cl 95% | 0.27 | 0.38 | 0.52 | 0.39 |
| 113 | 8.78 | Cl 89% | 0.23 | 0.35 | 0.48 | 0.35 |
| 114 | 8.81 | Cl 86% | 0.28 | 0.32 | 0.54 | 0.38 |
| 115 | 8.83 | Cl 91% | 0.23 | 0.21 | 0.62 | 0.35 |
| 116 | 8.98 | Cl 77% | 0.26 | −0.02 | 0.77 | 0.34 |
| 117 | 9.05 | Cl 64% | 0.16 | −0.03 | 0.80 | 0.31 |
| 118 | 9.19 | Cl 55% | 0.15 | 0.38 | 0.68 | 0.40 |
| 119 | 9.28 | Cl 62% | 0.29 | 0.31 | 0.49 | 0.36 |
| 120 | 9.33 | Cl 58% | 0.13 | 0.34 | 0.44 | 0.30 |
| 121 | 9.53 | Cl 62% | 0.29 | 0.40 | 0.35 | 0.35 |
| 122 | 9.66 | Cl 53% | 0.29 | 0.50 | 0.22 | 0.34 |
| 123 | 9.76 | Cl 48% | 0.31 | 0.40 | 0.46 | 0.39 |
| 124 | 9.90 | Cl 48% | 0.22 | 0.31 | 0.73 | 0.42 |
| 125 | 10.06 | Cl 47% | 0.05 | 0.36 | 0.48 | 0.30 |
| 126 | 10.16 | Cl 44% | 0.19 | 0.21 | 0.66 | 0.35 |
| 127 | 10.26 | Cl 47% | 0.16 | 0.51 | 0.50 | 0.39 |
| 128 | 10.39 | V 49% | 0.10 | 0.21 | 0.80 | 0.37 |
| 129 | 10.49 | V 47% | 0.12 | 0.15 | 0.77 | 0.35 |
| 130 | 10.65 | V 50% | 0.10 | −0.12 | 0.82 | 0.27 |
| 131 | 10.80 | V 54% | 0.09 | 0.26 | 0.46 | 0.27 |
| 132 | 10.87 | V 54% | 0.25 | 0.47 | 0.06 | 0.26 |

Over the whole mesh, with the branches numbered by frequency at each wave vector:

| Branch | Range (THz) | Mean γ | Its standard deviation | Heat capacity at 300 K (k) | Mostly |
| --- | --- | --- | --- | --- | --- |
| 1 | 0.18 to 1.26 | 2.53 | 0.61 | 0.998 | Cl 63% |
| 2 | 0.21 to 1.37 | 2.06 | 0.79 | 0.998 | Cl 63% |
| 3 | 0.33 to 1.47 | 2.12 | 0.79 | 0.997 | Cl 63% |
| 4 | 0.94 to 1.53 | 2.05 | 0.74 | 0.996 | Cl 63% |
| 5 | 1.13 to 1.61 | 2.05 | 0.81 | 0.996 | Cl 62% |
| 6 | 1.28 to 1.67 | 2.01 | 0.77 | 0.995 | Cl 62% |
| 7 | 1.38 to 1.73 | 1.82 | 0.78 | 0.995 | Cl 62% |
| 8 | 1.49 to 1.77 | 1.80 | 0.71 | 0.994 | Cl 62% |
| 9 | 1.57 to 1.90 | 1.42 | 0.40 | 0.994 | Cl 59% |
| 10 | 1.67 to 1.94 | 1.29 | 0.33 | 0.993 | Cl 56% |
| 11 | 1.79 to 1.99 | 1.20 | 0.26 | 0.993 | Cl 56% |
| 12 | 1.84 to 2.07 | 1.12 | 0.19 | 0.992 | Cl 59% |
| 13 | 1.89 to 2.12 | 1.06 | 0.20 | 0.991 | Cl 57% |
| 14 | 2.02 to 2.19 | 0.87 | 0.21 | 0.990 | Cl 55% |
| 15 | 2.09 to 2.35 | 0.94 | 0.16 | 0.990 | Cl 60% |
| 16 | 2.15 to 2.41 | 0.96 | 0.13 | 0.989 | Cl 60% |
| 17 | 2.32 to 2.49 | 0.91 | 0.22 | 0.988 | Cl 62% |
| 18 | 2.40 to 2.58 | 0.93 | 0.17 | 0.987 | Cl 63% |
| 19 | 2.46 to 2.62 | 0.88 | 0.19 | 0.986 | Cl 62% |
| 20 | 2.54 to 2.75 | 0.88 | 0.22 | 0.985 | Cl 61% |
| 21 | 2.61 to 2.84 | 0.97 | 0.26 | 0.984 | Cl 66% |
| 22 | 2.67 to 2.91 | 1.05 | 0.20 | 0.984 | Cl 71% |
| 23 | 2.73 to 2.94 | 1.16 | 0.17 | 0.983 | Cl 74% |
| 24 | 2.79 to 3.00 | 1.17 | 0.30 | 0.982 | Cl 77% |
| 25 | 2.87 to 3.03 | 0.97 | 0.24 | 0.982 | Cl 71% |
| 26 | 2.91 to 3.08 | 1.03 | 0.22 | 0.981 | Cl 72% |
| 27 | 2.97 to 3.10 | 1.02 | 0.13 | 0.981 | Cl 72% |
| 28 | 3.03 to 3.15 | 1.08 | 0.13 | 0.980 | Cl 76% |
| 29 | 3.09 to 3.20 | 0.96 | 0.12 | 0.979 | Cl 73% |
| 30 | 3.12 to 3.22 | 0.98 | 0.12 | 0.979 | Cl 75% |
| 31 | 3.18 to 3.26 | 0.95 | 0.08 | 0.978 | Cl 74% |
| 32 | 3.21 to 3.35 | 0.84 | 0.11 | 0.977 | Cl 72% |
| 33 | 3.28 to 3.39 | 0.88 | 0.09 | 0.977 | Cl 72% |
| 34 | 3.35 to 3.45 | 0.81 | 0.07 | 0.975 | Cl 70% |
| 35 | 3.40 to 3.50 | 0.81 | 0.07 | 0.975 | Cl 73% |
| 36 | 3.44 to 3.55 | 0.78 | 0.09 | 0.974 | Cl 72% |
| 37 | 3.54 to 3.63 | 0.76 | 0.11 | 0.973 | Cl 75% |
| 38 | 3.58 to 3.68 | 0.79 | 0.12 | 0.972 | Cl 77% |
| 39 | 3.65 to 3.78 | 0.82 | 0.09 | 0.971 | Cl 77% |
| 40 | 3.73 to 3.84 | 0.85 | 0.06 | 0.970 | Cl 80% |
| 41 | 3.76 to 3.92 | 0.78 | 0.16 | 0.969 | Cl 77% |
| 42 | 3.81 to 3.98 | 0.74 | 0.15 | 0.968 | Cl 75% |
| 43 | 3.85 to 4.09 | 0.58 | 0.19 | 0.967 | Cl 71% |
| 44 | 4.04 to 4.16 | 0.79 | 0.18 | 0.965 | Cl 74% |
| 45 | 4.04 to 4.20 | 0.81 | 0.20 | 0.964 | Cl 73% |
| 46 | 4.09 to 4.26 | 0.87 | 0.11 | 0.963 | Cl 73% |
| 47 | 4.16 to 4.32 | 0.75 | 0.15 | 0.963 | Cl 72% |
| 48 | 4.20 to 4.39 | 0.78 | 0.16 | 0.962 | Cl 75% |
| 49 | 4.33 to 4.48 | 0.54 | 0.15 | 0.960 | Cl 71% |
| 50 | 4.39 to 4.52 | 0.61 | 0.10 | 0.959 | Cl 70% |
| 51 | 4.44 to 4.59 | 0.62 | 0.12 | 0.958 | Cl 69% |
| 52 | 4.53 to 4.67 | 0.57 | 0.12 | 0.956 | Cl 69% |
| 53 | 4.63 to 4.72 | 0.55 | 0.23 | 0.955 | Cl 71% |
| 54 | 4.70 to 4.80 | 0.50 | 0.12 | 0.953 | Cl 73% |
| 55 | 4.75 to 4.86 | 0.43 | 0.16 | 0.952 | Cl 76% |
| 56 | 4.80 to 4.89 | 0.45 | 0.15 | 0.951 | Cl 75% |
| 57 | 4.87 to 4.95 | 0.36 | 0.13 | 0.950 | Cl 74% |
| 58 | 4.92 to 5.00 | 0.31 | 0.11 | 0.949 | Cl 75% |
| 59 | 4.95 to 5.06 | 0.38 | 0.10 | 0.948 | Cl 74% |
| 60 | 5.01 to 5.08 | 0.44 | 0.09 | 0.947 | Cl 76% |
| 61 | 5.06 to 5.15 | 0.38 | 0.15 | 0.946 | Cl 76% |
| 62 | 5.10 to 5.19 | 0.38 | 0.10 | 0.945 | Cl 72% |
| 63 | 5.14 to 5.22 | 0.40 | 0.11 | 0.945 | Cl 73% |
| 64 | 5.19 to 5.28 | 0.48 | 0.11 | 0.943 | Cl 77% |
| 65 | 5.28 to 5.38 | 0.47 | 0.12 | 0.942 | Cl 80% |
| 66 | 5.35 to 5.42 | 0.47 | 0.09 | 0.940 | Cl 82% |
| 67 | 5.39 to 5.49 | 0.35 | 0.17 | 0.939 | Cl 77% |
| 68 | 5.44 to 5.54 | 0.52 | 0.10 | 0.938 | Cl 84% |
| 69 | 5.55 to 5.63 | 0.47 | 0.12 | 0.936 | Cl 85% |
| 70 | 5.64 to 5.77 | 0.55 | 0.10 | 0.933 | Cl 88% |
| 71 | 5.73 to 5.93 | 0.63 | 0.09 | 0.931 | Cl 91% |
| 72 | 5.84 to 5.96 | 0.73 | 0.04 | 0.929 | Cl 92% |
| 73 | 5.96 to 6.03 | 0.70 | 0.04 | 0.927 | Cl 92% |
| 74 | 6.00 to 6.12 | 0.66 | 0.06 | 0.925 | Cl 92% |
| 75 | 6.06 to 6.19 | 0.60 | 0.06 | 0.924 | Cl 89% |
| 76 | 6.14 to 6.29 | 0.60 | 0.06 | 0.921 | Cl 90% |
| 77 | 6.23 to 6.34 | 0.49 | 0.07 | 0.920 | Cl 88% |
| 78 | 6.32 to 6.48 | 0.58 | 0.06 | 0.917 | Cl 88% |
| 79 | 6.44 to 6.56 | 0.65 | 0.05 | 0.915 | Cl 87% |
| 80 | 6.50 to 6.66 | 0.70 | 0.04 | 0.912 | Cl 87% |
| 81 | 6.67 to 6.74 | 0.72 | 0.05 | 0.910 | Cl 87% |
| 82 | 6.69 to 6.77 | 0.76 | 0.06 | 0.909 | Cl 85% |
| 83 | 6.75 to 6.82 | 0.76 | 0.03 | 0.907 | Cl 87% |
| 84 | 6.78 to 6.86 | 0.75 | 0.03 | 0.906 | Cl 88% |
| 85 | 6.83 to 6.93 | 0.76 | 0.03 | 0.905 | Cl 89% |
| 86 | 6.89 to 6.98 | 0.73 | 0.03 | 0.904 | Cl 88% |
| 87 | 6.93 to 7.04 | 0.76 | 0.04 | 0.902 | Cl 84% |
| 88 | 7.03 to 7.14 | 0.65 | 0.06 | 0.900 | Cl 90% |
| 89 | 7.07 to 7.17 | 0.69 | 0.04 | 0.899 | Cl 89% |
| 90 | 7.14 to 7.21 | 0.77 | 0.04 | 0.897 | Cl 85% |
| 91 | 7.18 to 7.26 | 0.72 | 0.06 | 0.896 | Cl 86% |
| 92 | 7.22 to 7.30 | 0.78 | 0.04 | 0.895 | Cl 82% |
| 93 | 7.28 to 7.37 | 0.82 | 0.03 | 0.893 | Cl 80% |
| 94 | 7.39 to 7.49 | 0.74 | 0.02 | 0.890 | Cl 82% |
| 95 | 7.42 to 7.52 | 0.78 | 0.03 | 0.889 | Cl 80% |
| 96 | 7.51 to 7.60 | 0.68 | 0.04 | 0.887 | Cl 77% |
| 97 | 7.55 to 7.68 | 0.67 | 0.04 | 0.885 | Cl 78% |
| 98 | 7.61 to 7.73 | 0.67 | 0.05 | 0.883 | Cl 78% |
| 99 | 7.63 to 7.77 | 0.63 | 0.05 | 0.882 | Cl 79% |
| 100 | 7.75 to 7.92 | 0.62 | 0.03 | 0.879 | Cl 75% |
| 101 | 7.81 to 8.01 | 0.63 | 0.03 | 0.877 | Cl 77% |
| 102 | 7.95 to 8.10 | 0.61 | 0.03 | 0.874 | Cl 78% |
| 103 | 8.03 to 8.20 | 0.60 | 0.03 | 0.871 | Cl 73% |
| 104 | 8.11 to 8.28 | 0.57 | 0.03 | 0.868 | Cl 74% |
| 105 | 8.19 to 8.34 | 0.55 | 0.03 | 0.866 | Cl 73% |
| 106 | 8.30 to 8.42 | 0.50 | 0.04 | 0.863 | Cl 75% |
| 107 | 8.40 to 8.45 | 0.48 | 0.04 | 0.861 | Cl 81% |
| 108 | 8.43 to 8.48 | 0.46 | 0.03 | 0.861 | Cl 81% |
| 109 | 8.48 to 8.55 | 0.43 | 0.02 | 0.859 | Cl 82% |
| 110 | 8.56 to 8.62 | 0.46 | 0.04 | 0.856 | Cl 84% |
| 111 | 8.63 to 8.70 | 0.42 | 0.03 | 0.854 | Cl 90% |
| 112 | 8.68 to 8.73 | 0.39 | 0.02 | 0.853 | Cl 92% |
| 113 | 8.69 to 8.78 | 0.39 | 0.02 | 0.852 | Cl 90% |
| 114 | 8.77 to 8.81 | 0.39 | 0.02 | 0.850 | Cl 88% |
| 115 | 8.79 to 8.87 | 0.37 | 0.03 | 0.849 | Cl 84% |
| 116 | 8.88 to 9.04 | 0.32 | 0.04 | 0.845 | Cl 70% |
| 117 | 8.98 to 9.15 | 0.30 | 0.05 | 0.842 | Cl 68% |
| 118 | 9.16 to 9.31 | 0.37 | 0.03 | 0.837 | Cl 58% |
| 119 | 9.26 to 9.38 | 0.35 | 0.03 | 0.834 | Cl 58% |
| 120 | 9.34 to 9.50 | 0.32 | 0.02 | 0.830 | Cl 55% |
| 121 | 9.49 to 9.59 | 0.35 | 0.02 | 0.827 | Cl 59% |
| 122 | 9.57 to 9.67 | 0.36 | 0.02 | 0.824 | Cl 57% |
| 123 | 9.65 to 9.78 | 0.40 | 0.03 | 0.821 | Cl 53% |
| 124 | 9.77 to 9.90 | 0.44 | 0.02 | 0.816 | Cl 47% |
| 125 | 10.03 to 10.11 | 0.36 | 0.05 | 0.809 | Cl 48% |
| 126 | 10.15 to 10.25 | 0.41 | 0.04 | 0.805 | Cl 44% |
| 127 | 10.24 to 10.43 | 0.30 | 0.04 | 0.800 | V 47% |
| 128 | 10.38 to 10.51 | 0.33 | 0.02 | 0.796 | V 47% |
| 129 | 10.48 to 10.59 | 0.33 | 0.02 | 0.793 | V 49% |
| 130 | 10.60 to 10.74 | 0.32 | 0.03 | 0.789 | V 49% |
| 131 | 10.72 to 10.85 | 0.31 | 0.05 | 0.785 | V 52% |
| 132 | 10.86 to 11.40 | 0.32 | 0.03 | 0.774 | V 53% |

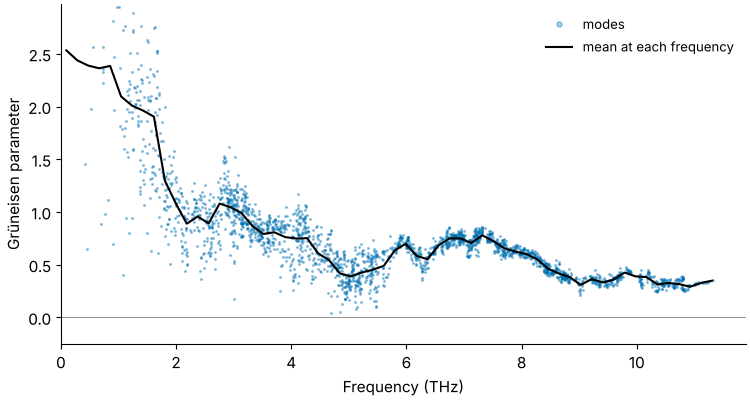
The volume Grüneisen parameters of 2,500 modes of ordering F3-11 picked at random from the mesh, of which 16 lie outside the plot. A positive one softens as the crystal swells. Modes with a negative one hold 0.0% of the heat capacity at 300 K.

#### Expansion to first order

Warming at a fixed cell builds up a thermal pressure, positive in compression, whose slope with temperature is Σ c·γᵢ/V over the modes, where c is a mode's heat capacity. Letting the cell yield turns that into α = S·Σ c·γ/V. At 300 K, Cv = 2.7694 k per atom and V = 22.769 Å³ per atom, so Cv/V = 1.6793 MPa/K.

| Direction | γ, weighted by heat capacity | Thermal pressure's slope (MPa/K) | α (10⁻⁶/K) |
| --- | --- | --- | --- |
| xx | 0.615 | 1.033 | 27.30 |
| yy | 0.541 | 0.908 | 6.88 |
| zz | 1.120 | 1.880 | 31.00 |
| yz | −0.271 | −0.455 | −11.97 |
| xz | −0.084 | −0.141 | −33.27 |
| xy | −0.102 | −0.172 | −23.24 |

The first three add up to a volume coefficient of 65.2×10⁻⁶/K, and the shears are engineering strains. The tensor's principal values are −3.4, 22.4, 46.2×10⁻⁶/K. Zero-point motion alone swells the static cell by 0.67% in volume. The heat capacity at constant pressure adds T·V·α·C·α, which is 0.0529 k per atom at 300 K.

| T (K) | γ = αBV/Cv | α along a (10⁻⁶/K) | along b | along c | α volume | Volume over the static one (%) | Cp (J/(K mol of atoms)) |
| --- | --- | --- | --- | --- | --- | --- | --- |
| 30 | 1.669 | 10.84 | 3.73 | 7.25 | 18.70 | 0.687 | 2.793 |
| 40 | 1.383 | 14.04 | 4.47 | 11.27 | 25.50 | 0.709 | 4.598 |
| 50 | 1.204 | 16.46 | 4.96 | 15.00 | 31.19 | 0.737 | 6.465 |
| 75 | 0.967 | 20.47 | 5.98 | 22.44 | 41.99 | 0.830 | 10.856 |
| 100 | 0.858 | 22.82 | 6.88 | 27.51 | 49.32 | 0.944 | 14.390 |
| 125 | 0.800 | 24.29 | 7.59 | 30.91 | 54.28 | 1.074 | 17.003 |
| 150 | 0.767 | 25.26 | 8.11 | 33.22 | 57.67 | 1.215 | 18.890 |
| 200 | 0.731 | 26.37 | 8.76 | 35.98 | 61.73 | 1.514 | 21.271 |
| 250 | 0.714 | 26.95 | 9.13 | 37.46 | 63.91 | 1.829 | 22.625 |
| 300 | 0.705 | 27.29 | 9.34 | 38.32 | 65.19 | 2.152 | 23.466 |
| 350 | 0.699 | 27.50 | 9.48 | 38.87 | 65.99 | 2.480 | 24.032 |
| 400 | 0.695 | 27.64 | 9.57 | 39.24 | 66.53 | 2.811 | 24.439 |
| 450 | 0.692 | 27.74 | 9.64 | 39.49 | 66.91 | 3.145 | 24.750 |
| 500 | 0.690 | 27.81 | 9.69 | 39.68 | 67.18 | 3.480 | 24.998 |
| 600 | 0.688 | 27.90 | 9.75 | 39.92 | 67.54 | 4.154 | 25.382 |
| 700 | 0.687 | 27.96 | 9.79 | 40.07 | 67.76 | 4.831 | 25.681 |

Under 30 K the mesh is too coarse for the few modes that count. By 800 K the strain from warming has passed 1.7% in the mean or 3% in one direction, and a theory of first order gives no value.

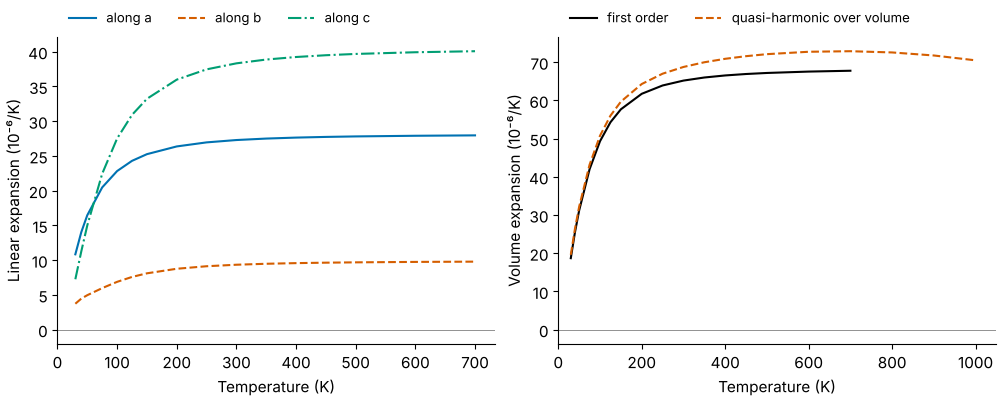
The coefficients of thermal expansion of ordering F3-11, along the conventional cell's axes to first order (left) and of its volume (right). The first-order curves end before the strain from warming passes 1.7% in the mean or 3% in one direction. The quasi-harmonic curve ends where its least free energy leaves the volumes in the fit, or at 1,000 K.

#### The quasi-harmonic approximation over volume

At each of these volumes the cell's shape and the atoms were relaxed in the static potential, and the phonons were calculated again. Energies are in meV per atom, the static one being measured from the static minimum.

| Change (%) | Volume (Å³/atom) | Static energy | Static pressure (GPa) | Lowest mode (THz) | Mean (THz) | Phonons' free energy at 0 K | 300 K | 600 K | 900 K | In the fit |
| --- | --- | --- | --- | --- | --- | --- | --- | --- | --- | --- |
| −3.5 | 21.973 | 1.80 | 0.768 | 0.22 | 5.759 | 35.72 | −13.70 | −139.83 | −305.46 | yes |
| −2.0 | 22.314 | 0.56 | 0.405 | 0.20 | 5.709 | 35.42 | −14.61 | −141.59 | −308.08 | yes |
| −1.0 | 22.542 | 0.13 | 0.192 | 0.19 | 5.679 | 35.23 | −15.20 | −142.71 | −309.75 | yes |
| 0.0 | 22.769 | 0.00 | 0.000 | 0.18 | 5.650 | 35.05 | −15.76 | −143.80 | −311.38 | yes |
| 1.0 | 22.997 | 0.12 | −0.172 | 0.18 | 5.623 | 34.88 | −16.31 | −144.85 | −312.95 | yes |
| 2.0 | 23.225 | 0.48 | −0.324 | 0.16 | 5.598 | 34.73 | −16.83 | −145.87 | −314.46 | yes |
| 3.5 | 23.566 | 1.38 | −0.517 | 0.15 | 5.564 | 34.51 | −17.59 | −147.33 | −316.65 | yes |
| 5.0 | 23.908 | 2.65 | −0.670 | 0.13 | 5.534 | 34.33 | −18.28 | −148.68 | −318.65 | yes |
| 7.0 | 24.363 | 4.78 | −0.819 | 0.11 | 5.502 | 34.13 | −19.11 | −150.30 | −321.07 | yes |
| 9.5 | 24.933 | 7.91 | −0.927 | 0.09 | 5.474 | 33.96 | −19.93 | −151.90 | −323.45 | yes |

The static energy is fitted by a third-order Birch–Murnaghan curve, which gives the calculated pressures within 0.02 GPa, and the phonons' free energy by a parabola, which misses it at 300 K by at most 0.035 meV per atom. Their sum F is least at the equilibrium volume. There B = V·∂²F/∂V², α = (∂s/∂V)/B with s the entropy, and Cp = Cv + T·V·B·α².

| T (K) | Volume (Å³/atom) | B (GPa) | α volume (10⁻⁶/K) | The same to first order | Cp (J/(K mol of atoms)) |
| --- | --- | --- | --- | --- | --- |
| 0 | 22.9160 | 17.7 | 0.0 | 0.0 | 0.000 |
| 50 | 22.9331 | 17.5 | 32.2 | 31.2 | 6.511 |
| 75 | 22.9553 | 17.4 | 43.2 | 42.0 | 10.901 |
| 100 | 22.9819 | 17.2 | 50.8 | 49.3 | 14.425 |
| 125 | 23.0130 | 17.0 | 56.0 | 54.3 | 17.024 |
| 150 | 23.0463 | 16.8 | 59.7 | 57.7 | 18.894 |
| 200 | 23.1181 | 16.5 | 64.3 | 61.7 | 21.241 |
| 250 | 23.1943 | 16.1 | 67.0 | 63.9 | 22.561 |
| 300 | 23.2735 | 15.7 | 68.8 | 65.2 | 23.369 |
| 350 | 23.3541 | 15.4 | 70.0 | 66.0 | 23.902 |
| 400 | 23.4363 | 15.0 | 70.9 | 66.5 | 24.276 |
| 450 | 23.5199 | 14.7 | 71.6 | 66.9 | 24.553 |
| 500 | 23.6050 | 14.3 | 72.1 | 67.2 | 24.766 |
| 600 | 23.7767 | 13.7 | 72.7 | 67.5 | 25.074 |
| 700 | 23.9506 | 13.2 | 72.9 | 67.8 | 25.286 |
| 800 | 24.1252 | 12.7 | 72.6 | none | 25.441 |
| 900 | 24.2999 | 12.3 | 71.8 | none | 25.554 |
| 1000 | 24.4738 | 11.9 | 70.5 | none | 25.636 |

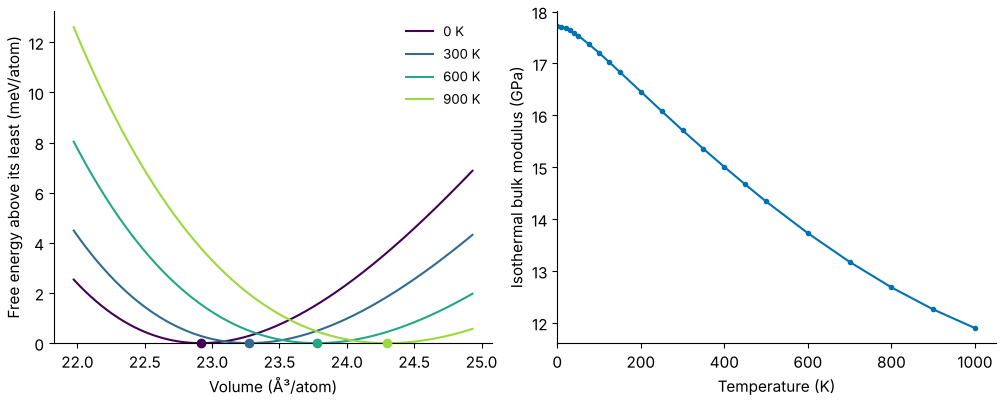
The fitted quasi-harmonic free energy of ordering F3-11 against volume, each curve measured from its own lowest value, with a dot on each minimum that lies inside the range (left). The bulk modulus is the curvature at the minimum (right).

#### Error bars

The first-order calculation was repeated with a supercell of 704 atoms, a mesh of 8×4×4 and strains of ±1.0%. Its lowest mode is 0.22 THz. At 300 K the two runs give the following.

| Run | α along a (10⁻⁶/K) | along b | along c | α volume | γ = αBV/Cv | Static B (GPa) | Cp (J/(K mol of atoms)) | Entropy (J/(K mol of atoms)) |
| --- | --- | --- | --- | --- | --- | --- | --- | --- |
| Main | 27.29 | 9.34 | 38.32 | 65.19 | 0.70 | 18.15 | 23.47 | 32.03 |
| Repeated | 27.70 | 8.00 | 39.44 | 65.12 | 0.71 | 18.21 | 23.48 | 32.03 |

The fit over volume was repeated without an outer volume.

| Fit | B (GPa) | α volume (10⁻⁶/K) |
| --- | --- | --- |
| All volumes | 15.71 | 68.75 |
| Without the smallest | 15.88 | 68.50 |
| Without the largest | 15.53 | 70.11 |

The potential was tested against r²SCAN+rVV10 (with parallel spins, and U = 2.50 eV on Fe, 1.70 eV on Mn and 1.50 eV on V, from the calculation of U) in a cell of 44 atoms of ordering F3-11, at rest and with every atom moved at random by about 0.06 Å along each axis, one way and then the opposite way. The part of the forces that changes sign is harmonic, and the part that keeps its sign is anharmonic.

| Part | DFT's rms force (eV/Å) | The potential's over DFT's, by least squares | Rms miss |
| --- | --- | --- | --- |
| Harmonic | 0.5329 | 0.93 | 11% |
| Anharmonic | 0.1338 | 0.82 | 34% |

DFT's energies can be held against its forces F, which give the energy's slope −Σ F·u along the displacements u.

| Point | Free energy (eV) | Slope (eV) |
| --- | --- | --- |
| At rest | −427.4891 | 0.0845 |
| Moved one way | −425.8991 | 3.2592 |
| Moved the opposite way | −426.3588 | −2.4294 |

The two moved cells' energies differ by 0.460 eV. By Simpson's rule, which weighs the slopes by 4/3, 1/3 and 1/3, they should differ by 0.389 eV. So a run probably ended in another electronic state, or hadn't settled.

Scaling each set of constants to match DFT gives a further row. The expansion goes as the cubic constants over the square of the harmonic ones, γ as their plain ratio, B as the harmonic ones, and the entropy as −1.5R times their logarithm.

| Value | Source | Arithmetic | Change |
| --- | --- | --- | --- |
| Volume expansion, first order (10⁻⁶/K) | supercell, mesh and strain | 65.12 − 65.19 | −0.07 |
| Volume expansion, first order (10⁻⁶/K) | the two theories | 68.75 − 65.19 | 3.56 |
| Volume expansion, first order (10⁻⁶/K) | the overall force ratio to DFT | 65.19 × (0.93²/0.82 − 1) | 3.57 |
| Volume expansion, quasi-harmonic over volume (10⁻⁶/K) | the two theories | 65.19 − 68.75 | −3.56 |
| Volume expansion, quasi-harmonic over volume (10⁻⁶/K) | the fit's range | 70.11 − 68.75 | 1.36 |
| Volume expansion, quasi-harmonic over volume (10⁻⁶/K) | the overall force ratio to DFT | 68.75 × (0.93²/0.82 − 1) | 3.76 |
| Grüneisen parameter, αBV/Cv | supercell, mesh and strain | 0.71 − 0.70 | 0.01 |
| Grüneisen parameter, αBV/Cv | the two theories | 3.56 × 0.0108, which is BV/Cv in 10⁶ K | 0.04 |
| Grüneisen parameter, αBV/Cv | the overall force ratio to DFT | 0.70 × (0.93/0.82 − 1) | 0.09 |
| Cp (J/(K mol of atoms)) | supercell, mesh and strain | 23.48 − 23.47 | 0.01 |
| Cp (J/(K mol of atoms)) | the expansion's bar | 2 × 5.04/72.06 × 0.44, which is Cp − Cv; 72.06 is the sum of the principal expansions without their signs | 0.06 |
| Vibrational entropy (J/(K mol of atoms)) | supercell, mesh and strain | 32.03 − 32.03 | 0.00 |
| Vibrational entropy (J/(K mol of atoms)) | the overall force ratio to DFT | 1.5R × ln 0.93 | −0.91 |
| Static bulk modulus (GPa) | supercell, mesh and strain | 18.21 − 18.15 | 0.06 |
| Static bulk modulus (GPa) | the overall force ratio to DFT | 18.15 × (1/0.93 − 1) | 1.37 |
| Bulk modulus, quasi-harmonic over volume (GPa) | the fit's range | 15.53 − 15.71 | −0.18 |
| Bulk modulus, quasi-harmonic over volume (GPa) | the overall force ratio to DFT | 15.71 × (1/0.93 − 1) | 1.18 |

A value's bar is the root of the sum of the squares of its changes, and at least one in the last place that is printed.

### Ordering F3-1

The ordering (P-1, 22 atoms) was taken from DFT and relaxed again in the learned potential, since phonons need a structure at rest in the forces that are used. Its volume went from 22.825 to 22.813 Å³ per atom, a change of −0.1%, and the furthest that an atom moved within the cell was 0.027 Å. The conventional cell is then a = 6.189, b = 6.745 and c = 13.915 Å, with α = 90.9°, β = 102.8° and γ = 116.7°.

The force constants come from moving each of the 22 atoms of the primitive cell by ±0.02 Å along three axes, in a supercell of 1782 atoms whose shortest repeat is 36.2 Å. On a mesh of 12×12×6 wave vectors, which avoids Γ, the frequencies reach 11.26 THz and average 5.68 THz. The lowest is 0.13 THz, so none is imaginary.

The mesh's modes are spread as follows, per atom of the crystal. Each mode is divided among the elements by their shares of its kinetic energy.

| Frequency (THz) | All | Cl | V | Mn | Fe |
| --- | --- | --- | --- | --- | --- |
| 0.00 to 0.38 | 0.0016 | 0.0010 | 0.0002 | 0.0002 | 0.0002 |
| 0.38 to 0.75 | 0.0120 | 0.0076 | 0.0013 | 0.0016 | 0.0015 |
| 0.75 to 1.13 | 0.0342 | 0.0215 | 0.0036 | 0.0047 | 0.0045 |
| 1.13 to 1.50 | 0.0721 | 0.0450 | 0.0065 | 0.0112 | 0.0094 |
| 1.50 to 1.88 | 0.1101 | 0.0662 | 0.0084 | 0.0223 | 0.0131 |
| 1.88 to 2.25 | 0.1019 | 0.0596 | 0.0095 | 0.0212 | 0.0116 |
| 2.25 to 2.63 | 0.1035 | 0.0678 | 0.0125 | 0.0122 | 0.0111 |
| 2.63 to 3.00 | 0.1662 | 0.1127 | 0.0078 | 0.0216 | 0.0242 |
| 3.00 to 3.38 | 0.1299 | 0.0952 | 0.0093 | 0.0104 | 0.0150 |
| 3.38 to 3.75 | 0.1555 | 0.1152 | 0.0140 | 0.0145 | 0.0118 |
| 3.75 to 4.13 | 0.1016 | 0.0768 | 0.0041 | 0.0138 | 0.0069 |
| 4.13 to 4.50 | 0.1501 | 0.1112 | 0.0069 | 0.0202 | 0.0119 |
| 4.50 to 4.88 | 0.1307 | 0.0942 | 0.0077 | 0.0125 | 0.0163 |
| 4.88 to 5.26 | 0.1774 | 0.1223 | 0.0151 | 0.0119 | 0.0281 |
| 5.26 to 5.63 | 0.0940 | 0.0837 | 0.0044 | 0.0033 | 0.0026 |
| 5.63 to 6.01 | 0.1031 | 0.0937 | 0.0042 | 0.0034 | 0.0018 |
| 6.01 to 6.38 | 0.0556 | 0.0501 | 0.0014 | 0.0014 | 0.0027 |
| 6.38 to 6.76 | 0.1576 | 0.1376 | 0.0037 | 0.0139 | 0.0025 |
| 6.76 to 7.13 | 0.1535 | 0.1342 | 0.0033 | 0.0090 | 0.0070 |
| 7.13 to 7.51 | 0.1635 | 0.1377 | 0.0055 | 0.0133 | 0.0071 |
| 7.51 to 7.88 | 0.1056 | 0.0804 | 0.0044 | 0.0149 | 0.0060 |
| 7.88 to 8.26 | 0.0915 | 0.0673 | 0.0023 | 0.0144 | 0.0076 |
| 8.26 to 8.63 | 0.1370 | 0.1087 | 0.0038 | 0.0111 | 0.0134 |
| 8.63 to 9.01 | 0.1364 | 0.1193 | 0.0051 | 0.0021 | 0.0099 |
| 9.01 to 9.39 | 0.0598 | 0.0354 | 0.0055 | 0.0009 | 0.0179 |
| 9.39 to 9.76 | 0.0228 | 0.0132 | 0.0022 | 0.0004 | 0.0071 |
| 9.76 to 10.14 | 0.0882 | 0.0384 | 0.0357 | 0.0015 | 0.0126 |
| 10.14 to 10.51 | 0.0739 | 0.0360 | 0.0320 | 0.0020 | 0.0038 |
| 10.51 to 10.89 | 0.0890 | 0.0407 | 0.0418 | 0.0023 | 0.0043 |
| 10.89 to 11.26 | 0.0217 | 0.0093 | 0.0106 | 0.0008 | 0.0010 |

#### Heat capacity and entropy

With x = hν/kT, a mode adds k·x²eˣ/(eˣ − 1)² to the heat capacity, k[x/(eˣ − 1) − ln(1 − e⁻ˣ)] to the entropy, and hν/2 + kT ln(1 − e⁻ˣ) to the free energy. These are averaged over the mesh, and given per atom. The mean square frequency is 39.47 THz², which corresponds to a Debye temperature of (h/k)·√(5⟨ν²⟩/3) = 389 K.

| T (K) | Free energy (meV) | Energy (meV) | Entropy (k) | Cv (k) | Cv (J/(g K)) |
| --- | --- | --- | --- | --- | --- |
| 0 | 35.23 | 35.23 | 0.0000 | 0.0000 | 0.0000 |
| 30 | 35.12 | 35.51 | 0.1486 | 0.3323 | 0.0682 |
| 40 | 34.94 | 35.88 | 0.2733 | 0.5477 | 0.1125 |
| 50 | 34.64 | 36.45 | 0.4194 | 0.7700 | 0.1581 |
| 75 | 33.30 | 38.69 | 0.8331 | 1.2931 | 0.2656 |
| 100 | 31.04 | 41.95 | 1.2655 | 1.7135 | 0.3519 |
| 125 | 27.86 | 45.99 | 1.6830 | 2.0234 | 0.4156 |
| 150 | 23.81 | 50.60 | 2.0727 | 2.2458 | 0.4612 |
| 200 | 13.36 | 60.94 | 2.7608 | 2.5227 | 0.5181 |
| 250 | 0.17 | 72.17 | 3.3418 | 2.6758 | 0.5496 |
| 300 | −15.32 | 83.91 | 3.8384 | 2.7672 | 0.5683 |
| 350 | −32.81 | 95.97 | 4.2696 | 2.8253 | 0.5803 |
| 400 | −52.04 | 108.23 | 4.6496 | 2.8644 | 0.5883 |
| 450 | −72.82 | 120.63 | 4.9887 | 2.8918 | 0.5939 |
| 500 | −94.98 | 133.14 | 5.2944 | 2.9118 | 0.5980 |
| 600 | −142.97 | 158.35 | 5.8279 | 2.9382 | 0.6034 |
| 700 | −195.20 | 183.75 | 6.2821 | 2.9543 | 0.6067 |
| 800 | −251.07 | 209.25 | 6.6773 | 2.9649 | 0.6089 |
| 900 | −310.15 | 234.84 | 7.0270 | 2.9722 | 0.6104 |
| 1000 | −372.07 | 260.47 | 7.3404 | 2.9774 | 0.6115 |

#### Stiffness

The cell was strained by ±0.6% in each of the six Voigt directions, with shears as engineering strains, and its atoms were relaxed each time. x, y and z are the Cartesian axes in which the conventional cell's unit vectors are a = (1.000, 0.000, 0.000), b = (−0.448, 0.894, 0.000), c = (−0.222, −0.128, 0.967). Stresses are in GPa, and positive in tension.

| Strain | xx | yy | zz | yz | xz | xy | Energy (meV/atom) | Largest shift (Å) |
| --- | --- | --- | --- | --- | --- | --- | --- | --- |
| +xx | 0.337 | 0.043 | 0.104 | 0.022 | −0.003 | −0.008 | 0.148 | 0.011 |
| −xx | −0.347 | −0.045 | −0.106 | −0.022 | 0.002 | 0.008 | 0.151 | 0.011 |
| +yy | 0.042 | 0.135 | 0.064 | −0.007 | 0.000 | −0.002 | 0.062 | 0.009 |
| −yy | −0.046 | −0.149 | −0.068 | 0.006 | −0.001 | 0.001 | 0.066 | 0.009 |
| +zz | 0.103 | 0.064 | 0.334 | 0.071 | −0.003 | 0.007 | 0.147 | 0.013 |
| −zz | −0.106 | −0.068 | −0.348 | −0.073 | 0.004 | −0.009 | 0.151 | 0.013 |
| +yz | 0.022 | −0.007 | 0.071 | 0.063 | 0.005 | 0.002 | 0.030 | 0.008 |
| −yz | −0.022 | 0.005 | −0.073 | −0.061 | −0.004 | −0.004 | 0.030 | 0.008 |
| +xz | −0.003 | 0.000 | −0.004 | 0.004 | 0.105 | 0.021 | 0.048 | 0.011 |
| −xz | 0.002 | −0.001 | 0.003 | −0.005 | −0.104 | −0.022 | 0.048 | 0.011 |
| +xy | −0.008 | −0.003 | 0.007 | 0.003 | 0.021 | 0.040 | 0.020 | 0.009 |
| −xy | 0.008 | 0.000 | −0.008 | −0.003 | −0.022 | −0.039 | 0.020 | 0.009 |

Each column of the stiffness is the difference between two such stresses over 0.012. So C₁₁ = (0.337 − (−0.347))/0.012 = 57.0 GPa. Making the matrix symmetric and giving it the relaxed structure's symmetry changes no entry by more than 0.1 GPa.

| C (GPa) | xx | yy | zz | yz | xz | xy |
| --- | --- | --- | --- | --- | --- | --- |
| xx | 57.0 | 7.3 | 17.5 | 3.7 | −0.4 | −1.3 |
| yy | 7.3 | 23.6 | 11.0 | −1.1 | 0.1 | −0.3 |
| zz | 17.5 | 11.0 | 56.8 | 12.0 | −0.6 | 1.3 |
| yz | 3.7 | −1.1 | 12.0 | 10.4 | 0.8 | 0.5 |
| xz | −0.4 | 0.1 | −0.6 | 0.8 | 17.4 | 3.6 |
| xy | −1.3 | −0.3 | 1.3 | 0.5 | 3.6 | 6.6 |

Its least eigenvalue is 5.4 GPa, so it resists every strain. Its inverse is the compliance S, and one over the sum of S's upper left nine entries is the static bulk modulus under even pressure, 18.2 GPa.

#### Grüneisen parameters

The force constants were calculated again in each of the twelve strained cells. A mode with eigenvector e and angular frequency ω then has γᵢ = −⟨e|∂D/∂εᵢ|e⟩/(2ω²) = −∂ln ω/∂εᵢ, where D is the dynamical matrix, and its volume parameter is the mean of γ along x, y and z. The optical modes at Γ are these. Modes within 0.005 THz share their mean. No separate long-range electric term is added to the phonons, so the splitting of longitudinal from transverse optical modes is missing at Γ and rough near it.

| Mode | THz | Mostly | γ xx | γ yy | γ zz | γ volume |
| --- | --- | --- | --- | --- | --- | --- |
| 4 | 1.24 | Cl 67% | 2.48 | 1.75 | 2.27 | 2.17 |
| 5 | 1.35 | Cl 58% | 0.59 | 1.17 | 0.96 | 0.90 |
| 6 | 1.47 | Cl 68% | 0.32 | 2.22 | 2.52 | 1.68 |
| 7 | 2.10 | Cl 66% | 1.41 | 0.34 | 1.01 | 0.92 |
| 8 | 2.19 | Mn 50% | 0.00 | 0.44 | 0.83 | 0.42 |
| 9 | 2.68 | Cl 66% | 0.45 | 0.83 | 1.72 | 1.00 |
| 10 | 2.80 | Cl 89% | 0.95 | 1.21 | 1.38 | 1.18 |
| 11 | 2.84 | Cl 67% | 0.40 | 0.74 | 2.77 | 1.30 |
| 12 | 2.92 | Fe 53% | 0.49 | 0.20 | 0.15 | 0.28 |
| 13 | 3.00 | Cl 85% | 1.17 | 1.27 | 0.91 | 1.12 |
| 14 | 3.01 | Cl 55% | 0.52 | 0.45 | 1.58 | 0.85 |
| 15 | 3.10 | Cl 95% | 1.20 | 0.60 | 1.43 | 1.08 |
| 16 | 3.26 | Cl 66% | 0.75 | 0.17 | 1.43 | 0.78 |
| 17 | 3.42 | Cl 70% | 1.10 | 0.65 | 1.17 | 0.97 |
| 18 | 3.48 | Cl 75% | 1.14 | 0.52 | 1.32 | 0.99 |
| 19 | 3.67 | Cl 65% | 1.06 | 0.19 | 0.63 | 0.63 |
| 20 | 3.69 | Cl 79% | 1.07 | 1.03 | 0.75 | 0.95 |
| 21 | 3.79 | Cl 85% | 1.03 | 0.92 | 0.89 | 0.94 |
| 22 | 4.17 | Cl 62% | 0.99 | 0.63 | 1.32 | 0.98 |
| 23 | 4.30 | Cl 69% | 0.74 | 0.38 | 0.93 | 0.68 |
| 24 | 4.33 | Cl 91% | 1.55 | 0.91 | 1.54 | 1.34 |
| 25 | 4.46 | Cl 78% | 0.72 | 0.53 | 0.87 | 0.71 |
| 26 | 4.62 | Cl 63% | 1.12 | 0.38 | 0.60 | 0.70 |
| 27 | 4.78 | Cl 87% | 0.93 | 0.93 | 0.82 | 0.89 |
| 28 | 4.92 | Cl 53% | 0.09 | 0.35 | 0.28 | 0.24 |
| 29 | 4.97 | Cl 74% | 0.51 | 0.53 | 0.67 | 0.57 |
| 30 | 5.10 | Cl 65% | 0.18 | 0.41 | 0.31 | 0.30 |
| 31 | 5.14 | Cl 58% | 0.33 | 0.41 | 0.50 | 0.41 |
| 32 | 5.21 | Cl 51% | −0.01 | 0.17 | −0.03 | 0.04 |
| 33 | 5.44 | Cl 95% | 1.64 | 0.35 | 0.93 | 0.97 |
| 34 | 5.51 | Cl 95% | 1.23 | 0.43 | 0.51 | 0.72 |
| 35 | 5.68 | Cl 94% | 1.21 | 0.25 | 0.26 | 0.57 |
| 36 | 5.92 | Cl 95% | 0.71 | 0.39 | 1.34 | 0.81 |
| 37 | 5.98 | Cl 95% | 0.60 | 0.46 | 1.38 | 0.81 |
| 38 | 6.30 | Cl 85% | 1.27 | 0.19 | 0.68 | 0.71 |
| 39 | 6.49 | Cl 85% | 1.42 | 0.10 | 0.54 | 0.69 |
| 40 | 6.52 | Cl 86% | 0.72 | 0.54 | 1.31 | 0.86 |
| 41 | 6.59 | Cl 83% | 1.02 | 0.47 | 0.78 | 0.76 |
| 42 | 6.78 | Cl 91% | 0.44 | 0.16 | 1.31 | 0.64 |
| 43 | 6.90 | Cl 84% | 1.29 | 0.43 | 0.61 | 0.77 |
| 44 | 7.13 | Cl 91% | 1.16 | 0.41 | 0.80 | 0.79 |
| 45 | 7.14 | Cl 84% | 1.04 | 0.41 | 1.12 | 0.86 |
| 46 | 7.22 | Cl 93% | 0.45 | 0.47 | 0.81 | 0.58 |
| 47 | 7.26 | Cl 88% | 1.43 | 0.18 | 0.86 | 0.82 |
| 48 | 7.38 | Cl 76% | 0.61 | 0.36 | 1.52 | 0.83 |
| 49 | 7.57 | Cl 73% | 1.07 | 0.40 | 0.92 | 0.79 |
| 50 | 7.71 | Cl 81% | 0.80 | 0.21 | 0.62 | 0.54 |
| 51 | 7.85 | Cl 68% | 1.72 | 0.39 | 0.22 | 0.78 |
| 52 | 8.04 | Cl 80% | 0.49 | 0.47 | 0.89 | 0.62 |
| 53 | 8.40 | Cl 87% | 0.44 | 0.27 | 0.47 | 0.39 |
| 54 | 8.49 | Cl 75% | 0.71 | 0.31 | 0.58 | 0.54 |
| 55 | 8.57 | Cl 85% | 0.66 | 0.30 | 0.63 | 0.53 |
| 56 | 8.82 | Cl 79% | 0.39 | 0.30 | 0.51 | 0.40 |
| 57 | 8.82 | Cl 96% | 0.39 | 0.30 | 0.51 | 0.40 |
| 58 | 8.88 | Cl 65% | 0.70 | 0.20 | 0.66 | 0.52 |
| 59 | 8.93 | Cl 77% | 0.27 | 0.44 | 0.56 | 0.42 |
| 60 | 9.33 | Cl 65% | 0.50 | 0.26 | 0.55 | 0.43 |
| 61 | 9.91 | Cl 43% | 0.29 | 0.19 | 0.97 | 0.48 |
| 62 | 9.96 | Cl 44% | 0.47 | 0.22 | 0.53 | 0.40 |
| 63 | 10.19 | V 46% | 0.54 | 0.17 | 0.02 | 0.24 |
| 64 | 10.21 | Cl 47% | 0.39 | 0.09 | 0.54 | 0.34 |
| 65 | 10.61 | Cl 47% | 0.35 | 0.06 | 0.49 | 0.30 |
| 66 | 10.80 | V 50% | 0.19 | 0.13 | 0.61 | 0.31 |

Over the whole mesh, with the branches numbered by frequency at each wave vector:

| Branch | Range (THz) | Mean γ | Its standard deviation | Heat capacity at 300 K (k) | Mostly |
| --- | --- | --- | --- | --- | --- |
| 1 | 0.13 to 1.56 | 2.30 | 0.60 | 0.997 | Cl 62% |
| 2 | 0.24 to 1.70 | 1.98 | 0.72 | 0.997 | Cl 62% |
| 3 | 0.35 to 1.81 | 1.94 | 0.74 | 0.996 | Cl 63% |
| 4 | 0.92 to 1.85 | 1.72 | 0.80 | 0.995 | Cl 61% |
| 5 | 1.14 to 1.98 | 1.47 | 0.89 | 0.994 | Cl 57% |
| 6 | 1.49 to 2.18 | 1.27 | 0.37 | 0.992 | Cl 59% |
| 7 | 1.91 to 2.46 | 0.95 | 0.19 | 0.990 | Cl 61% |
| 8 | 2.08 to 2.52 | 0.90 | 0.19 | 0.989 | Cl 62% |
| 9 | 2.17 to 2.70 | 1.07 | 0.15 | 0.987 | Cl 67% |
| 10 | 2.39 to 2.79 | 1.04 | 0.21 | 0.986 | Cl 66% |
| 11 | 2.60 to 2.88 | 0.94 | 0.19 | 0.984 | Cl 64% |
| 12 | 2.68 to 2.96 | 1.08 | 0.23 | 0.983 | Cl 69% |
| 13 | 2.78 to 3.09 | 1.07 | 0.24 | 0.982 | Cl 70% |
| 14 | 2.93 to 3.16 | 0.89 | 0.21 | 0.981 | Cl 63% |
| 15 | 3.04 to 3.27 | 0.96 | 0.13 | 0.979 | Cl 81% |
| 16 | 3.16 to 3.40 | 0.93 | 0.13 | 0.977 | Cl 73% |
| 17 | 3.35 to 3.51 | 0.96 | 0.13 | 0.975 | Cl 76% |
| 18 | 3.43 to 3.58 | 0.98 | 0.12 | 0.974 | Cl 78% |
| 19 | 3.49 to 3.75 | 0.80 | 0.10 | 0.973 | Cl 69% |
| 20 | 3.56 to 3.95 | 0.77 | 0.10 | 0.970 | Cl 75% |
| 21 | 3.69 to 4.06 | 0.75 | 0.15 | 0.968 | Cl 75% |
| 22 | 3.75 to 4.21 | 0.72 | 0.16 | 0.966 | Cl 71% |
| 23 | 4.04 to 4.32 | 0.87 | 0.20 | 0.963 | Cl 76% |
| 24 | 4.11 to 4.42 | 0.95 | 0.17 | 0.962 | Cl 78% |
| 25 | 4.32 to 4.57 | 0.71 | 0.12 | 0.959 | Cl 72% |
| 26 | 4.38 to 4.70 | 0.71 | 0.12 | 0.957 | Cl 70% |
| 27 | 4.58 to 4.79 | 0.77 | 0.10 | 0.954 | Cl 74% |
| 28 | 4.70 to 4.94 | 0.57 | 0.14 | 0.952 | Cl 72% |
| 29 | 4.83 to 5.07 | 0.49 | 0.09 | 0.949 | Cl 73% |
| 30 | 5.00 to 5.13 | 0.47 | 0.11 | 0.947 | Cl 74% |
| 31 | 5.06 to 5.21 | 0.33 | 0.21 | 0.946 | Cl 65% |
| 32 | 5.11 to 5.30 | 0.34 | 0.15 | 0.944 | Cl 61% |
| 33 | 5.45 to 5.58 | 0.78 | 0.12 | 0.938 | Cl 92% |
| 34 | 5.51 to 5.69 | 0.71 | 0.10 | 0.936 | Cl 91% |
| 35 | 5.62 to 5.80 | 0.57 | 0.07 | 0.933 | Cl 89% |
| 36 | 5.82 to 5.99 | 0.81 | 0.06 | 0.929 | Cl 93% |
| 37 | 5.98 to 6.22 | 0.74 | 0.07 | 0.924 | Cl 92% |
| 38 | 6.30 to 6.54 | 0.71 | 0.05 | 0.917 | Cl 89% |
| 39 | 6.42 to 6.62 | 0.83 | 0.04 | 0.915 | Cl 86% |
| 40 | 6.50 to 6.72 | 0.79 | 0.04 | 0.913 | Cl 87% |
| 41 | 6.56 to 6.79 | 0.76 | 0.04 | 0.910 | Cl 88% |
| 42 | 6.76 to 6.85 | 0.75 | 0.07 | 0.907 | Cl 89% |
| 43 | 6.82 to 7.01 | 0.73 | 0.06 | 0.904 | Cl 84% |
| 44 | 7.00 to 7.18 | 0.73 | 0.06 | 0.899 | Cl 89% |
| 45 | 7.05 to 7.26 | 0.72 | 0.07 | 0.898 | Cl 89% |
| 46 | 7.11 to 7.33 | 0.79 | 0.07 | 0.895 | Cl 86% |
| 47 | 7.21 to 7.47 | 0.76 | 0.04 | 0.893 | Cl 84% |
| 48 | 7.36 to 7.57 | 0.74 | 0.05 | 0.889 | Cl 78% |
| 49 | 7.53 to 7.87 | 0.70 | 0.05 | 0.883 | Cl 77% |
| 50 | 7.66 to 7.95 | 0.62 | 0.06 | 0.880 | Cl 76% |
| 51 | 7.75 to 8.06 | 0.63 | 0.06 | 0.876 | Cl 74% |
| 52 | 7.97 to 8.27 | 0.59 | 0.03 | 0.871 | Cl 73% |
| 53 | 8.11 to 8.44 | 0.52 | 0.06 | 0.865 | Cl 73% |
| 54 | 8.28 to 8.54 | 0.49 | 0.05 | 0.861 | Cl 76% |
| 55 | 8.49 to 8.63 | 0.48 | 0.04 | 0.858 | Cl 85% |
| 56 | 8.59 to 8.81 | 0.40 | 0.04 | 0.854 | Cl 89% |
| 57 | 8.68 to 8.83 | 0.39 | 0.04 | 0.852 | Cl 90% |
| 58 | 8.71 to 8.90 | 0.40 | 0.04 | 0.851 | Cl 88% |
| 59 | 8.89 to 9.43 | 0.43 | 0.03 | 0.838 | Cl 59% |
| 60 | 9.31 to 9.47 | 0.40 | 0.02 | 0.832 | Cl 60% |
| 61 | 9.85 to 10.06 | 0.49 | 0.02 | 0.814 | Cl 44% |
| 62 | 9.91 to 10.20 | 0.48 | 0.03 | 0.810 | Cl 43% |
| 63 | 10.17 to 10.52 | 0.30 | 0.03 | 0.799 | Cl 50% |
| 64 | 10.18 to 10.64 | 0.29 | 0.03 | 0.795 | Cl 47% |
| 65 | 10.46 to 10.84 | 0.30 | 0.04 | 0.789 | V 48% |
| 66 | 10.66 to 11.26 | 0.30 | 0.06 | 0.781 | V 48% |

#### Expansion to first order

Warming at a fixed cell builds up a thermal pressure, positive in compression, whose slope with temperature is Σ c·γᵢ/V over the modes, where c is a mode's heat capacity. Letting the cell yield turns that into α = S·Σ c·γ/V. At 300 K, Cv = 2.7672 k per atom and V = 22.813 Å³ per atom, so Cv/V = 1.6747 MPa/K.

| Direction | γ, weighted by heat capacity | Thermal pressure's slope (MPa/K) | α (10⁻⁶/K) |
| --- | --- | --- | --- |
| xx | 0.812 | 1.359 | 14.50 |
| yy | 0.677 | 1.134 | 33.69 |
| zz | 0.921 | 1.543 | 19.52 |
| yz | 0.043 | 0.073 | −16.43 |
| xz | −0.127 | −0.213 | −10.64 |
| xy | −0.031 | −0.052 | −0.41 |

The first three add up to a volume coefficient of 67.7×10⁻⁶/K, and the shears are engineering strains. The tensor's principal values are 10.1, 20.0, 37.6×10⁻⁶/K. Zero-point motion alone swells the static cell by 0.71% in volume. The heat capacity at constant pressure adds T·V·α·C·α, which is 0.0442 k per atom at 300 K.

| T (K) | γ = αBV/Cv | α along a (10⁻⁶/K) | along b | along c | α volume | Volume over the static one (%) | Cp (J/(K mol of atoms)) |
| --- | --- | --- | --- | --- | --- | --- | --- |
| 30 | 1.670 | 1.33 | 11.34 | 4.61 | 18.41 | 0.731 | 2.766 |
| 40 | 1.395 | 2.42 | 14.63 | 6.99 | 25.35 | 0.753 | 4.561 |
| 50 | 1.225 | 3.63 | 17.15 | 9.16 | 31.29 | 0.781 | 6.415 |
| 75 | 0.997 | 6.58 | 21.53 | 13.56 | 42.78 | 0.874 | 10.787 |
| 100 | 0.891 | 8.94 | 24.29 | 16.69 | 50.65 | 0.992 | 14.314 |
| 125 | 0.834 | 10.63 | 26.10 | 18.87 | 55.98 | 1.126 | 16.926 |
| 150 | 0.800 | 11.81 | 27.32 | 20.38 | 59.63 | 1.270 | 18.813 |
| 200 | 0.765 | 13.25 | 28.77 | 22.23 | 64.00 | 1.581 | 21.192 |
| 250 | 0.747 | 14.03 | 29.54 | 23.23 | 66.34 | 1.907 | 22.541 |
| 300 | 0.738 | 14.49 | 30.00 | 23.82 | 67.72 | 2.243 | 23.375 |
| 350 | 0.732 | 14.78 | 30.28 | 24.20 | 68.58 | 2.583 | 23.931 |
| 400 | 0.728 | 14.98 | 30.48 | 24.45 | 69.16 | 2.928 | 24.328 |
| 450 | 0.725 | 15.11 | 30.61 | 24.62 | 69.57 | 3.275 | 24.628 |
| 500 | 0.723 | 15.21 | 30.71 | 24.75 | 69.86 | 3.623 | 24.864 |
| 600 | 0.721 | 15.34 | 30.84 | 24.92 | 70.25 | 4.324 | 25.224 |
| 700 | 0.719 | 15.42 | 30.91 | 25.03 | 70.49 | 5.028 | 25.498 |
| 800 | 0.718 | 15.48 | 30.97 | 25.09 | 70.64 | 5.734 | 25.724 |

Under 30 K the mesh is too coarse for the few modes that count. By 900 K the strain from warming has passed 1.7% in the mean or 3% in one direction, and a theory of first order gives no value.

#### The quasi-harmonic approximation over volume

At each of these volumes the cell's shape and the atoms were relaxed in the static potential, and the phonons were calculated again. Energies are in meV per atom, the static one being measured from the static minimum.

| Change (%) | Volume (Å³/atom) | Static energy | Static pressure (GPa) | Lowest mode (THz) | Mean (THz) | Phonons' free energy at 0 K | 300 K | 600 K | 900 K | In the fit |
| --- | --- | --- | --- | --- | --- | --- | --- | --- | --- | --- |
| −3.5 | 22.015 | 1.81 | 0.771 | 0.16 | 5.796 | 35.96 | −13.13 | −138.76 | −303.88 | yes |
| −2.0 | 22.357 | 0.56 | 0.407 | 0.15 | 5.743 | 35.63 | −14.11 | −140.64 | −306.67 | yes |
| −1.0 | 22.585 | 0.13 | 0.193 | 0.14 | 5.710 | 35.42 | −14.73 | −141.83 | −308.45 | yes |
| 0.0 | 22.813 | 0.00 | 0.000 | 0.13 | 5.679 | 35.23 | −15.32 | −142.97 | −310.15 | yes |
| 1.0 | 23.041 | 0.13 | −0.172 | 0.13 | 5.650 | 35.05 | −15.90 | −144.08 | −311.81 | yes |
| 2.0 | 23.270 | 0.48 | −0.325 | 0.12 | 5.624 | 34.89 | −16.45 | −145.14 | −313.38 | yes |
| 3.5 | 23.612 | 1.39 | −0.519 | 0.11 | 5.588 | 34.66 | −17.21 | −146.63 | −315.60 | yes |
| 5.0 | 23.954 | 2.67 | −0.673 | 0.09 | 5.556 | 34.47 | −17.93 | −148.02 | −317.66 | yes |
| 7.0 | 24.410 | 4.81 | −0.821 | 0.08 | 5.523 | 34.26 | −18.77 | −149.65 | −320.11 | yes |
| 9.5 | 24.981 | 7.95 | −0.928 | 0.05 | 5.493 | 34.08 | −19.62 | −151.32 | −322.60 | yes |

The static energy is fitted by a third-order Birch–Murnaghan curve, which gives the calculated pressures within 0.02 GPa, and the phonons' free energy by a parabola, which misses it at 300 K by at most 0.019 meV per atom. Their sum F is least at the equilibrium volume. There B = V·∂²F/∂V², α = (∂s/∂V)/B with s the entropy, and Cp = Cv + T·V·B·α².

| T (K) | Volume (Å³/atom) | B (GPa) | α volume (10⁻⁶/K) | The same to first order | Cp (J/(K mol of atoms)) |
| --- | --- | --- | --- | --- | --- |
| 0 | 22.9691 | 17.8 | 0.0 | 0.0 | 0.000 |
| 50 | 22.9869 | 17.6 | 32.4 | 31.3 | 6.469 |
| 75 | 23.0091 | 17.5 | 44.0 | 42.8 | 10.848 |
| 100 | 23.0366 | 17.3 | 52.0 | 50.6 | 14.374 |
| 125 | 23.0685 | 17.1 | 57.6 | 56.0 | 16.981 |
| 150 | 23.1026 | 16.9 | 61.4 | 59.6 | 18.860 |
| 200 | 23.1767 | 16.5 | 66.1 | 64.0 | 21.223 |
| 250 | 23.2553 | 16.2 | 68.8 | 66.3 | 22.556 |
| 300 | 23.3361 | 15.8 | 70.4 | 67.7 | 23.372 |
| 350 | 23.4192 | 15.5 | 71.5 | 68.6 | 23.911 |
| 400 | 23.5037 | 15.2 | 72.2 | 69.2 | 24.289 |
| 450 | 23.5889 | 14.8 | 72.7 | 69.6 | 24.568 |
| 500 | 23.6749 | 14.5 | 73.0 | 69.9 | 24.781 |
| 600 | 23.8484 | 14.0 | 73.0 | 70.2 | 25.088 |
| 700 | 24.0227 | 13.5 | 72.5 | 70.5 | 25.295 |
| 800 | 24.1969 | 13.1 | 71.5 | 70.6 | 25.440 |
| 900 | 24.3682 | 12.7 | 69.9 | none | 25.543 |
| 1000 | 24.5372 | 12.5 | 67.9 | none | 25.612 |

#### Error bars

The first-order calculation was repeated with a supercell of 770 atoms, a mesh of 10×8×4 and strains of ±1.0%. Its lowest mode is 0.21 THz. At 300 K the two runs give the following.

| Run | α along a (10⁻⁶/K) | along b | along c | α volume | γ = αBV/Cv | Static B (GPa) | Cp (J/(K mol of atoms)) | Entropy (J/(K mol of atoms)) |
| --- | --- | --- | --- | --- | --- | --- | --- | --- |
| Main | 14.49 | 30.00 | 23.82 | 67.72 | 0.74 | 18.24 | 23.37 | 31.91 |
| Repeated | 14.55 | 30.08 | 24.37 | 68.21 | 0.74 | 18.25 | 23.38 | 31.91 |

The fit over volume was repeated without an outer volume.

| Fit | B (GPa) | α volume (10⁻⁶/K) |
| --- | --- | --- |
| All volumes | 15.83 | 70.45 |
| Without the smallest | 15.97 | 70.10 |
| Without the largest | 15.75 | 71.08 |

The potential was tested against r²SCAN+rVV10 (with 4 of the cell's spins up and 2 down, and U = 2.50 eV on Fe, 1.70 eV on Mn and 1.50 eV on V, from the calculation of U) in a cell of 22 atoms of ordering F3-1, at rest and with every atom moved at random by about 0.06 Å along each axis, one way and then the opposite way. The part of the forces that changes sign is harmonic, and the part that keeps its sign is anharmonic.

| Part | DFT's rms force (eV/Å) | The potential's over DFT's, by least squares | Rms miss |
| --- | --- | --- | --- |
| Harmonic | 0.5506 | 0.95 | 8% |
| Anharmonic | 0.1270 | 0.99 | 22% |

Scaling each set of constants to match DFT gives a further row. The expansion goes as the cubic constants over the square of the harmonic ones, γ as their plain ratio, B as the harmonic ones, and the entropy as −1.5R times their logarithm.

| Value | Source | Arithmetic | Change |
| --- | --- | --- | --- |
| Volume expansion, first order (10⁻⁶/K) | supercell, mesh and strain | 68.21 − 67.72 | 0.49 |
| Volume expansion, first order (10⁻⁶/K) | the two theories | 70.45 − 67.72 | 2.73 |
| Volume expansion, first order (10⁻⁶/K) | the overall force ratio to DFT | 67.72 × (0.95²/0.99 − 1) | −5.99 |
| Volume expansion, quasi-harmonic over volume (10⁻⁶/K) | the two theories | 67.72 − 70.45 | −2.73 |
| Volume expansion, quasi-harmonic over volume (10⁻⁶/K) | the fit's range | 71.08 − 70.45 | 0.63 |
| Volume expansion, quasi-harmonic over volume (10⁻⁶/K) | the overall force ratio to DFT | 70.45 × (0.95²/0.99 − 1) | −6.23 |
| Grüneisen parameter, αBV/Cv | supercell, mesh and strain | 0.74 − 0.74 | 0.00 |
| Grüneisen parameter, αBV/Cv | the two theories | 2.73 × 0.0109, which is BV/Cv in 10⁶ K | 0.03 |
| Grüneisen parameter, αBV/Cv | the overall force ratio to DFT | 0.74 × (0.95/0.99 − 1) | −0.03 |
| Cp (J/(K mol of atoms)) | supercell, mesh and strain | 23.38 − 23.37 | 0.01 |
| Cp (J/(K mol of atoms)) | the expansion's bar | 2 × 6.60/67.72 × 0.37, which is Cp − Cv | 0.07 |
| Vibrational entropy (J/(K mol of atoms)) | supercell, mesh and strain | 31.91 − 31.91 | 0.00 |
| Vibrational entropy (J/(K mol of atoms)) | the overall force ratio to DFT | 1.5R × ln 0.95 | −0.64 |
| Static bulk modulus (GPa) | supercell, mesh and strain | 18.25 − 18.24 | 0.01 |
| Static bulk modulus (GPa) | the overall force ratio to DFT | 18.24 × (1/0.95 − 1) | 0.96 |
| Bulk modulus, quasi-harmonic over volume (GPa) | the fit's range | 15.97 − 15.83 | 0.14 |
| Bulk modulus, quasi-harmonic over volume (GPa) | the overall force ratio to DFT | 15.83 × (1/0.95 − 1) | 0.83 |

A value's bar is the root of the sum of the squares of its changes, and at least one in the last place that is printed.

### The polymorph's values

| At 300 K | Value | Error bar | The bar covers | Spread among orderings |
| --- | --- | --- | --- | --- |
| Volume expansion, first order (10⁻⁶/K) | 66.1 | ±5.6 | supercell, mesh and strain; the two theories; the overall force ratio to DFT | 1.2 |
| Volume expansion, quasi-harmonic over volume (10⁻⁶/K) | 69.4 | ±5.9 | the two theories; the fit's range; the overall force ratio to DFT | 0.8 |
| Grüneisen parameter, αBV/Cv | 0.72 | ±0.08 | supercell, mesh and strain; the two theories; the overall force ratio to DFT | 0.02 |
| Cp (J/(K mol of atoms)) | 23.43 | ±0.06 | supercell, mesh and strain; the expansion's bar | 0.04 |
| Vibrational entropy (J/(K mol of atoms)) | 31.99 | ±0.81 | supercell, mesh and strain; the overall force ratio to DFT | 0.06 |
| Static bulk modulus (GPa) | 18.2 | ±1.2 | supercell, mesh and strain; the overall force ratio to DFT | 0.0 |
| Bulk modulus, quasi-harmonic over volume (GPa) | 15.8 | ±1.1 | the fit's range; the overall force ratio to DFT | 0.1 |
| Cp (J/(g K)) | 0.579 | ±0.002 | supercell, mesh and strain; the expansion's bar | 0.001 |
| Debye temperature of the hot limit, from the mean square frequency (K) | 388 | not calculated | nothing | 1 |

The linear expansion of ordering F3-11 at 300 K, to first order and in 10⁻⁶/K, is:

| Run | Along a | Along b | Along c | Least principal value | Middle | Greatest |
| --- | --- | --- | --- | --- | --- | --- |
| Main | 27.3 | 9.3 | 38.3 | −3.4 | 22.4 | 46.2 |
| Repeated with other settings | 27.7 | 8.0 | 39.4 | −4.1 | 21.9 | 47.3 |

As a test, six supercells were drawn from the harmonic phonons' own distribution of displacements, with zero-point motion. This is the rms force that the harmonic constants miss in them, as a share of the whole, at the first of 100, 300 and 600 K where it passes 40%. The test's supercell is smaller than the phonons', and has harmonic constants of its own. A large share need not shift an element's mean frequency much.

| T (K) | All atoms of ordering F3-11 | Cl | V | Mn | Fe |
| --- | --- | --- | --- | --- | --- |
| 600 | 40% | 39% | 37% | 48% | 40% |

| T (K) | All atoms of ordering F3-1 | Cl | V | Mn | Fe |
| --- | --- | --- | --- | --- | --- |
| 600 | 39% | 36% | 37% | 49% | 47% |

Each error bar is the weighted mean of the orderings' own. No bar covers anharmonicity beyond the quasi-harmonic level or the functional's error. The test against DFT enters only as overall ratios of the forces in a fixed cell, and strains nothing, so the potential's error can be far over these bars, most of all in the bulk modulus. The potential has no spins, so magnetic order, its heat capacity and its coupling to the lattice are left out. In ordering F3-11 40% of the rms force at 600 K isn't harmonic, so its values at that temperature and above are rough. For Mn in ordering F3-1 49% of the rms force isn't harmonic at 600 K, so that element's motion is rough from there. No separate long-range electric term is added to the phonons, so the splitting of longitudinal from transverse optical modes is missing at Γ and rough near it. In the test of the potential in ordering F3-11, DFT's energies don't match its forces, so a run probably ended in another electronic state, or hadn't settled. The force ratios there, and the bars that use them, are rough. Values above room temperature assume that the phase survives.

## Thermal conductivity of the lattice of polymorph F3

The phonons here are calculated in the learned interatomic potential that was used for the structure search.

Phonons carry heat in two ways. Each mode travels as a particle until it is scattered, which gives κ = Σ c·v·v·τ/V from its heat capacity c, group velocity v and lifetime τ. Where branches lie closer together than their widths, heat also passes between them like a wave. That second part, the coherence, comes from the terms of the Green–Kubo formula that join two different branches at one wave vector, each weighted by a Lorentzian of their difference in frequency with the sum of their widths. It is negligible in simple crystals, but its share grows with temperature, and it can dominate in large or soft cells. Both need the modes' widths, and so the cubic part of the energy.

Polymorph F3 is an ensemble of orderings. The values are for ordering F3-11 (P1, 44 atoms) and ordering F3-1 (P-1, 22 atoms), which stand for 64% and 36% of its weight at 300 K, each for itself and for any uncalculated orderings that are assigned to it. Its values are their averages with those weights, scaled to add up to one, at every temperature, and a spread is their weighted standard deviation. Each is a periodic ordering, so disorder within a crystal isn't included.

### Ordering F3-11

The structure (44 atoms in the primitive cell) is at rest in the potential, and its harmonic constants come from a supercell of 1848 atoms.

#### How anharmonic it is

Six supercells were drawn at each temperature from the harmonic phonons' own distribution of displacements, with zero-point motion and without modes under 0.3 THz. The measure is the rms of the force that the harmonic constants miss, over the rms of the whole force. The test's supercell is smaller than the phonons', and has harmonic constants of its own. Perturbation theory is taken here to be rough where that passes 0.4.

| T (K) | All atoms | Cl | V | Mn | Fe |
| --- | --- | --- | --- | --- | --- |
| 100 | 0.205 | 0.199 | 0.213 | 0.216 | 0.214 |
| 300 | 0.305 | 0.282 | 0.323 | 0.369 | 0.341 |
| 600 | 0.401 | 0.393 | 0.373 | 0.480 | 0.404 |

#### Third-order force constants

Each atom of the primitive cell was moved by ±0.03 Å along each axis, together with each atom within 6.38 Å of it, in a supercell of 176 atoms. That took 79,992 supercells. From the force F on a third atom, Φ = −[F(+,+) − F(+,−) − F(−,+) + F(−,−)]/(4h²), where h is the step. The constants were kept for the 53,192 ordered sets of three atoms, the first in the primitive cell, that all lie within that range of one another. They should not depend on the order of the three, and averaging over the orders changed them by 1.24%. They should also sum to zero over any one atom, since moving the whole crystal costs nothing. The cut-off breaks that rule slightly, and restoring it changed them by 2.07%.

#### Widths

A mode decays into two others, or merges with one, at a rate given by the golden rule, and its width is that rate over 2π. The sum runs over a mesh of 112 wave vectors, of which 58 are distinct, with tetrahedra for the conservation of energy. Natural isotopes add a width that doesn't depend on temperature. Widths here are full widths in THz, and a lifetime is τ = 1/(2π × width). These are the optical modes at Γ. The rule fails for a mode that is wider than its frequency, and overstates the isotopes' width in a flat branch. No separate long-range electric term is added to the phonons, so the splitting of longitudinal from transverse optical modes is missing at Γ and rough near it.

| Mode | THz | Width at 100 K | 300 K | 600 K | From isotopes | Lifetime at 300 K (ps) |
| --- | --- | --- | --- | --- | --- | --- |
| 4 | 1.21 | 0.0116 | 0.0468 | 0.0968 | 0.0001 | 3.40 |
| 5 | 1.33 | 0.0066 | 0.0274 | 0.0567 | 0.0001 | 5.80 |
| 6 | 1.42 | 0.0184 | 0.0762 | 0.1578 | 0.0001 | 2.08 |
| 7 | 1.43 | 0.0076 | 0.0311 | 0.0644 | 0.0001 | 5.10 |
| 8 | 1.47 | 0.0099 | 0.0387 | 0.0796 | 0.0001 | 4.11 |
| 9 | 1.82 | 0.0219 | 0.0869 | 0.1794 | 0.0001 | 1.83 |
| 10 | 1.83 | 0.0144 | 0.0587 | 0.1216 | 0.0002 | 2.71 |
| 11 | 1.97 | 0.0375 | 0.1534 | 0.3173 | 0.0001 | 1.04 |
| 12 | 2.00 | 0.0106 | 0.0447 | 0.0929 | 0.0002 | 3.54 |
| 13 | 2.05 | 0.0298 | 0.1213 | 0.2508 | 0.0003 | 1.31 |
| 14 | 2.14 | 0.0230 | 0.0951 | 0.1971 | 0.0002 | 1.67 |
| 15 | 2.20 | 0.0155 | 0.0668 | 0.1391 | 0.0001 | 2.38 |
| 16 | 2.29 | 0.0197 | 0.0773 | 0.1594 | 0.0001 | 2.06 |
| 17 | 2.34 | 0.0316 | 0.1296 | 0.2687 | 0.0005 | 1.22 |
| 18 | 2.47 | 0.0496 | 0.2015 | 0.4171 | 0.0009 | 0.787 |
| 19 | 2.62 | 0.0199 | 0.0878 | 0.1834 | 0.0008 | 1.80 |
| 20 | 2.74 | 0.0808 | 0.3310 | 0.6859 | 0.0015 | 0.479 |
| 21 | 2.80 | 0.0445 | 0.1772 | 0.3658 | 0.0019 | 0.889 |
| 22 | 2.87 | 0.0361 | 0.1380 | 0.2839 | 0.0013 | 1.14 |
| 23 | 2.92 | 0.0972 | 0.3756 | 0.7729 | 0.0025 | 0.421 |
| 24 | 2.96 | 0.0629 | 0.2610 | 0.5415 | 0.0029 | 0.603 |
| 25 | 3.00 | 0.0547 | 0.2129 | 0.4387 | 0.0052 | 0.730 |
| 26 | 3.03 | 0.0599 | 0.2258 | 0.4635 | 0.0026 | 0.697 |
| 27 | 3.08 | 0.0347 | 0.1371 | 0.2829 | 0.0020 | 1.14 |
| 28 | 3.11 | 0.0266 | 0.1111 | 0.2309 | 0.0018 | 1.41 |
| 29 | 3.13 | 0.0283 | 0.1161 | 0.2407 | 0.0032 | 1.33 |
| 30 | 3.20 | 0.0328 | 0.1324 | 0.2744 | 0.0035 | 1.17 |
| 31 | 3.24 | 0.0235 | 0.1004 | 0.2093 | 0.0031 | 1.54 |
| 32 | 3.29 | 0.0696 | 0.2789 | 0.5769 | 0.0032 | 0.564 |
| 33 | 3.34 | 0.0378 | 0.1510 | 0.3127 | 0.0021 | 1.04 |
| 34 | 3.36 | 0.0348 | 0.1434 | 0.2978 | 0.0022 | 1.09 |
| 35 | 3.40 | 0.1001 | 0.3927 | 0.8109 | 0.0013 | 0.404 |
| 36 | 3.45 | 0.0476 | 0.1906 | 0.3945 | 0.0034 | 0.821 |
| 37 | 3.58 | 0.0537 | 0.2300 | 0.4799 | 0.0046 | 0.679 |
| 38 | 3.60 | 0.1155 | 0.4732 | 0.9821 | 0.0051 | 0.333 |
| 39 | 3.69 | 0.0345 | 0.1348 | 0.2783 | 0.0042 | 1.15 |
| 40 | 3.76 | 0.0339 | 0.1303 | 0.2681 | 0.0046 | 1.18 |
| 41 | 3.79 | 0.0475 | 0.1774 | 0.3644 | 0.0024 | 0.885 |
| 42 | 3.82 | 0.0263 | 0.1025 | 0.2115 | 0.0026 | 1.51 |
| 43 | 3.88 | 0.0366 | 0.1440 | 0.2977 | 0.0055 | 1.06 |
| 44 | 4.12 | 0.0564 | 0.2099 | 0.4306 | 0.0066 | 0.735 |
| 45 | 4.15 | 0.0496 | 0.1885 | 0.3872 | 0.0043 | 0.826 |
| 46 | 4.20 | 0.0664 | 0.2479 | 0.5091 | 0.0045 | 0.631 |
| 47 | 4.32 | 0.1061 | 0.3723 | 0.7606 | 0.0028 | 0.424 |
| 48 | 4.33 | 0.0824 | 0.3064 | 0.6302 | 0.0016 | 0.517 |
| 49 | 4.40 | 0.0966 | 0.3398 | 0.6942 | 0.0027 | 0.465 |
| 50 | 4.42 | 0.0921 | 0.3394 | 0.6970 | 0.0030 | 0.465 |
| 51 | 4.44 | 0.0439 | 0.1637 | 0.3363 | 0.0046 | 0.946 |
| 52 | 4.63 | 0.0485 | 0.1797 | 0.3686 | 0.0027 | 0.873 |
| 53 | 4.70 | 0.1428 | 0.5140 | 1.0547 | 0.0002 | 0.309 |
| 54 | 4.77 | 0.1225 | 0.4375 | 0.8958 | 0.0053 | 0.359 |
| 55 | 4.82 | 0.1552 | 0.5225 | 1.0631 | 0.0065 | 0.301 |
| 56 | 4.84 | 0.0613 | 0.2253 | 0.4625 | 0.0101 | 0.676 |
| 57 | 4.90 | 0.0698 | 0.2499 | 0.5122 | 0.0101 | 0.612 |
| 58 | 4.96 | 0.2161 | 0.7122 | 1.4443 | 0.0091 | 0.221 |
| 59 | 4.98 | 0.0645 | 0.2281 | 0.4664 | 0.0048 | 0.683 |
| 60 | 5.04 | 0.0527 | 0.1800 | 0.3664 | 0.0129 | 0.825 |
| 61 | 5.11 | 0.0966 | 0.3325 | 0.6781 | 0.0052 | 0.471 |
| 62 | 5.14 | 0.1512 | 0.5055 | 1.0276 | 0.0136 | 0.307 |
| 63 | 5.15 | 0.0771 | 0.2646 | 0.5395 | 0.0061 | 0.588 |
| 64 | 5.22 | 0.0623 | 0.2076 | 0.4219 | 0.0072 | 0.741 |
| 65 | 5.29 | 0.1071 | 0.3722 | 0.7603 | 0.0039 | 0.423 |
| 66 | 5.39 | 0.1320 | 0.4320 | 0.8761 | 0.0183 | 0.353 |
| 67 | 5.47 | 0.0874 | 0.2796 | 0.5648 | 0.0150 | 0.540 |
| 68 | 5.48 | 0.1020 | 0.3274 | 0.6625 | 0.0047 | 0.479 |
| 69 | 5.57 | 0.0725 | 0.2566 | 0.5241 | 0.0123 | 0.592 |
| 70 | 5.64 | 0.0943 | 0.3149 | 0.6397 | 0.0000 | 0.505 |
| 71 | 5.75 | 0.3535 | 1.1310 | 2.2899 | 0.0177 | 0.139 |
| 72 | 5.89 | 0.1048 | 0.3517 | 0.7151 | 0.0426 | 0.404 |
| 73 | 6.03 | 0.0927 | 0.2917 | 0.5886 | 0.0184 | 0.513 |
| 74 | 6.12 | 0.2202 | 0.6755 | 1.3595 | 0.0072 | 0.233 |
| 75 | 6.14 | 0.0986 | 0.3225 | 0.6541 | 0.0151 | 0.471 |
| 76 | 6.21 | 0.2390 | 0.7156 | 1.4360 | 0.0102 | 0.219 |
| 77 | 6.32 | 0.4057 | 1.2333 | 2.4801 | 0.0092 | 0.128 |
| 78 | 6.40 | 0.1848 | 0.5653 | 1.1376 | 0.0146 | 0.274 |
| 79 | 6.47 | 0.2821 | 0.8091 | 1.6150 | 0.0206 | 0.192 |
| 80 | 6.64 | 0.1949 | 0.5659 | 1.1317 | 0.0038 | 0.279 |
| 81 | 6.70 | 0.1294 | 0.3665 | 0.7303 | 0.0367 | 0.395 |
| 82 | 6.75 | 0.1796 | 0.5094 | 1.0154 | 0.0228 | 0.299 |
| 83 | 6.78 | 0.0680 | 0.2043 | 0.4100 | 0.0319 | 0.674 |
| 84 | 6.83 | 0.1408 | 0.3904 | 0.7758 | 0.0612 | 0.352 |
| 85 | 6.84 | 0.1439 | 0.3993 | 0.7935 | 0.0180 | 0.381 |
| 86 | 6.90 | 0.1948 | 0.5526 | 1.1018 | 0.0186 | 0.279 |
| 87 | 6.95 | 0.1376 | 0.3965 | 0.7921 | 0.0271 | 0.376 |
| 88 | 7.08 | 0.1432 | 0.4035 | 0.8040 | 0.0259 | 0.371 |
| 89 | 7.10 | 0.1013 | 0.2959 | 0.5921 | 0.0407 | 0.473 |
| 90 | 7.18 | 0.1034 | 0.2999 | 0.6000 | 0.0269 | 0.487 |
| 91 | 7.20 | 0.0774 | 0.2399 | 0.4841 | 0.0223 | 0.607 |
| 92 | 7.25 | 0.1119 | 0.3123 | 0.6214 | 0.0180 | 0.482 |
| 93 | 7.33 | 0.1442 | 0.3836 | 0.7586 | 0.0212 | 0.393 |
| 94 | 7.44 | 0.1261 | 0.3470 | 0.6894 | 0.0261 | 0.427 |
| 95 | 7.46 | 0.0929 | 0.2665 | 0.5321 | 0.0270 | 0.542 |
| 96 | 7.51 | 0.1558 | 0.4307 | 0.8560 | 0.0001 | 0.369 |
| 97 | 7.56 | 0.1217 | 0.3262 | 0.6455 | 0.0140 | 0.468 |
| 98 | 7.68 | 0.1928 | 0.5093 | 1.0061 | 0.0384 | 0.291 |
| 99 | 7.75 | 0.1111 | 0.2952 | 0.5835 | 0.0096 | 0.522 |
| 100 | 7.78 | 0.1013 | 0.2694 | 0.5328 | 0.0109 | 0.568 |
| 101 | 7.86 | 0.1263 | 0.3300 | 0.6509 | 0.0263 | 0.447 |
| 102 | 8.04 | 0.0763 | 0.1960 | 0.3856 | 0.0326 | 0.696 |
| 103 | 8.16 | 0.1723 | 0.4395 | 0.8638 | 0.0126 | 0.352 |
| 104 | 8.26 | 0.1417 | 0.3540 | 0.6937 | 0.0119 | 0.435 |
| 105 | 8.33 | 0.1618 | 0.4158 | 0.8184 | 0.0059 | 0.377 |
| 106 | 8.36 | 0.1310 | 0.3238 | 0.6336 | 0.0304 | 0.449 |
| 107 | 8.45 | 0.1401 | 0.3451 | 0.6751 | 0.0809 | 0.374 |
| 108 | 8.45 | 0.1794 | 0.4474 | 0.8768 | 0.0534 | 0.318 |
| 109 | 8.50 | 0.0955 | 0.2390 | 0.4685 | 0.0238 | 0.606 |
| 110 | 8.60 | 0.1736 | 0.4287 | 0.8390 | 0.0466 | 0.335 |
| 111 | 8.65 | 0.1172 | 0.2910 | 0.5698 | 0.0841 | 0.424 |
| 112 | 8.73 | 0.0930 | 0.2348 | 0.4607 | 0.0602 | 0.540 |
| 113 | 8.78 | 0.1368 | 0.3415 | 0.6694 | 0.1142 | 0.349 |
| 114 | 8.81 | 0.1976 | 0.4847 | 0.9476 | 0.0431 | 0.302 |
| 115 | 8.83 | 0.1793 | 0.4375 | 0.8546 | 0.0820 | 0.306 |
| 116 | 8.98 | 0.3188 | 0.7653 | 1.4919 | 0.0294 | 0.200 |
| 117 | 9.05 | 0.4907 | 1.1667 | 2.2715 | 0.0226 | 0.134 |
| 118 | 9.19 | 0.3862 | 0.9166 | 1.7841 | 0.0101 | 0.172 |
| 119 | 9.28 | 0.1916 | 0.4550 | 0.8853 | 0.0093 | 0.343 |
| 120 | 9.33 | 0.3305 | 0.7759 | 1.5076 | 0.0219 | 0.200 |
| 121 | 9.53 | 0.1664 | 0.3902 | 0.7579 | 0.0903 | 0.331 |
| 122 | 9.66 | 0.2406 | 0.5542 | 1.0739 | 0.0068 | 0.284 |
| 123 | 9.76 | 0.2103 | 0.4828 | 0.9351 | 0.0006 | 0.329 |
| 124 | 9.90 | 0.2438 | 0.5581 | 1.0805 | 0.0000 | 0.285 |
| 125 | 10.06 | 0.2782 | 0.6320 | 1.2220 | 0.0253 | 0.242 |
| 126 | 10.16 | 0.2523 | 0.5710 | 1.1033 | 0.0019 | 0.278 |
| 127 | 10.26 | 0.2047 | 0.4668 | 0.9027 | 0.0032 | 0.339 |
| 128 | 10.39 | 0.1933 | 0.4363 | 0.8424 | 0.0051 | 0.361 |
| 129 | 10.49 | 0.2003 | 0.4499 | 0.8680 | 0.0155 | 0.342 |
| 130 | 10.65 | 0.2418 | 0.5364 | 1.0331 | 0.0472 | 0.273 |
| 131 | 10.80 | 0.2015 | 0.4512 | 0.8697 | 0.0197 | 0.338 |
| 132 | 10.87 | 0.2105 | 0.4640 | 0.8925 | 0.0049 | 0.339 |

Over the whole mesh at 300 K, with the branches numbered by frequency and the means weighted by heat capacity:

| Branch | Mean THz | Heat capacity (kJ/(m³ K)) | Mean speed (km/s) | Mean width (THz) | Particle conductivity (mW/(m K)) |
| --- | --- | --- | --- | --- | --- |
| 1 | 0.82 | 13.6 | 1.662 | 0.0223 | 145.6 |
| 2 | 0.97 | 13.6 | 1.867 | 0.0270 | 175.1 |
| 3 | 1.16 | 13.6 | 1.756 | 0.0334 | 156.7 |
| 4 | 1.30 | 13.7 | 1.428 | 0.0382 | 52.2 |
| 5 | 1.41 | 13.7 | 1.246 | 0.0447 | 45.9 |
| 6 | 1.49 | 13.7 | 1.244 | 0.0488 | 45.6 |
| 7 | 1.57 | 13.7 | 0.949 | 0.0554 | 15.0 |
| 8 | 1.64 | 13.7 | 0.870 | 0.0528 | 13.0 |
| 9 | 1.72 | 13.7 | 1.034 | 0.0644 | 21.0 |
| 10 | 1.80 | 13.7 | 0.765 | 0.0646 | 10.6 |
| 11 | 1.87 | 13.7 | 0.644 | 0.0753 | 5.0 |
| 12 | 1.99 | 13.7 | 0.709 | 0.0819 | 10.1 |
| 13 | 2.05 | 13.7 | 0.454 | 0.0799 | 5.6 |
| 14 | 2.12 | 13.6 | 0.532 | 0.0833 | 5.7 |
| 15 | 2.21 | 13.6 | 0.861 | 0.1106 | 8.2 |
| 16 | 2.31 | 13.6 | 0.806 | 0.1340 | 8.4 |
| 17 | 2.41 | 13.6 | 0.593 | 0.1878 | 3.6 |
| 18 | 2.49 | 13.6 | 0.486 | 0.2116 | 1.2 |
| 19 | 2.56 | 13.6 | 0.464 | 0.1667 | 5.3 |
| 20 | 2.63 | 13.6 | 0.610 | 0.1789 | 4.3 |
| 21 | 2.72 | 13.6 | 0.622 | 0.2081 | 3.1 |
| 22 | 2.78 | 13.6 | 0.505 | 0.2365 | 1.2 |
| 23 | 2.83 | 13.5 | 0.469 | 0.2066 | 1.7 |
| 24 | 2.89 | 13.5 | 0.413 | 0.1956 | 1.2 |
| 25 | 2.94 | 13.5 | 0.394 | 0.2031 | 0.8 |
| 26 | 2.98 | 13.5 | 0.307 | 0.1872 | 0.5 |
| 27 | 3.03 | 13.5 | 0.286 | 0.1534 | 0.7 |
| 28 | 3.08 | 13.5 | 0.279 | 0.1571 | 0.6 |
| 29 | 3.15 | 13.5 | 0.260 | 0.1317 | 0.5 |
| 30 | 3.19 | 13.5 | 0.234 | 0.1438 | 0.4 |
| 31 | 3.23 | 13.5 | 0.226 | 0.1456 | 0.4 |
| 32 | 3.29 | 13.5 | 0.318 | 0.1759 | 0.6 |
| 33 | 3.34 | 13.5 | 0.341 | 0.1984 | 0.5 |
| 34 | 3.42 | 13.4 | 0.182 | 0.2169 | 0.2 |
| 35 | 3.46 | 13.4 | 0.265 | 0.2458 | 0.4 |
| 36 | 3.51 | 13.4 | 0.277 | 0.2207 | 0.4 |
| 37 | 3.58 | 13.4 | 0.283 | 0.1875 | 0.4 |
| 38 | 3.62 | 13.4 | 0.258 | 0.2033 | 0.4 |
| 39 | 3.70 | 13.4 | 0.355 | 0.1863 | 0.7 |
| 40 | 3.78 | 13.4 | 0.276 | 0.1916 | 0.4 |
| 41 | 3.85 | 13.4 | 0.328 | 0.2015 | 0.5 |
| 42 | 3.90 | 13.3 | 0.382 | 0.2192 | 0.6 |
| 43 | 3.99 | 13.3 | 0.463 | 0.2989 | 0.9 |
| 44 | 4.11 | 13.3 | 0.251 | 0.2097 | 0.3 |
| 45 | 4.14 | 13.3 | 0.279 | 0.2704 | 0.3 |
| 46 | 4.19 | 13.3 | 0.327 | 0.2198 | 0.4 |
| 47 | 4.24 | 13.3 | 0.380 | 0.2418 | 0.6 |
| 48 | 4.29 | 13.3 | 0.430 | 0.2336 | 0.7 |
| 49 | 4.38 | 13.2 | 0.373 | 0.3562 | 0.5 |
| 50 | 4.45 | 13.2 | 0.361 | 0.2522 | 0.6 |
| 51 | 4.52 | 13.2 | 0.414 | 0.2419 | 0.7 |
| 52 | 4.60 | 13.2 | 0.390 | 0.2550 | 0.5 |
| 53 | 4.68 | 13.2 | 0.285 | 0.3363 | 0.2 |
| 54 | 4.75 | 13.1 | 0.252 | 0.3756 | 0.2 |
| 55 | 4.80 | 13.1 | 0.207 | 0.4455 | 0.1 |
| 56 | 4.84 | 13.1 | 0.203 | 0.4458 | 0.1 |
| 57 | 4.91 | 13.1 | 0.185 | 0.4394 | 0.1 |
| 58 | 4.95 | 13.1 | 0.154 | 0.6659 | 0.0 |
| 59 | 5.00 | 13.1 | 0.208 | 0.3598 | 0.1 |
| 60 | 5.05 | 13.1 | 0.193 | 0.3234 | 0.1 |
| 61 | 5.09 | 13.0 | 0.185 | 0.4400 | 0.1 |
| 62 | 5.14 | 13.0 | 0.186 | 0.2788 | 0.1 |
| 63 | 5.19 | 13.0 | 0.172 | 0.2727 | 0.1 |
| 64 | 5.24 | 13.0 | 0.184 | 0.3272 | 0.1 |
| 65 | 5.32 | 13.0 | 0.192 | 0.3936 | 0.1 |
| 66 | 5.39 | 13.0 | 0.148 | 0.3673 | 0.1 |
| 67 | 5.44 | 12.9 | 0.219 | 0.3468 | 0.1 |
| 68 | 5.48 | 12.9 | 0.195 | 0.3043 | 0.1 |
| 69 | 5.59 | 12.9 | 0.203 | 0.4731 | 0.1 |
| 70 | 5.71 | 12.9 | 0.368 | 0.6005 | 0.2 |
| 71 | 5.82 | 12.8 | 0.402 | 0.6203 | 0.4 |
| 72 | 5.90 | 12.8 | 0.250 | 0.4519 | 0.2 |
| 73 | 6.00 | 12.8 | 0.119 | 0.3863 | 0.0 |
| 74 | 6.05 | 12.8 | 0.240 | 0.5200 | 0.1 |
| 75 | 6.13 | 12.7 | 0.239 | 0.5029 | 0.1 |
| 76 | 6.22 | 12.7 | 0.281 | 0.6285 | 0.1 |
| 77 | 6.29 | 12.7 | 0.220 | 1.2356 | 0.0 |
| 78 | 6.39 | 12.6 | 0.273 | 0.8532 | 0.1 |
| 79 | 6.48 | 12.6 | 0.172 | 0.4818 | 0.1 |
| 80 | 6.58 | 12.6 | 0.299 | 0.5614 | 0.1 |
| 81 | 6.70 | 12.5 | 0.146 | 0.4605 | 0.0 |
| 82 | 6.73 | 12.5 | 0.142 | 0.4803 | 0.0 |
| 83 | 6.78 | 12.5 | 0.133 | 0.4537 | 0.0 |
| 84 | 6.82 | 12.5 | 0.140 | 0.4779 | 0.0 |
| 85 | 6.87 | 12.5 | 0.183 | 0.4710 | 0.1 |
| 86 | 6.93 | 12.5 | 0.174 | 0.4420 | 0.1 |
| 87 | 6.98 | 12.4 | 0.219 | 0.4049 | 0.1 |
| 88 | 7.08 | 12.4 | 0.156 | 0.3573 | 0.1 |
| 89 | 7.11 | 12.4 | 0.193 | 0.3489 | 0.1 |
| 90 | 7.17 | 12.4 | 0.157 | 0.3297 | 0.1 |
| 91 | 7.22 | 12.3 | 0.150 | 0.3226 | 0.1 |
| 92 | 7.26 | 12.3 | 0.170 | 0.3236 | 0.1 |
| 93 | 7.32 | 12.3 | 0.166 | 0.3647 | 0.1 |
| 94 | 7.42 | 12.3 | 0.187 | 0.3479 | 0.1 |
| 95 | 7.47 | 12.3 | 0.164 | 0.3066 | 0.1 |
| 96 | 7.56 | 12.2 | 0.222 | 0.3574 | 0.1 |
| 97 | 7.62 | 12.2 | 0.268 | 0.3721 | 0.2 |
| 98 | 7.67 | 12.2 | 0.205 | 0.4143 | 0.1 |
| 99 | 7.71 | 12.2 | 0.248 | 0.3200 | 0.2 |
| 100 | 7.82 | 12.1 | 0.301 | 0.3824 | 0.2 |
| 101 | 7.90 | 12.1 | 0.370 | 0.3687 | 0.4 |
| 102 | 8.01 | 12.0 | 0.208 | 0.2956 | 0.1 |
| 103 | 8.10 | 12.0 | 0.274 | 0.4105 | 0.1 |
| 104 | 8.19 | 12.0 | 0.297 | 0.4339 | 0.2 |
| 105 | 8.28 | 11.9 | 0.285 | 0.4558 | 0.1 |
| 106 | 8.37 | 11.9 | 0.228 | 0.3999 | 0.1 |
| 107 | 8.42 | 11.9 | 0.118 | 0.3767 | 0.0 |
| 108 | 8.45 | 11.9 | 0.122 | 0.3986 | 0.0 |
| 109 | 8.52 | 11.8 | 0.146 | 0.3904 | 0.0 |
| 110 | 8.59 | 11.8 | 0.126 | 0.3567 | 0.0 |
| 111 | 8.66 | 11.8 | 0.109 | 0.3336 | 0.0 |
| 112 | 8.71 | 11.8 | 0.078 | 0.3592 | 0.0 |
| 113 | 8.74 | 11.7 | 0.110 | 0.3613 | 0.0 |
| 114 | 8.79 | 11.7 | 0.057 | 0.4620 | 0.0 |
| 115 | 8.83 | 11.7 | 0.127 | 0.5357 | 0.0 |
| 116 | 8.97 | 11.6 | 0.306 | 0.8734 | 0.1 |
| 117 | 9.05 | 11.6 | 0.308 | 0.8562 | 0.1 |
| 118 | 9.22 | 11.5 | 0.312 | 0.8337 | 0.1 |
| 119 | 9.32 | 11.5 | 0.235 | 0.7248 | 0.1 |
| 120 | 9.45 | 11.4 | 0.306 | 0.5554 | 0.1 |
| 121 | 9.54 | 11.4 | 0.159 | 0.5477 | 0.0 |
| 122 | 9.62 | 11.4 | 0.223 | 0.5560 | 0.1 |
| 123 | 9.71 | 11.3 | 0.238 | 0.5912 | 0.1 |
| 124 | 9.86 | 11.2 | 0.202 | 0.7078 | 0.0 |
| 125 | 10.07 | 11.2 | 0.130 | 0.7319 | 0.0 |
| 126 | 10.20 | 11.1 | 0.164 | 0.5518 | 0.0 |
| 127 | 10.33 | 11.0 | 0.318 | 0.6673 | 0.1 |
| 128 | 10.45 | 11.0 | 0.239 | 0.5116 | 0.1 |
| 129 | 10.54 | 10.9 | 0.210 | 0.5018 | 0.1 |
| 130 | 10.66 | 10.9 | 0.224 | 0.5256 | 0.1 |
| 131 | 10.79 | 10.8 | 0.225 | 0.5087 | 0.1 |
| 132 | 11.10 | 10.7 | 0.695 | 0.4065 | 0.9 |

The heat capacity comes to 1.68 MJ/(m³ K), and the last column to 0.768 W/(m K). The mean mode moves at 0.37 km/s and has a width of 0.34 THz, against a mean spacing between branches of 11.40/132 = 0.086 THz. Weighted by the particle conductivity, the median speed is 2.05 km/s, the median lifetime 8.0 ps and the median mean free path 18 nm.

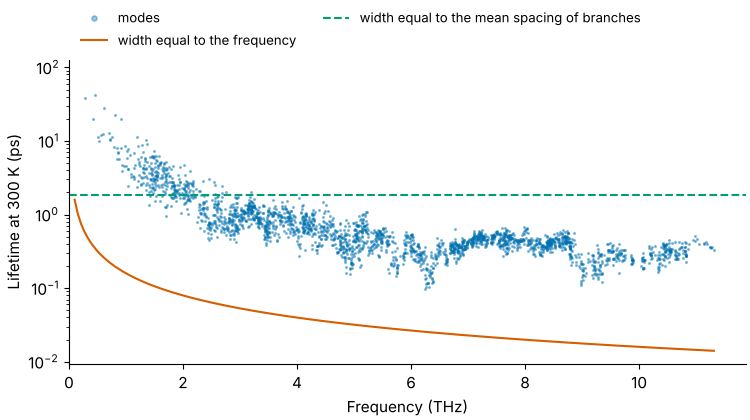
The lifetimes at 300 K of 2,500 modes of ordering F3-11, picked at random from the mesh's distinct wave vectors. Modes below the dashed line overlap their neighbours, as do some above it where branches crowd. Below the solid line a mode would hardly oscillate, and none of those drawn lies there.

#### The conductivity

Conductivities are in W/(m K). x, y and z are the Cartesian axes in which the conventional cell's unit vectors are a = (1.000, 0.000, 0.000), b = (−0.098, 0.995, 0.000), c = (−0.220, −0.137, 0.966).

| T (K) | xx | yy | zz | yz | xz | xy | Mean as particles | Mean between branches | Mean in total | Width ÷ frequency, capped at 100%, mean by heat capacity |
| --- | --- | --- | --- | --- | --- | --- | --- | --- | --- | --- |
| 50 | 6.628 | 8.410 | 9.379 | −0.928 | 1.527 | 1.859 | 8.042 | 0.097 | 8.139 | 0.5% |
| 100 | 2.434 | 3.163 | 3.440 | −0.355 | 0.513 | 0.644 | 2.768 | 0.244 | 3.012 | 1.7% |
| 150 | 1.552 | 2.099 | 2.236 | −0.234 | 0.334 | 0.440 | 1.656 | 0.306 | 1.963 | 2.8% |
| 200 | 1.182 | 1.651 | 1.741 | −0.182 | 0.264 | 0.359 | 1.190 | 0.335 | 1.525 | 3.9% |
| 300 | 0.850 | 1.236 | 1.298 | −0.133 | 0.202 | 0.281 | 0.768 | 0.360 | 1.128 | 5.9% |
| 400 | 0.696 | 1.034 | 1.090 | −0.108 | 0.173 | 0.240 | 0.569 | 0.371 | 0.940 | 7.9% |
| 500 | 0.608 | 0.913 | 0.968 | −0.093 | 0.154 | 0.213 | 0.453 | 0.377 | 0.830 | 9.9% |
| 600 | 0.552 | 0.833 | 0.886 | −0.082 | 0.141 | 0.193 | 0.376 | 0.380 | 0.757 | 11.9% |
| 750 | 0.498 | 0.751 | 0.804 | −0.071 | 0.126 | 0.170 | 0.300 | 0.384 | 0.684 | 14.9% |
| 900 | 0.464 | 0.696 | 0.747 | −0.063 | 0.114 | 0.154 | 0.250 | 0.386 | 0.636 | 17.9% |

At 300 K the principal values are 0.617, 1.36 and 1.41, and the terms between branches give 32% of the mean. From 300 to 600 K the mean goes as T to the power −0.58, where particles with a classical heat capacity would give −1. The value at 50 K hangs on few modes, and is the least sure.

With the heat capacity C, the mean conductivity gives the diffusivity κ/C, which sets how fast a change of temperature spreads, and the effusivity √(κC), which sets how much heat a surface takes up.

| T (K) | κ (W/(m K)) | C (MJ/(m³ K)) | Diffusivity (mm²/s) | Effusivity (W √s/(m² K)) |
| --- | --- | --- | --- | --- |
| 100 | 3.01 | 1.04 | 2.89 | 1770 |
| 300 | 1.13 | 1.68 | 0.672 | 1380 |
| 600 | 0.757 | 1.78 | 0.425 | 1160 |

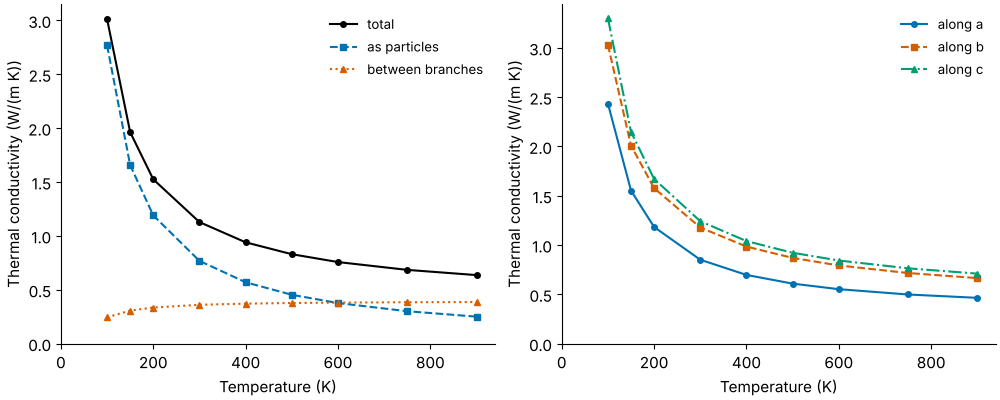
The lattice's thermal conductivity of ordering F3-11, from the first run (on a mesh, with Lorentzian lines), as the mean over directions with its two parts (left), and in total along the conventional cell's axes (right).

#### Which phonons carry it

| Frequency (THz) | Particle conductivity at 300 K (mW/(m K)) |
| --- | --- |
| 0.00 to 0.57 | 113.1 |
| 0.57 to 1.14 | 316.8 |
| 1.14 to 1.71 | 227.2 |
| 1.71 to 2.28 | 58.4 |
| 2.28 to 2.85 | 27.4 |
| 2.85 to 3.42 | 7.4 |
| 3.42 to 3.99 | 4.4 |
| 3.99 to 4.56 | 4.4 |
| 4.56 to 5.13 | 1.6 |
| 5.13 to 5.70 | 0.9 |
| 5.70 to 6.27 | 1.0 |
| 6.27 to 6.84 | 0.4 |
| 6.84 to 7.41 | 0.7 |
| 7.41 to 7.98 | 1.3 |
| 7.98 to 8.55 | 0.8 |
| 8.55 to 9.12 | 0.3 |
| 9.12 to 9.69 | 0.4 |
| 9.69 to 10.26 | 0.2 |
| 10.26 to 10.83 | 0.4 |
| 10.83 to 11.40 | 0.9 |

| Mean free path up to (nm) | Share of the particle conductivity |
| --- | --- |
| 0.12 | 0.4% |
| 0.24 | 1.2% |
| 0.48 | 2.5% |
| 0.96 | 4.0% |
| 1.9 | 6.6% |
| 3.9 | 12.9% |
| 7.7 | 27.9% |
| 15 | 47.0% |
| 31 | 67.3% |
| 62 | 87.6% |

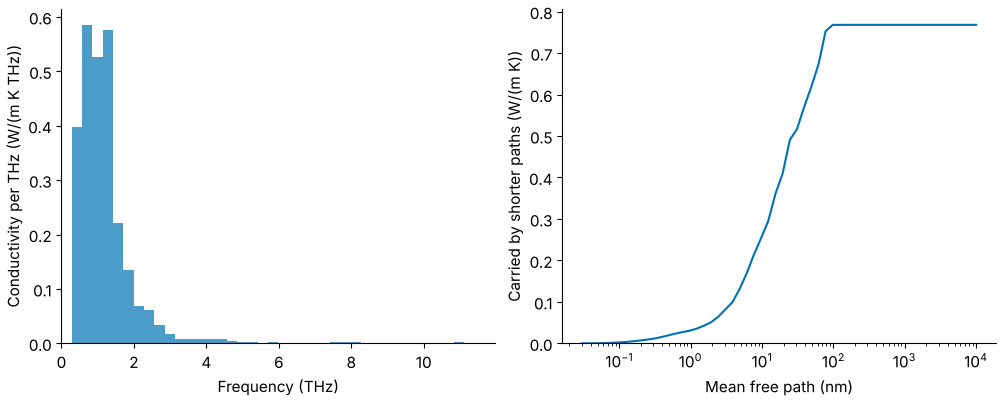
Which phonons of ordering F3-11 carry the particle part of the conductivity at 300 K, by frequency (left) and accumulated over mean free path (right). Half of it comes from under 1.0 THz, and half from paths shorter than 18 nm.

Walls a distance L apart add a rate of about v/L to each mode. This is the mean conductivity with them, taking the terms between branches as unchanged, beside that of an isotopically pure crystal.

| T (K) | Large crystal | L = 10 nm | L = 30 nm | L = 100 nm | L = 1,000 nm | No isotopes |
| --- | --- | --- | --- | --- | --- | --- |
| 100 | 3.01 | 0.797 | 1.27 | 1.92 | 2.79 | 3.03 |
| 300 | 1.13 | 0.678 | 0.840 | 0.990 | 1.11 | 1.13 |
| 600 | 0.757 | 0.588 | 0.663 | 0.718 | 0.752 | 0.757 |

#### Convergence

At 300 K, as means over directions in W/(m K):

| Run | Wave vectors | Range of the constants (Å) | As particles | Between branches | Total |
| --- | --- | --- | --- | --- | --- |
| Main | 112 | 6.38 | 0.768 | 0.360 | 1.128 |
| Coarser mesh | 45 | 6.38 | 0.747 | 0.348 | 1.095 |
| Coarser mesh and shorter range | 45 | 5.26 | 0.811 | 0.349 | 1.159 |

The bar below also uses the test against r²SCAN+rVV10 that was made for the thermal expansion, in which the potential's harmonic forces were 0.93 times DFT's, and its anharmonic ones 0.82 times.

The runs' differences give an error bar on the mean at 300 K. Where the finer mesh gives more, what a mesh misses is taken to go as its spacing. The particle part goes as the harmonic constants to the power 3.5, over the square of the cubic ones, and the coherence roughly as the root of the harmonic ones. Scaling each set to match DFT's forces gives the last two rows.

| Source | Arithmetic | Change (W/(m K)) |
| --- | --- | --- |
| Mesh, carried on to an endless one | (1.128 − 1.095)/(∛(112/45) − 1) | 0.093 |
| Range of the constants | 1.159 − 1.095 | 0.064 |
| The potential against DFT, in the particle part | 0.768 × (0.82²/0.93^3.5 − 1) | −0.102 |
| The potential against DFT, in the coherence | 0.360 × (1/√0.93 − 1) | 0.013 |

The root of the sum of their squares is 0.153 W/(m K).

A finite mesh misses the longest sound waves, and relaxation times treat collisions that keep the crystal momentum as if they resisted the flow. Both tend to make the value too low, and leaving out four-phonon scattering and defects makes it too high.

### Ordering F3-1

The structure (22 atoms in the primitive cell) is at rest in the potential, and its harmonic constants come from a supercell of 1782 atoms.

#### How anharmonic it is

Six supercells were drawn at each temperature from the harmonic phonons' own distribution of displacements, with zero-point motion and without modes under 0.3 THz. The measure is the rms of the force that the harmonic constants miss, over the rms of the whole force. The test's supercell is smaller than the phonons', and has harmonic constants of its own. Perturbation theory is taken here to be rough where that passes 0.4.

| T (K) | All atoms | Cl | V | Mn | Fe |
| --- | --- | --- | --- | --- | --- |
| 100 | 0.216 | 0.206 | 0.221 | 0.254 | 0.225 |
| 300 | 0.303 | 0.287 | 0.283 | 0.394 | 0.328 |
| 600 | 0.391 | 0.363 | 0.370 | 0.492 | 0.465 |

#### Third-order force constants

Each atom of the primitive cell was moved by ±0.03 Å along each axis, together with each atom within 6.41 Å of it, in a supercell of 154 atoms. That took 40,032 supercells. From the force F on a third atom, Φ = −[F(+,+) − F(+,−) − F(−,+) + F(−,−)]/(4h²), where h is the step. The constants were kept for the 26,848 ordered sets of three atoms, the first in the primitive cell, that all lie within that range of one another. They should not depend on the order of the three, and averaging over the orders changed them by 1.35%. They should also sum to zero over any one atom, since moving the whole crystal costs nothing. The cut-off breaks that rule slightly, and restoring it changed them by 1.40%.

#### Widths

A mode decays into two others, or merges with one, at a rate given by the golden rule, and its width is that rate over 2π. The sum runs over a mesh of 288 wave vectors, of which 146 are distinct, with tetrahedra for the conservation of energy. Natural isotopes add a width that doesn't depend on temperature. Widths here are full widths in THz, and a lifetime is τ = 1/(2π × width). These are the optical modes at Γ. The rule fails for a mode that is wider than its frequency, and overstates the isotopes' width in a flat branch. No separate long-range electric term is added to the phonons, so the splitting of longitudinal from transverse optical modes is missing at Γ and rough near it.

| Mode | THz | Width at 100 K | 300 K | 600 K | From isotopes | Lifetime at 300 K (ps) |
| --- | --- | --- | --- | --- | --- | --- |
| 4 | 1.24 | 0.0040 | 0.0155 | 0.0319 | 0.0001 | 10.3 |
| 5 | 1.35 | 0.0038 | 0.0154 | 0.0320 | 0.0001 | 10.3 |
| 6 | 1.47 | 0.0064 | 0.0260 | 0.0540 | 0.0001 | 6.08 |
| 7 | 2.10 | 0.0167 | 0.0729 | 0.1518 | 0.0003 | 2.17 |
| 8 | 2.19 | 0.0127 | 0.0612 | 0.1291 | 0.0003 | 2.59 |
| 9 | 2.68 | 0.0103 | 0.0476 | 0.1003 | 0.0014 | 3.25 |
| 10 | 2.80 | 0.0176 | 0.0689 | 0.1424 | 0.0022 | 2.24 |
| 11 | 2.84 | 0.0111 | 0.0474 | 0.0990 | 0.0019 | 3.23 |
| 12 | 2.92 | 0.0262 | 0.1502 | 0.3231 | 0.0010 | 1.05 |
| 13 | 3.00 | 0.0264 | 0.1045 | 0.2157 | 0.0026 | 1.49 |
| 14 | 3.01 | 0.0344 | 0.1400 | 0.2898 | 0.0029 | 1.11 |
| 15 | 3.10 | 0.0152 | 0.0581 | 0.1196 | 0.0024 | 2.63 |
| 16 | 3.26 | 0.0189 | 0.0854 | 0.1793 | 0.0019 | 1.82 |
| 17 | 3.42 | 0.0267 | 0.1135 | 0.2365 | 0.0035 | 1.36 |
| 18 | 3.48 | 0.0143 | 0.0677 | 0.1429 | 0.0108 | 2.03 |
| 19 | 3.67 | 0.0488 | 0.2371 | 0.5016 | 0.0016 | 0.667 |
| 20 | 3.69 | 0.0167 | 0.0638 | 0.1314 | 0.0013 | 2.44 |
| 21 | 3.79 | 0.0264 | 0.1096 | 0.2278 | 0.0046 | 1.39 |
| 22 | 4.17 | 0.0583 | 0.2179 | 0.4465 | 0.0063 | 0.710 |
| 23 | 4.30 | 0.0462 | 0.1967 | 0.4101 | 0.0044 | 0.791 |
| 24 | 4.33 | 0.0324 | 0.1239 | 0.2550 | 0.0050 | 1.23 |
| 25 | 4.46 | 0.0298 | 0.1095 | 0.2245 | 0.0025 | 1.42 |
| 26 | 4.62 | 0.0393 | 0.1459 | 0.2990 | 0.0032 | 1.07 |
| 27 | 4.78 | 0.0251 | 0.0969 | 0.2001 | 0.0032 | 1.59 |
| 28 | 4.92 | 0.0289 | 0.1131 | 0.2344 | 0.0009 | 1.40 |
| 29 | 4.97 | 0.0515 | 0.1975 | 0.4077 | 0.0057 | 0.783 |
| 30 | 5.10 | 0.0723 | 0.2607 | 0.5349 | 0.0094 | 0.589 |
| 31 | 5.14 | 0.0253 | 0.0917 | 0.1881 | 0.0019 | 1.70 |
| 32 | 5.21 | 0.0689 | 0.2435 | 0.4992 | 0.0037 | 0.644 |
| 33 | 5.44 | 0.0721 | 0.2471 | 0.5026 | 0.0000 | 0.644 |
| 34 | 5.51 | 0.0616 | 0.2418 | 0.5002 | 0.0125 | 0.626 |
| 35 | 5.68 | 0.0623 | 0.2290 | 0.4690 | 0.0246 | 0.627 |
| 36 | 5.92 | 0.0643 | 0.2475 | 0.5109 | 0.0140 | 0.609 |
| 37 | 5.98 | 0.0839 | 0.3056 | 0.6274 | 0.0078 | 0.508 |
| 38 | 6.30 | 0.0495 | 0.1599 | 0.3237 | 0.0000 | 0.995 |
| 39 | 6.49 | 0.0787 | 0.2492 | 0.5039 | 0.0087 | 0.617 |
| 40 | 6.52 | 0.0958 | 0.2714 | 0.5409 | 0.0240 | 0.539 |
| 41 | 6.59 | 0.0983 | 0.2814 | 0.5616 | 0.0248 | 0.520 |
| 42 | 6.78 | 0.0626 | 0.1982 | 0.4009 | 0.0674 | 0.599 |
| 43 | 6.90 | 0.1137 | 0.3235 | 0.6453 | 0.0382 | 0.440 |
| 44 | 7.13 | 0.0769 | 0.2350 | 0.4733 | 0.0579 | 0.543 |
| 45 | 7.14 | 0.0875 | 0.2391 | 0.4744 | 0.0326 | 0.586 |
| 46 | 7.22 | 0.0665 | 0.2062 | 0.4162 | 0.0186 | 0.708 |
| 47 | 7.26 | 0.0835 | 0.2609 | 0.5263 | 0.0377 | 0.533 |
| 48 | 7.38 | 0.0847 | 0.2300 | 0.4558 | 0.0225 | 0.630 |
| 49 | 7.57 | 0.0997 | 0.2714 | 0.5383 | 0.0052 | 0.575 |
| 50 | 7.71 | 0.0967 | 0.2895 | 0.5816 | 0.0155 | 0.522 |
| 51 | 7.85 | 0.1991 | 0.5127 | 1.0090 | 0.0092 | 0.305 |
| 52 | 8.04 | 0.0845 | 0.2157 | 0.4240 | 0.0453 | 0.610 |
| 53 | 8.40 | 0.0935 | 0.2316 | 0.4534 | 0.0206 | 0.631 |
| 54 | 8.49 | 0.1427 | 0.3521 | 0.6889 | 0.0182 | 0.430 |
| 55 | 8.57 | 0.1031 | 0.2576 | 0.5048 | 0.0335 | 0.547 |
| 56 | 8.82 | 0.1288 | 0.3163 | 0.6186 | 0.0118 | 0.485 |
| 57 | 8.82 | 0.0627 | 0.1596 | 0.3136 | 0.0125 | 0.925 |
| 58 | 8.88 | 0.1862 | 0.4475 | 0.8726 | 0.0013 | 0.355 |
| 59 | 8.93 | 0.2861 | 0.6858 | 1.3364 | 0.0008 | 0.232 |
| 60 | 9.33 | 0.2408 | 0.5657 | 1.0993 | 0.0554 | 0.256 |
| 61 | 9.91 | 0.1030 | 0.2384 | 0.4622 | 0.0308 | 0.591 |
| 62 | 9.96 | 0.1611 | 0.3702 | 0.7169 | 0.0197 | 0.408 |
| 63 | 10.19 | 0.2483 | 0.5615 | 1.0846 | 0.0022 | 0.282 |
| 64 | 10.21 | 0.1532 | 0.3495 | 0.6759 | 0.0033 | 0.451 |
| 65 | 10.61 | 0.1992 | 0.4376 | 0.8418 | 0.0190 | 0.349 |
| 66 | 10.80 | 0.1121 | 0.2506 | 0.4831 | 0.0181 | 0.592 |

Over the whole mesh at 300 K, with the branches numbered by frequency and the means weighted by heat capacity:

| Branch | Mean THz | Heat capacity (kJ/(m³ K)) | Mean speed (km/s) | Mean width (THz) | Particle conductivity (mW/(m K)) |
| --- | --- | --- | --- | --- | --- |
| 1 | 1.06 | 27.3 | 1.517 | 0.0155 | 353.2 |
| 2 | 1.23 | 27.3 | 1.551 | 0.0177 | 439.0 |
| 3 | 1.42 | 27.3 | 1.370 | 0.0203 | 348.1 |
| 4 | 1.57 | 27.4 | 1.329 | 0.0247 | 187.1 |
| 5 | 1.73 | 27.3 | 1.135 | 0.0307 | 156.0 |
| 6 | 1.93 | 27.3 | 1.041 | 0.0363 | 59.1 |
| 7 | 2.17 | 27.2 | 0.970 | 0.0536 | 64.0 |
| 8 | 2.27 | 27.2 | 0.591 | 0.0547 | 14.3 |
| 9 | 2.49 | 27.1 | 0.958 | 0.0585 | 50.5 |
| 10 | 2.60 | 27.1 | 0.651 | 0.0656 | 12.7 |
| 11 | 2.75 | 27.1 | 0.554 | 0.0886 | 8.0 |
| 12 | 2.82 | 27.0 | 0.457 | 0.1010 | 4.1 |
| 13 | 2.92 | 27.0 | 0.750 | 0.1062 | 18.3 |
| 14 | 3.03 | 27.0 | 0.558 | 0.1004 | 10.1 |
| 15 | 3.16 | 26.9 | 0.386 | 0.0729 | 4.1 |
| 16 | 3.28 | 26.9 | 0.410 | 0.0773 | 4.6 |
| 17 | 3.43 | 26.8 | 0.380 | 0.0890 | 3.1 |
| 18 | 3.50 | 26.8 | 0.432 | 0.1041 | 3.6 |
| 19 | 3.61 | 26.8 | 0.437 | 0.1114 | 3.3 |
| 20 | 3.76 | 26.7 | 0.513 | 0.1049 | 5.8 |
| 21 | 3.89 | 26.6 | 0.665 | 0.0987 | 8.2 |
| 22 | 4.04 | 26.6 | 0.608 | 0.1169 | 6.9 |
| 23 | 4.20 | 26.5 | 0.490 | 0.1321 | 3.8 |
| 24 | 4.28 | 26.5 | 0.506 | 0.1353 | 3.7 |
| 25 | 4.45 | 26.4 | 0.463 | 0.1252 | 3.4 |
| 26 | 4.55 | 26.3 | 0.521 | 0.1282 | 3.9 |
| 27 | 4.69 | 26.3 | 0.466 | 0.1519 | 2.8 |
| 28 | 4.82 | 26.2 | 0.449 | 0.1801 | 2.4 |
| 29 | 4.98 | 26.1 | 0.372 | 0.1782 | 1.5 |
| 30 | 5.06 | 26.1 | 0.249 | 0.1991 | 0.6 |
| 31 | 5.13 | 26.0 | 0.273 | 0.1709 | 0.8 |
| 32 | 5.20 | 26.0 | 0.303 | 0.1528 | 1.0 |
| 33 | 5.52 | 25.8 | 0.201 | 0.2917 | 0.3 |
| 34 | 5.58 | 25.8 | 0.203 | 0.2773 | 0.3 |
| 35 | 5.72 | 25.7 | 0.243 | 0.2532 | 0.4 |
| 36 | 5.89 | 25.6 | 0.357 | 0.3789 | 0.6 |
| 37 | 6.11 | 25.4 | 0.373 | 0.2547 | 1.1 |
| 38 | 6.42 | 25.2 | 0.306 | 0.2816 | 0.5 |
| 39 | 6.49 | 25.2 | 0.272 | 0.2611 | 0.5 |
| 40 | 6.58 | 25.1 | 0.311 | 0.2530 | 0.8 |
| 41 | 6.68 | 25.0 | 0.301 | 0.2852 | 0.8 |
| 42 | 6.80 | 24.9 | 0.175 | 0.2976 | 0.2 |
| 43 | 6.91 | 24.9 | 0.268 | 0.2555 | 0.5 |
| 44 | 7.09 | 24.7 | 0.274 | 0.2266 | 0.5 |
| 45 | 7.15 | 24.7 | 0.260 | 0.2634 | 0.5 |
| 46 | 7.24 | 24.6 | 0.297 | 0.2673 | 0.6 |
| 47 | 7.33 | 24.6 | 0.286 | 0.2667 | 0.5 |
| 48 | 7.46 | 24.5 | 0.342 | 0.2365 | 0.9 |
| 49 | 7.67 | 24.3 | 0.541 | 0.2951 | 1.5 |
| 50 | 7.78 | 24.2 | 0.412 | 0.3239 | 0.9 |
| 51 | 7.94 | 24.1 | 0.474 | 0.3108 | 1.8 |
| 52 | 8.09 | 24.0 | 0.514 | 0.2974 | 1.8 |
| 53 | 8.31 | 23.8 | 0.403 | 0.3203 | 0.9 |
| 54 | 8.43 | 23.7 | 0.309 | 0.3161 | 0.5 |
| 55 | 8.55 | 23.6 | 0.228 | 0.2922 | 0.3 |
| 56 | 8.67 | 23.5 | 0.314 | 0.2686 | 0.6 |
| 57 | 8.73 | 23.4 | 0.169 | 0.2956 | 0.1 |
| 58 | 8.78 | 23.4 | 0.193 | 0.3097 | 0.2 |
| 59 | 9.17 | 23.1 | 0.567 | 0.6177 | 0.8 |
| 60 | 9.38 | 22.9 | 0.200 | 0.6362 | 0.1 |
| 61 | 9.94 | 22.4 | 0.267 | 0.3410 | 0.3 |
| 62 | 10.03 | 22.3 | 0.351 | 0.3821 | 0.5 |
| 63 | 10.36 | 22.0 | 0.399 | 0.4788 | 0.6 |
| 64 | 10.48 | 21.9 | 0.545 | 0.4123 | 1.1 |
| 65 | 10.66 | 21.7 | 0.580 | 0.3897 | 1.3 |
| 66 | 10.89 | 21.5 | 0.647 | 0.3449 | 2.1 |

The heat capacity comes to 1.67 MJ/(m³ K), and the last column to 1.81 W/(m K). The mean mode moves at 0.51 km/s and has a width of 0.21 THz, against a mean spacing between branches of 11.26/66 = 0.17 THz. Weighted by the particle conductivity, the median speed is 2.07 km/s, the median lifetime 12 ps and the median mean free path 28 nm.

#### The conductivity

Conductivities are in W/(m K). x, y and z are the Cartesian axes in which the conventional cell's unit vectors are a = (1.000, 0.000, 0.000), b = (−0.448, 0.894, 0.000), c = (−0.222, −0.128, 0.967).

| T (K) | xx | yy | zz | yz | xz | xy | Mean as particles | Mean between branches | Mean in total | Width ÷ frequency, capped at 100%, mean by heat capacity |
| --- | --- | --- | --- | --- | --- | --- | --- | --- | --- | --- |
| 50 | 25.065 | 9.014 | 20.347 | 4.437 | 0.490 | −0.067 | 18.117 | 0.025 | 18.142 | 0.2% |
| 100 | 8.921 | 3.518 | 7.500 | 1.562 | 0.138 | −0.056 | 6.553 | 0.093 | 6.646 | 0.9% |
| 150 | 5.401 | 2.195 | 4.605 | 0.943 | 0.078 | −0.042 | 3.920 | 0.148 | 4.067 | 1.5% |
| 200 | 3.963 | 1.622 | 3.404 | 0.693 | 0.056 | −0.034 | 2.812 | 0.184 | 2.996 | 2.1% |
| 300 | 2.693 | 1.099 | 2.336 | 0.476 | 0.039 | −0.025 | 1.812 | 0.230 | 2.042 | 3.2% |
| 400 | 2.107 | 0.854 | 1.843 | 0.377 | 0.031 | −0.020 | 1.343 | 0.258 | 1.601 | 4.3% |
| 500 | 1.767 | 0.714 | 1.558 | 0.319 | 0.026 | −0.018 | 1.069 | 0.277 | 1.346 | 5.4% |
| 600 | 1.544 | 0.624 | 1.372 | 0.280 | 0.023 | −0.016 | 0.888 | 0.292 | 1.180 | 6.5% |
| 750 | 1.324 | 0.537 | 1.188 | 0.241 | 0.020 | −0.015 | 0.709 | 0.308 | 1.017 | 8.2% |
| 900 | 1.178 | 0.483 | 1.067 | 0.214 | 0.017 | −0.014 | 0.590 | 0.320 | 0.910 | 9.8% |

At 300 K the principal values are 0.936, 2.49 and 2.70, and the terms between branches give 11% of the mean. From 300 to 600 K the mean goes as T to the power −0.79, where particles with a classical heat capacity would give −1. The value at 50 K hangs on few modes, and is the least sure.

With the heat capacity C, the mean conductivity gives the diffusivity κ/C, which sets how fast a change of temperature spreads, and the effusivity √(κC), which sets how much heat a surface takes up.

| T (K) | κ (W/(m K)) | C (MJ/(m³ K)) | Diffusivity (mm²/s) | Effusivity (W √s/(m² K)) |
| --- | --- | --- | --- | --- |
| 100 | 6.65 | 1.04 | 6.41 | 2620 |
| 300 | 2.04 | 1.67 | 1.22 | 1850 |
| 600 | 1.18 | 1.78 | 0.664 | 1450 |

#### Which phonons carry it

| Frequency (THz) | Particle conductivity at 300 K (mW/(m K)) |
| --- | --- |
| 0.00 to 0.56 | 214.6 |
| 0.56 to 1.13 | 661.8 |
| 1.13 to 1.69 | 547.7 |
| 1.69 to 2.26 | 177.5 |
| 2.26 to 2.82 | 91.9 |
| 2.82 to 3.38 | 39.9 |
| 3.38 to 3.95 | 24.0 |
| 3.95 to 4.51 | 18.2 |
| 4.51 to 5.07 | 10.5 |
| 5.07 to 5.64 | 2.4 |
| 5.64 to 6.20 | 2.1 |
| 6.20 to 6.77 | 2.7 |
| 6.77 to 7.33 | 2.6 |
| 7.33 to 7.89 | 4.2 |
| 7.89 to 8.46 | 4.3 |
| 8.46 to 9.02 | 1.5 |
| 9.02 to 9.59 | 0.7 |
| 9.59 to 10.15 | 0.7 |
| 10.15 to 10.71 | 2.8 |
| 10.71 to 11.28 | 2.3 |

| Mean free path up to (nm) | Share of the particle conductivity |
| --- | --- |
| 0.24 | 0.5% |
| 0.48 | 1.4% |
| 0.96 | 2.9% |
| 1.9 | 5.7% |
| 3.9 | 9.0% |
| 7.7 | 16.0% |
| 15 | 30.5% |
| 31 | 53.6% |
| 62 | 77.0% |
| 124 | 93.5% |

Walls a distance L apart add a rate of about v/L to each mode. This is the mean conductivity with them, taking the terms between branches as unchanged, beside that of an isotopically pure crystal.

| T (K) | Large crystal | L = 10 nm | L = 30 nm | L = 100 nm | L = 1,000 nm | No isotopes |
| --- | --- | --- | --- | --- | --- | --- |
| 100 | 6.65 | 1.02 | 1.93 | 3.38 | 5.83 | 6.77 |
| 300 | 2.04 | 0.829 | 1.20 | 1.60 | 1.97 | 2.05 |
| 600 | 1.18 | 0.703 | 0.889 | 1.05 | 1.16 | 1.18 |

#### Convergence

At 300 K, as means over directions in W/(m K):

| Run | Wave vectors | Range of the constants (Å) | As particles | Between branches | Total |
| --- | --- | --- | --- | --- | --- |
| Main | 288 | 6.41 | 1.812 | 0.230 | 2.042 |
| Coarser mesh | 108 | 6.41 | 1.623 | 0.246 | 1.868 |
| Coarser mesh and shorter range | 108 | 5.28 | 1.373 | 0.249 | 1.622 |

The bar below also uses the test against r²SCAN+rVV10 that was made for the thermal expansion, in which the potential's harmonic forces were 0.95 times DFT's, and its anharmonic ones 0.99 times.

The runs' differences give an error bar on the mean at 300 K. Where the finer mesh gives more, what a mesh misses is taken to go as its spacing. The particle part goes as the harmonic constants to the power 3.5, over the square of the cubic ones, and the coherence roughly as the root of the harmonic ones. Scaling each set to match DFT's forces gives the last two rows.

| Source | Arithmetic | Change (W/(m K)) |
| --- | --- | --- |
| Mesh, carried on to an endless one | (2.042 − 1.868)/(∛(288/108) − 1) | 0.450 |
| Range of the constants | 1.622 − 1.868 | −0.246 |
| The potential against DFT, in the particle part | 1.812 × (0.99²/0.95^3.5 − 1) | 0.313 |
| The potential against DFT, in the coherence | 0.230 × (1/√0.95 − 1) | 0.006 |

The root of the sum of their squares is 0.601 W/(m K).

A finite mesh misses the longest sound waves, and relaxation times treat collisions that keep the crystal momentum as if they resisted the flow. Both tend to make the value too low, and leaving out four-phonon scattering and defects makes it too high.

### The polymorph's values

| T (K) | Mean over directions (W/(m K)) | Share from coherence between branches | Spread among orderings |
| --- | --- | --- | --- |
| 100 | 4.31 | 4% | 1.7 |
| 200 | 2.05 | 14% | 0.70 |
| 300 | 1.45 | 22% | 0.44 |
| 600 | 0.908 | 38% | 0.20 |
| 900 | 0.733 | 49% | 0.13 |

At 300 K the mean is 1.5 ± 0.3 W/(m K). That bar is the mean's alone, and covers the mesh and the range of the third-order constants, and the potential's difference from DFT. It doesn't cover the harmonic supercell's size, four-phonon scattering, the shift of frequencies with temperature or defects, which may matter more.

At 300 K ordering F3-11 conducts 0.851, 1.18 and 1.24 W/(m K) along its conventional axes a, b and c. Half of its particle part comes from mean free paths under 18 nm, and grains of 30 nm would bring the average over the orderings down to 0.968 W/(m K).

The error bar is the weighted mean of the orderings' own, which are 0.153 for ordering F3-11 and 0.601 for ordering F3-1. The cell of ordering F3-11 nearly repeats one of 22 atoms. In such a cell this method tends to give too low a conductivity and too high a share from coherence, which the bar doesn't cover. The potential has no spins, so magnetic order, its heat capacity and its coupling to the lattice are left out. In ordering F3-11 40% of the rms force at 600 K isn't harmonic, so its values at that temperature and above are rough. For Mn in ordering F3-1 49% of the rms force isn't harmonic at 600 K, so that element's motion is rough from there. No separate long-range electric term is added to the phonons, so the splitting of longitudinal from transverse optical modes is missing at Γ and rough near it. In the test of the potential in ordering F3-11, DFT's energies don't match its forces, so a run probably ended in another electronic state, or hadn't settled. The force ratios there, and the bars that use them, are rough. The values are for a perfect crystal, and assume that the phase survives at each temperature.



Further known sources of error: the mesh of k-points or wave vectors.

## Powder patterns and thermal motion of polymorph F3

DFT here is VASP in r²SCAN+rVV10.

The phonons here are calculated in the learned interatomic potential that was used for the structure search.

A powder pattern is how a laboratory would recognise the phase. The lines' places follow from the cell by Bragg's law, λ = 2d sin θ, and their strengths from the structure factor F = Σ f·exp(−2π² g·U·g)·exp(2πi g·r), summed over the atoms. Here g is the reciprocal vector of length 1/d, r an atom's place, U its tensor of mean square displacements, and f its scattering strength. For X-rays f starts at the atomic number and falls with sin θ/λ, and for neutrons it's a fixed length, which doesn't grow with the atomic number. Both come from standard tables for neutral, natural atoms. The wavelength is set to λ = 1.5406 Å (copper Kα₁) throughout.

Polymorph F3 is an ensemble of orderings. Patterns were simulated for ordering F3-11 (P1, 44 atoms) and ordering F3-1 (P-1, 22 atoms), which stand for 64% and 36% of its weight at 300 K, each for itself and for any uncalculated orderings that are assigned to it. The drawn pattern is their sum with those weights. Each is a periodic ordering, so disorder within a crystal isn't included.

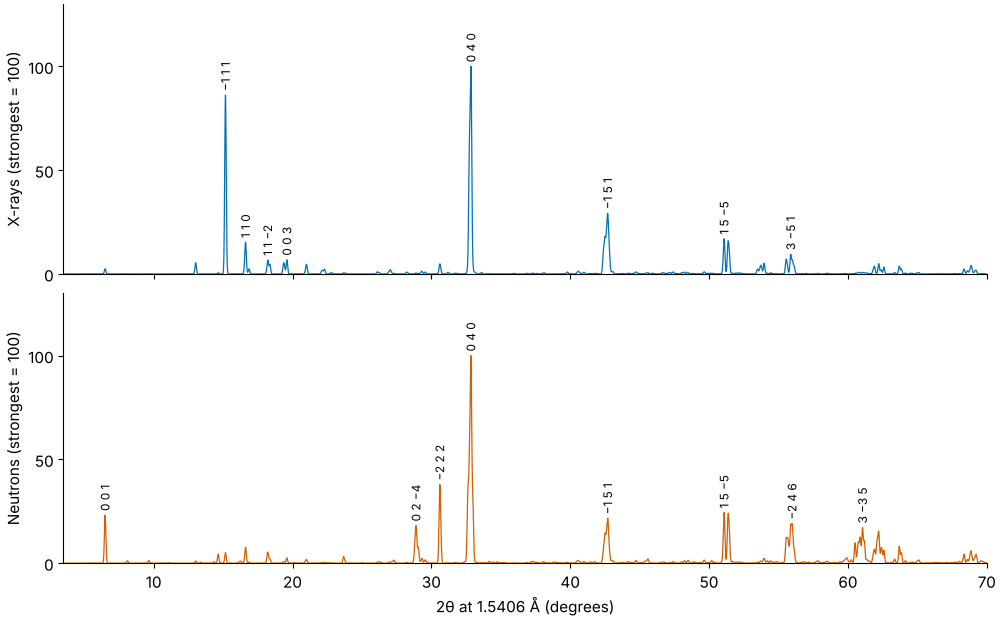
The calculated powder pattern of ordering F3-11 and ordering F3-1, added by their weights as separate crystallites, for X-rays (top) and neutrons (bottom). Lines are given a full width of 0.12°, and some strong peaks are labelled, in the conventional cell of ordering F3-11, by the reflection that adds the most at their top.

### Ordering F3-11

DFT's static cell, in P1, has a = 6.799, b = 11.040 and c = 13.918 Å, with α = 96.5°, β = 102.7° and γ = 95.9°. The thermal strain comes from the learned potential's phonons in twelve strained cells. To first order it is the elastic compliance times Σ E·γ/V, where E is a mode's energy with its zero-point part, γ its Grüneisen tensor and V the volume. At 300 K that gives 0.87%, 0.31% and 1.28% along a, b and c. The cell then has a = 6.859, b = 11.075 and c = 14.096 Å, with α = 96.5°, β = 103.2° and γ = 96.3°, which is 2.2% larger in volume. The fractional coordinates are left as DFT's.

#### Thermal motion

An atom of mass m has U = Σ E·e·e*/(m·ω²), averaged over the mesh's wave vectors and summed over the branches, where E is a mode's energy with its zero-point part and e the atom's part of its eigenvector. These come from the learned potential's harmonic phonons, on a mesh of 10×6×6. A finite mesh misses a little of the longest waves' motion. At 300 K the distinct sites have the following, in Å², with B = 8π²U for the mean.

| Element and Wyckoff letter | x | y | z | Least U | Middle | Greatest | Mean U | B |
| --- | --- | --- | --- | --- | --- | --- | --- | --- |
| Cl a | 0.7813 | 0.8892 | 0.6544 | 0.0137 | 0.0152 | 0.0257 | 0.0182 | 1.44 |
| Cl a | 0.6935 | 0.0884 | 0.8431 | 0.0144 | 0.0171 | 0.0277 | 0.0197 | 1.56 |
| Cl a | 0.3032 | 0.9102 | 0.1571 | 0.0139 | 0.0177 | 0.0282 | 0.0200 | 1.58 |
| Cl a | 0.8261 | 0.8389 | 0.2180 | 0.0138 | 0.0171 | 0.0289 | 0.0199 | 1.57 |
| Cl a | 0.4176 | 0.6549 | 0.5249 | 0.0140 | 0.0156 | 0.0249 | 0.0181 | 1.43 |
| Cl a | 0.6625 | 0.1380 | 0.2861 | 0.0132 | 0.0145 | 0.0264 | 0.0180 | 1.42 |
| Cl a | 0.3393 | 0.8626 | 0.7135 | 0.0137 | 0.0152 | 0.0256 | 0.0182 | 1.43 |
| Cl a | 0.1793 | 0.1615 | 0.7815 | 0.0143 | 0.0174 | 0.0273 | 0.0197 | 1.55 |
| Cl a | 0.5581 | 0.9017 | 0.4155 | 0.0138 | 0.0148 | 0.0256 | 0.0181 | 1.43 |
| Cl a | 0.4416 | 0.0936 | 0.5803 | 0.0134 | 0.0152 | 0.0258 | 0.0181 | 1.43 |
| Cl a | 0.4196 | 0.1448 | 0.0393 | 0.0135 | 0.0156 | 0.0185 | 0.0158 | 1.25 |
| Cl a | 0.4610 | 0.6060 | 0.0990 | 0.0137 | 0.0158 | 0.0186 | 0.0160 | 1.26 |
| Cl a | 0.2221 | 0.1083 | 0.3454 | 0.0131 | 0.0145 | 0.0256 | 0.0177 | 1.40 |
| Cl a | 0.5906 | 0.3458 | 0.4768 | 0.0138 | 0.0148 | 0.0255 | 0.0180 | 1.42 |
| Cl a | 0.5781 | 0.8548 | 0.9626 | 0.0140 | 0.0158 | 0.0183 | 0.0161 | 1.27 |
| Cl a | 0.5345 | 0.3941 | 0.9006 | 0.0142 | 0.0159 | 0.0186 | 0.0162 | 1.28 |
| Cl a | 0.2777 | 0.3891 | 0.6539 | 0.0136 | 0.0149 | 0.0268 | 0.0184 | 1.46 |
| Cl a | 0.1926 | 0.5883 | 0.8432 | 0.0144 | 0.0170 | 0.0276 | 0.0197 | 1.55 |
| Cl a | 0.8015 | 0.4106 | 0.1562 | 0.0139 | 0.0178 | 0.0276 | 0.0198 | 1.56 |
| Cl a | 0.3258 | 0.3392 | 0.2202 | 0.0137 | 0.0173 | 0.0286 | 0.0199 | 1.57 |
| Cl a | 0.9092 | 0.1529 | 0.5231 | 0.0141 | 0.0153 | 0.0253 | 0.0182 | 1.44 |
| Cl a | 0.1611 | 0.6359 | 0.2874 | 0.0134 | 0.0148 | 0.0253 | 0.0178 | 1.41 |
| Cl a | 0.8385 | 0.3616 | 0.7136 | 0.0135 | 0.0150 | 0.0267 | 0.0184 | 1.45 |
| Cl a | 0.6789 | 0.6614 | 0.7820 | 0.0144 | 0.0169 | 0.0271 | 0.0195 | 1.54 |
| Cl a | 0.0612 | 0.4040 | 0.4181 | 0.0135 | 0.0150 | 0.0264 | 0.0183 | 1.44 |
| Cl a | 0.9448 | 0.5962 | 0.5822 | 0.0137 | 0.0149 | 0.0251 | 0.0179 | 1.41 |
| Cl a | 0.9202 | 0.6438 | 0.0389 | 0.0133 | 0.0155 | 0.0184 | 0.0157 | 1.24 |
| Cl a | 0.9638 | 0.1062 | 0.0994 | 0.0139 | 0.0160 | 0.0190 | 0.0163 | 1.29 |
| Cl a | 0.7212 | 0.6106 | 0.3443 | 0.0130 | 0.0151 | 0.0252 | 0.0178 | 1.40 |
| Cl a | 0.0874 | 0.8444 | 0.4764 | 0.0140 | 0.0159 | 0.0248 | 0.0182 | 1.44 |
| Cl a | 0.0757 | 0.3542 | 0.9621 | 0.0141 | 0.0158 | 0.0183 | 0.0160 | 1.27 |
| Cl a | 0.0357 | 0.8940 | 0.9004 | 0.0144 | 0.0158 | 0.0185 | 0.0162 | 1.28 |
| V a | 0.3167 | 0.1241 | 0.1948 | 0.0103 | 0.0128 | 0.0177 | 0.0136 | 1.07 |
| V a | 0.5686 | 0.1236 | 0.4391 | 0.0121 | 0.0123 | 0.0174 | 0.0139 | 1.10 |
| V a | 0.8153 | 0.6237 | 0.1938 | 0.0105 | 0.0125 | 0.0173 | 0.0134 | 1.06 |
| V a | 0.9323 | 0.3753 | 0.5574 | 0.0122 | 0.0127 | 0.0172 | 0.0140 | 1.11 |
| Mn a | 0.5523 | 0.6243 | 0.9292 | 0.0124 | 0.0157 | 0.0291 | 0.0191 | 1.51 |
| Mn a | 0.4403 | 0.3763 | 0.0707 | 0.0123 | 0.0153 | 0.0298 | 0.0191 | 1.51 |
| Mn a | 0.0533 | 0.1238 | 0.9285 | 0.0125 | 0.0157 | 0.0297 | 0.0193 | 1.52 |
| Mn a | 0.9445 | 0.8757 | 0.0698 | 0.0123 | 0.0153 | 0.0300 | 0.0192 | 1.52 |
| Fe a | 0.6769 | 0.8745 | 0.8033 | 0.0122 | 0.0137 | 0.0212 | 0.0157 | 1.24 |
| Fe a | 0.4386 | 0.8729 | 0.5577 | 0.0128 | 0.0142 | 0.0209 | 0.0160 | 1.26 |
| Fe a | 0.1780 | 0.3750 | 0.8037 | 0.0120 | 0.0137 | 0.0212 | 0.0156 | 1.23 |
| Fe a | 0.0686 | 0.6267 | 0.4402 | 0.0128 | 0.0142 | 0.0218 | 0.0163 | 1.28 |

| T (K) | Mean U of Cl | Mean U of V | Mean U of Mn | Mean U of Fe |
| --- | --- | --- | --- | --- |
| 0 | 0.0034 | 0.0023 | 0.0029 | 0.0025 |
| 100 | 0.0069 | 0.0052 | 0.0070 | 0.0059 |
| 200 | 0.0123 | 0.0094 | 0.0130 | 0.0108 |
| 300 | 0.0180 | 0.0137 | 0.0192 | 0.0159 |
| 400 | 0.0238 | 0.0182 | 0.0254 | 0.0211 |
| 600 | 0.0354 | 0.0271 | 0.0380 | 0.0314 |
| 900 | 0.0530 | 0.0405 | 0.0569 | 0.0470 |

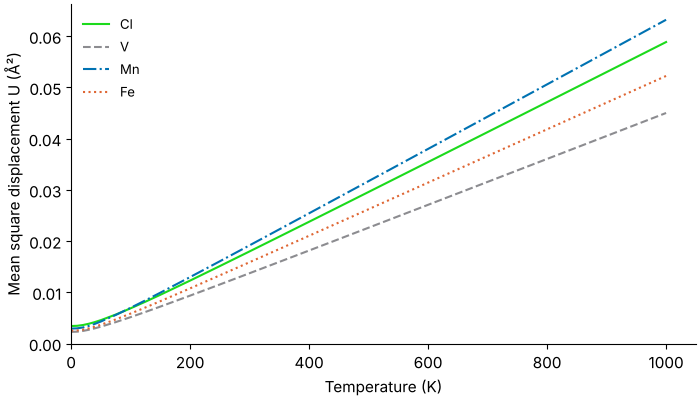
The harmonic mean square displacement along one direction in ordering F3-11, averaged over directions and over each element's atoms. What remains at 0 K is zero-point motion.

#### The strongest X-ray line, worked through

For −1 1 1, d = 5.8396 Å, so 2θ = 15.16° and sin θ/λ = 0.0856 per Å. Each element's sum is over its atoms in the calculated cell of 44, and holds their phases and thermal factors.

| Element | f (electrons) | Sum, real part | Imaginary part |
| --- | --- | --- | --- |
| Cl | 15.66 | 2.645 | −0.014 |
| V | 21.01 | 3.959 | −0.005 |
| Mn | 23.14 | 3.931 | 0.048 |
| Fe | 24.20 | 3.950 | −0.050 |

Adding f times each sum gives |F| = 311.2 electrons. The line's strength is |F|² times the number of equivalent reflections, 2, times the Lorentz and polarisation factor (1 + cos²2θ)/(sin²θ·cos θ) = 112.0. Neutrons have the same form without the factor 1 + cos²2θ.

#### Lines

From 2θ = 3.1° to 70°, 144 distinct reflections reach 1% of the strongest for X-rays or for neutrons. Reflections that overlap are listed apart.

| h k l | d (Å) | 2θ (°) | Equivalents | X-ray F (electrons) | X-ray strength (strongest = 100) | Neutron F (fm) | Neutron strength (strongest = 100) |
| --- | --- | --- | --- | --- | --- | --- | --- |
| 0 0 1 | 13.5823 | 6.50 | 2 | 23.8 | 3.2 | 34.1 | 34.0 |
| 0 1 0 | 10.8946 | 8.11 | 2 | 5.6 | 0.1 | 14.3 | 3.9 |
| 0 1 −1 | 9.1628 | 9.64 | 2 | 6.1 | 0.1 | 18.1 | 4.4 |
| 0 0 2 | 6.7911 | 13.03 | 2 | 62.1 | 5.4 | 13.8 | 1.4 |
| 1 0 −1 | 6.6131 | 13.38 | 2 | 2.7 | 0.0 | 13.5 | 1.3 |
| 0 1 −2 | 6.1735 | 14.34 | 2 | 6.3 | 0.0 | 19.4 | 2.3 |
| 1 −1 0 | 6.0410 | 14.65 | 2 | 26.8 | 0.8 | 32.4 | 6.1 |
| −1 1 1 | 5.8396 | 15.16 | 2 | 311.2 | 100.0 | 46.5 | 11.7 |
| 1 1 −1 | 5.4835 | 16.15 | 2 | 6.8 | 0.0 | 19.8 | 1.9 |
| 1 0 −2 | 5.4477 | 16.26 | 2 | 5.1 | 0.0 | 17.3 | 1.4 |
| 0 2 0 | 5.4473 | 16.26 | 2 | 6.9 | 0.0 | 19.7 | 1.8 |
| 1 1 0 | 5.3297 | 16.62 | 2 | 109.3 | 10.2 | 51.2 | 11.9 |
| 0 2 −1 | 5.3261 | 16.63 | 2 | 103.7 | 9.2 | 46.3 | 9.7 |
| 1 −1 1 | 5.2472 | 16.88 | 2 | 55.1 | 2.5 | 15.1 | 1.0 |
| −1 1 2 | 4.8743 | 18.19 | 2 | 23.2 | 0.4 | 31.4 | 3.8 |
| 1 1 −2 | 4.8707 | 18.20 | 2 | 103.5 | 7.6 | 47.6 | 8.6 |
| 0 2 1 | 4.8229 | 18.38 | 2 | 87.7 | 5.4 | 39.1 | 5.7 |
| 0 2 −2 | 4.5814 | 19.36 | 2 | 76.3 | 3.6 | 17.1 | 1.0 |
| 1 1 1 | 4.5647 | 19.43 | 2 | 72.5 | 3.3 | 19.1 | 1.2 |
| 0 0 3 | 4.5274 | 19.59 | 2 | 113.3 | 7.8 | 42.3 | 5.9 |
| 1 0 −3 | 4.2499 | 20.89 | 2 | 6.0 | 0.0 | 19.0 | 1.0 |
| 1 −2 1 | 4.2349 | 20.96 | 2 | 5.5 | 0.0 | 18.8 | 1.0 |
| 1 −1 2 | 4.2227 | 21.02 | 2 | 106.7 | 6.0 | 39.4 | 4.5 |
| 1 1 −3 | 4.0197 | 22.10 | 2 | 66.8 | 2.1 | 20.4 | 1.1 |
| 0 2 2 | 3.9802 | 22.32 | 2 | 73.0 | 2.5 | 17.2 | 0.8 |
| 0 2 −3 | 3.7562 | 23.67 | 2 | 37.7 | 0.6 | 33.9 | 2.6 |
| 1 1 2 | 3.7366 | 23.79 | 2 | 41.4 | 0.7 | 31.9 | 2.3 |
| 2 0 −1 | 3.4086 | 26.12 | 2 | 60.8 | 1.2 | 24.7 | 1.2 |
| 2 0 0 | 3.3057 | 26.95 | 2 | 58.0 | 1.1 | 20.8 | 0.8 |
| 1 −3 1 | 3.2960 | 27.03 | 2 | 71.8 | 1.6 | 16.0 | 0.5 |
| 1 1 −4 | 3.2886 | 27.09 | 2 | 66.3 | 1.4 | 21.1 | 0.8 |
| 0 2 3 | 3.2600 | 27.34 | 2 | 31.8 | 0.3 | 35.4 | 2.2 |
| −1 1 4 | 3.1600 | 28.22 | 2 | 69.5 | 1.4 | 19.1 | 0.6 |
| 1 3 −1 | 3.0921 | 28.85 | 2 | 30.3 | 0.2 | 126.7 | 25.0 |
| 0 2 −4 | 3.0868 | 28.90 | 2 | 36.1 | 0.4 | 120.7 | 22.6 |
| 1 1 3 | 3.0701 | 29.06 | 2 | 27.8 | 0.2 | 126.7 | 24.7 |
| 2 0 1 | 3.0457 | 29.30 | 2 | 65.5 | 1.1 | 15.6 | 0.4 |
| 1 −3 2 | 3.0438 | 29.32 | 2 | 28.5 | 0.2 | 37.6 | 2.1 |
| 1 3 −2 | 3.0204 | 29.55 | 2 | 26.9 | 0.2 | 28.0 | 1.2 |
| 1 3 0 | 3.0095 | 29.66 | 2 | 27.5 | 0.2 | 28.4 | 1.2 |
| −2 2 2 | 2.9198 | 30.59 | 2 | 164.4 | 6.5 | 267.6 | 100.0 |
| 0 4 −1 | 2.7474 | 32.57 | 2 | 19.9 | 0.1 | 32.5 | 1.3 |
| 2 2 −2 | 2.7417 | 32.63 | 2 | 115.0 | 2.7 | 237.0 | 69.5 |
| 1 1 −5 | 2.7330 | 32.74 | 2 | 530.0 | 58.0 | 258.8 | 82.4 |
| 1 −3 3 | 2.7250 | 32.84 | 2 | 122.8 | 3.1 | 241.1 | 71.1 |
| 0 4 0 | 2.7237 | 32.86 | 2 | 525.1 | 56.5 | 252.9 | 78.1 |
| 2 0 2 | 2.7224 | 32.87 | 2 | 524.8 | 56.4 | 255.2 | 79.5 |
| 0 2 4 | 2.7125 | 33.00 | 2 | 120.5 | 2.9 | 239.2 | 69.3 |
| −2 2 3 | 2.6977 | 33.18 | 2 | 24.1 | 0.1 | 29.2 | 1.0 |
| 2 0 3 | 2.4050 | 37.36 | 2 | 19.5 | 0.1 | 44.8 | 1.9 |
| 2 −2 3 | 2.3611 | 38.08 | 2 | 70.0 | 0.7 | 49.7 | 2.3 |
| 1 1 −6 | 2.3178 | 38.82 | 2 | 19.6 | 0.1 | 43.7 | 1.7 |
| −1 1 6 | 2.2274 | 40.46 | 2 | 72.6 | 0.7 | 54.2 | 2.5 |
| 2 2 −5 | 2.2214 | 40.58 | 2 | 104.9 | 1.4 | 56.5 | 2.7 |
| 0 4 3 | 2.1990 | 41.01 | 2 | 95.0 | 1.1 | 45.2 | 1.7 |
| 3 1 −3 | 2.1314 | 42.37 | 2 | 307.2 | 11.0 | 118.2 | 10.8 |
| 2 0 −6 | 2.1249 | 42.51 | 2 | 390.7 | 17.7 | 194.0 | 28.8 |
| 3 −1 1 | 2.1204 | 42.60 | 2 | 396.2 | 18.2 | 198.4 | 30.0 |
| 2 −4 2 | 2.1174 | 42.67 | 2 | 296.7 | 10.1 | 111.7 | 9.5 |
| −1 5 1 | 2.1145 | 42.73 | 2 | 398.4 | 18.2 | 198.5 | 29.9 |
| −1 3 5 | 2.1111 | 42.80 | 2 | 302.6 | 10.5 | 118.1 | 10.6 |
| 3 1 0 | 2.1034 | 42.97 | 2 | 112.6 | 1.4 | 63.6 | 3.0 |
| 1 −5 2 | 2.0980 | 43.08 | 2 | 99.9 | 1.1 | 55.5 | 2.3 |
| 2 2 3 | 2.0681 | 43.74 | 2 | 52.7 | 0.3 | 40.1 | 1.2 |
| 1 3 −6 | 2.0492 | 44.16 | 2 | 73.5 | 0.6 | 56.9 | 2.3 |
| 1 5 −2 | 2.0225 | 44.78 | 2 | 90.0 | 0.8 | 57.4 | 2.3 |
| 1 5 0 | 1.9881 | 45.59 | 2 | 101.9 | 1.0 | 73.5 | 3.7 |
| 3 −1 2 | 1.9880 | 45.60 | 2 | 21.9 | 0.0 | 47.0 | 1.5 |
| −3 3 3 | 1.9465 | 46.62 | 2 | 104.3 | 1.0 | 48.8 | 1.6 |
| 0 2 −7 | 1.9166 | 47.39 | 2 | 105.4 | 1.0 | 51.0 | 1.7 |
| 2 0 −7 | 1.8862 | 48.21 | 2 | 21.5 | 0.0 | 42.9 | 1.1 |
| 2 0 5 | 1.8853 | 48.23 | 2 | 108.9 | 1.0 | 53.9 | 1.8 |
| 3 1 2 | 1.8759 | 48.49 | 2 | 85.7 | 0.6 | 72.7 | 3.2 |
| 3 −3 2 | 1.8592 | 48.95 | 2 | 66.8 | 0.4 | 52.9 | 1.7 |
| 0 6 −1 | 1.8346 | 49.65 | 2 | 113.4 | 1.1 | 83.3 | 4.1 |
| 2 2 −7 | 1.8158 | 50.20 | 2 | 83.9 | 0.6 | 71.2 | 2.9 |
| 3 1 −6 | 1.7909 | 50.95 | 2 | 99.4 | 0.8 | 62.1 | 2.2 |
| 1 5 −5 | 1.7874 | 51.06 | 2 | 444.3 | 15.2 | 277.1 | 42.9 |
| 2 4 2 | 1.7777 | 51.35 | 2 | 444.2 | 15.0 | 278.7 | 43.0 |
| 1 −1 7 | 1.7747 | 51.45 | 2 | 439.9 | 14.6 | 282.2 | 44.0 |
| −1 5 4 | 1.7742 | 51.47 | 2 | 109.0 | 0.9 | 68.1 | 2.6 |
| 0 6 1 | 1.7668 | 51.69 | 2 | 92.5 | 0.6 | 70.7 | 2.7 |
| 1 1 −8 | 1.7590 | 51.94 | 2 | 107.5 | 0.9 | 58.0 | 1.8 |
| −2 2 7 | 1.7507 | 52.21 | 2 | 58.5 | 0.3 | 48.4 | 1.3 |
| 2 4 −6 | 1.7124 | 53.47 | 2 | 185.3 | 2.4 | 35.2 | 0.6 |
| 0 6 −4 | 1.7060 | 53.68 | 2 | 199.1 | 2.7 | 48.4 | 1.2 |
| 3 3 1 | 1.7041 | 53.75 | 2 | 190.6 | 2.5 | 40.6 | 0.8 |
| −1 1 8 | 1.6992 | 53.91 | 2 | 15.8 | 0.0 | 46.8 | 1.1 |
| 2 −2 6 | 1.6983 | 53.95 | 2 | 190.0 | 2.4 | 47.6 | 1.2 |
| 3 −1 4 | 1.6981 | 53.95 | 2 | 93.9 | 0.6 | 46.3 | 1.1 |
| 0 0 8 | 1.6978 | 53.96 | 2 | 177.5 | 2.1 | 36.4 | 0.7 |
| 1 5 3 | 1.6973 | 53.98 | 2 | 192.0 | 2.5 | 42.6 | 0.9 |
| 4 0 −1 | 1.6909 | 54.20 | 2 | 80.2 | 0.4 | 45.0 | 1.0 |
| 2 −6 1 | 1.6839 | 54.45 | 2 | 95.0 | 0.6 | 62.5 | 2.0 |
| 1 5 −6 | 1.6725 | 54.85 | 2 | 20.3 | 0.0 | 47.3 | 1.1 |
| 4 0 −4 | 1.6533 | 55.54 | 2 | 408.8 | 10.6 | 269.4 | 35.4 |
| 1 3 −8 | 1.6497 | 55.67 | 2 | 17.1 | 0.0 | 47.2 | 1.1 |
| −3 1 7 | 1.6491 | 55.69 | 2 | 31.6 | 0.1 | 170.4 | 14.1 |
| 4 −2 0 | 1.6472 | 55.76 | 2 | 27.2 | 0.0 | 166.4 | 13.4 |
| 3 −5 1 | 1.6439 | 55.89 | 2 | 407.6 | 10.4 | 270.9 | 35.4 |
| −2 6 2 | 1.6414 | 55.98 | 2 | 21.7 | 0.0 | 163.7 | 12.9 |
| −2 4 6 | 1.6407 | 56.00 | 2 | 406.1 | 10.3 | 271.0 | 35.4 |
| 3 −3 4 | 1.6323 | 56.32 | 2 | 8.9 | 0.0 | 52.5 | 1.3 |
| 3 −5 2 | 1.5953 | 57.75 | 2 | 23.8 | 0.0 | 48.9 | 1.1 |
| 2 −6 3 | 1.5920 | 57.87 | 2 | 76.5 | 0.3 | 67.7 | 2.1 |
| 1 −1 8 | 1.5766 | 58.50 | 2 | 49.8 | 0.1 | 60.0 | 1.6 |
| 4 2 −3 | 1.5754 | 58.55 | 2 | 72.4 | 0.3 | 55.3 | 1.4 |
| 2 6 −2 | 1.5460 | 59.77 | 2 | 48.9 | 0.1 | 97.0 | 4.1 |
| 0 4 −8 | 1.5434 | 59.88 | 2 | 28.1 | 0.0 | 111.0 | 5.4 |
| 2 2 6 | 1.5351 | 60.24 | 2 | 35.4 | 0.1 | 102.3 | 4.5 |
| 3 3 −7 | 1.5290 | 60.50 | 2 | 80.5 | 0.3 | 225.3 | 21.7 |
| 1 −3 8 | 1.5233 | 60.75 | 2 | 77.7 | 0.3 | 85.8 | 3.1 |
| 4 2 0 | 1.5233 | 60.75 | 2 | 80.5 | 0.3 | 225.7 | 21.6 |
| 1 −7 3 | 1.5200 | 60.90 | 2 | 75.9 | 0.3 | 221.7 | 20.8 |
| −1 5 6 | 1.5169 | 61.04 | 2 | 74.5 | 0.3 | 71.2 | 2.1 |
| 3 −3 5 | 1.5169 | 61.04 | 2 | 88.4 | 0.4 | 227.7 | 21.9 |
| −1 1 9 | 1.5162 | 61.07 | 2 | 92.2 | 0.4 | 230.4 | 22.4 |
| 0 6 4 | 1.5136 | 61.18 | 2 | 79.6 | 0.3 | 224.8 | 21.2 |
| 4 2 −5 | 1.5102 | 61.34 | 2 | 87.6 | 0.4 | 71.1 | 2.1 |
| 1 1 8 | 1.5057 | 61.54 | 2 | 72.5 | 0.3 | 81.8 | 2.8 |
| 3 5 −3 | 1.4975 | 61.91 | 2 | 342.0 | 5.8 | 218.1 | 19.7 |
| 1 3 −9 | 1.4935 | 62.10 | 2 | 61.4 | 0.2 | 200.7 | 16.6 |
| 1 7 −1 | 1.4916 | 62.19 | 2 | 52.2 | 0.1 | 201.2 | 16.6 |
| 1 −5 7 | 1.4908 | 62.22 | 2 | 329.0 | 5.3 | 214.0 | 18.8 |
| 3 1 5 | 1.4862 | 62.44 | 2 | 67.4 | 0.2 | 207.3 | 17.5 |
| 1 3 7 | 1.4830 | 62.59 | 2 | 335.2 | 5.4 | 222.9 | 20.2 |
| 2 6 −5 | 1.4668 | 63.36 | 2 | 124.2 | 0.7 | 103.7 | 4.3 |
| −4 4 4 | 1.4599 | 63.69 | 2 | 360.7 | 6.1 | 257.9 | 26.4 |
| 3 5 0 | 1.4509 | 64.14 | 2 | 124.6 | 0.7 | 99.2 | 3.9 |
| 2 4 5 | 1.4343 | 64.96 | 2 | 118.9 | 0.6 | 81.9 | 2.6 |
| 0 6 −7 | 1.4320 | 65.08 | 2 | 122.8 | 0.7 | 91.6 | 3.2 |
| 1 −5 8 | 1.3775 | 68.00 | 2 | 40.6 | 0.1 | 54.5 | 1.1 |
| 2 4 −9 | 1.3747 | 68.16 | 2 | 9.8 | 0.0 | 52.9 | 1.0 |
| 4 4 −4 | 1.3709 | 68.38 | 2 | 269.7 | 2.9 | 163.4 | 9.6 |
| 2 2 −10 | 1.3665 | 68.63 | 2 | 208.3 | 1.7 | 104.9 | 3.9 |
| 2 −6 6 | 1.3625 | 68.85 | 2 | 270.8 | 2.9 | 173.5 | 10.7 |
| 1 5 6 | 1.3623 | 68.86 | 2 | 89.1 | 0.3 | 53.6 | 1.0 |
| 0 8 0 | 1.3618 | 68.89 | 2 | 203.9 | 1.6 | 90.4 | 2.9 |
| 4 0 4 | 1.3612 | 68.93 | 2 | 199.6 | 1.6 | 94.6 | 3.2 |
| 0 8 −3 | 1.3589 | 69.06 | 2 | 26.0 | 0.0 | 58.5 | 1.2 |
| 0 4 8 | 1.3563 | 69.22 | 2 | 263.0 | 2.7 | 167.4 | 9.9 |
| 1 7 −6 | 1.3554 | 69.26 | 2 | 82.5 | 0.3 | 83.8 | 2.5 |
| 3 5 2 | 1.3500 | 69.58 | 2 | 84.3 | 0.3 | 90.4 | 2.9 |
| 2 6 −7 | 1.3485 | 69.67 | 2 | 76.4 | 0.2 | 77.6 | 2.1 |

### Ordering F3-1

DFT's static cell, in P-1, has a = 6.166, b = 6.760 and c = 13.952 Å, with α = 90.9°, β = 102.7° and γ = 116.7°. The thermal strain comes from the learned potential's phonons in twelve strained cells. To first order it is the elastic compliance times Σ E·γ/V, where E is a mode's energy with its zero-point part, γ its Grüneisen tensor and V the volume. At 300 K that gives 0.51%, 0.97% and 0.81% along a, b and c. The cell then has a = 6.197, b = 6.826 and c = 14.064 Å, with α = 91.1°, β = 102.9° and γ = 116.6°, which is 2.3% larger in volume. The fractional coordinates are left as DFT's.

#### Thermal motion

An atom of mass m has U = Σ E·e·e*/(m·ω²), averaged over the mesh's wave vectors and summed over the branches, where E is a mode's energy with its zero-point part and e the atom's part of its eigenvector. These come from the learned potential's harmonic phonons, on a mesh of 12×12×6. A finite mesh misses a little of the longest waves' motion. At 300 K the distinct sites have the following, in Å², with B = 8π²U for the mean.

| Element and Wyckoff letter | x | y | z | Least U | Middle | Greatest | Mean U | B |
| --- | --- | --- | --- | --- | --- | --- | --- | --- |
| Cl i | 0.3327 | 0.1113 | 0.3440 | 0.0128 | 0.0153 | 0.0254 | 0.0178 | 1.41 |
| Cl i | 0.2147 | 0.3933 | 0.1560 | 0.0138 | 0.0176 | 0.0274 | 0.0196 | 1.55 |
| Cl i | 0.3336 | 0.0133 | 0.7819 | 0.0136 | 0.0170 | 0.0292 | 0.0199 | 1.57 |
| Cl i | 0.9281 | 0.2404 | 0.4758 | 0.0137 | 0.0155 | 0.0251 | 0.0181 | 1.43 |
| Cl i | 0.2011 | 0.4751 | 0.7137 | 0.0132 | 0.0147 | 0.0256 | 0.0178 | 1.41 |
| Cl i | 0.5356 | 0.3457 | 0.5819 | 0.0135 | 0.0150 | 0.0257 | 0.0181 | 1.43 |
| Cl i | 0.4369 | 0.7246 | 0.9619 | 0.0131 | 0.0153 | 0.0186 | 0.0157 | 1.24 |
| Cl i | 0.9306 | 0.1447 | 0.9011 | 0.0136 | 0.0155 | 0.0186 | 0.0159 | 1.26 |
| V i | 0.5603 | 0.8086 | 0.8059 | 0.0103 | 0.0121 | 0.0175 | 0.0133 | 1.05 |
| Mn i | 0.8216 | 0.0686 | 0.0704 | 0.0119 | 0.0154 | 0.0293 | 0.0189 | 1.49 |
| Fe i | 0.6949 | 0.4484 | 0.4387 | 0.0127 | 0.0134 | 0.0211 | 0.0157 | 1.24 |

| T (K) | Mean U of Cl | Mean U of V | Mean U of Mn | Mean U of Fe |
| --- | --- | --- | --- | --- |
| 0 | 0.0034 | 0.0022 | 0.0029 | 0.0025 |
| 100 | 0.0068 | 0.0050 | 0.0069 | 0.0058 |
| 200 | 0.0122 | 0.0091 | 0.0128 | 0.0107 |
| 300 | 0.0179 | 0.0133 | 0.0189 | 0.0157 |
| 400 | 0.0236 | 0.0176 | 0.0250 | 0.0208 |
| 600 | 0.0352 | 0.0263 | 0.0374 | 0.0311 |
| 900 | 0.0526 | 0.0393 | 0.0560 | 0.0465 |

#### The strongest X-ray line, worked through

For 0 1 −1, d = 5.8273 Å, so 2θ = 15.19° and sin θ/λ = 0.0858 per Å. Each element's sum is over its atoms in the calculated cell of 22, and holds their phases and thermal factors.

| Element | f (electrons) | Sum, real part | Imaginary part |
| --- | --- | --- | --- |
| Cl | 15.65 | 1.333 | 0.000 |
| V | 21.00 | 1.979 | 0.000 |
| Mn | 23.13 | 1.966 | 0.000 |
| Fe | 24.20 | 1.972 | 0.000 |

Adding f times each sum gives |F| = 155.6 electrons. The line's strength is |F|² times the number of equivalent reflections, 2, times the Lorentz and polarisation factor (1 + cos²2θ)/(sin²θ·cos θ) = 111.5. Neutrons have the same form without the factor 1 + cos²2θ.

#### Lines

From 2θ = 3.1° to 70°, 167 distinct reflections reach 1% of the strongest for X-rays or for neutrons. These are the 150 strongest. Reflections that overlap are listed apart.

| h k l | d (Å) | 2θ (°) | Equivalents | X-ray F (electrons) | X-ray strength (strongest = 100) | Neutron F (fm) | Neutron strength (strongest = 100) |
| --- | --- | --- | --- | --- | --- | --- | --- |
| 0 0 1 | 13.5797 | 6.50 | 2 | 9.1 | 1.9 | 26.4 | 81.9 |
| 0 0 2 | 6.7899 | 13.03 | 2 | 35.5 | 7.1 | 11.3 | 3.8 |
| 0 1 0 | 6.0440 | 14.64 | 2 | 9.2 | 0.4 | 25.8 | 15.6 |
| 0 1 −1 | 5.8273 | 15.19 | 2 | 155.6 | 100.0 | 23.3 | 11.8 |
| 1 0 0 | 5.3498 | 16.56 | 2 | 51.6 | 9.2 | 19.4 | 6.9 |
| −1 1 1 | 5.3287 | 16.62 | 2 | 50.3 | 8.7 | 17.3 | 5.4 |
| 0 1 1 | 5.2598 | 16.84 | 2 | 33.7 | 3.8 | 9.9 | 1.8 |
| 1 0 −2 | 4.8599 | 18.24 | 2 | 52.3 | 7.8 | 18.7 | 5.3 |
| 0 1 −2 | 4.8582 | 18.25 | 2 | 8.7 | 0.2 | 24.9 | 9.4 |
| 1 −1 1 | 4.8330 | 18.34 | 2 | 43.2 | 5.2 | 14.3 | 3.1 |
| 1 0 1 | 4.5879 | 19.33 | 2 | 40.5 | 4.1 | 8.6 | 1.0 |
| −1 1 2 | 4.5792 | 19.37 | 2 | 42.2 | 4.5 | 9.3 | 1.2 |
| 0 0 3 | 4.5266 | 19.60 | 2 | 53.6 | 7.0 | 15.8 | 3.3 |
| 0 1 2 | 4.2348 | 20.96 | 2 | 53.2 | 6.0 | 15.6 | 2.8 |
| 1 0 −3 | 4.0062 | 22.17 | 2 | 39.7 | 3.0 | 7.5 | 0.6 |
| 1 −1 2 | 3.9879 | 22.27 | 2 | 41.7 | 3.3 | 9.1 | 0.9 |
| 1 0 2 | 3.7550 | 23.68 | 2 | 12.7 | 0.3 | 28.4 | 7.4 |
| −1 1 3 | 3.7528 | 23.69 | 2 | 13.4 | 0.3 | 28.5 | 7.4 |
| −1 2 1 | 3.2975 | 27.02 | 2 | 37.1 | 1.7 | 9.5 | 0.6 |
| 1 0 −4 | 3.2770 | 27.19 | 2 | 24.3 | 0.7 | 20.2 | 2.9 |
| 1 −1 3 | 3.2653 | 27.29 | 2 | 11.0 | 0.1 | 29.0 | 5.9 |
| −2 1 1 | 3.0983 | 28.79 | 2 | 16.2 | 0.3 | 62.7 | 24.7 |
| −1 1 4 | 3.0836 | 28.93 | 2 | 16.7 | 0.3 | 61.2 | 23.4 |
| 1 0 3 | 3.0834 | 28.93 | 2 | 14.2 | 0.2 | 62.9 | 24.7 |
| 1 1 1 | 3.0578 | 29.18 | 2 | 26.9 | 0.8 | 16.6 | 1.7 |
| −1 2 2 | 3.0459 | 29.30 | 2 | 11.0 | 0.1 | 28.8 | 5.1 |
| 0 2 −1 | 3.0398 | 29.36 | 2 | 12.6 | 0.2 | 21.2 | 2.7 |
| −2 1 2 | 3.0221 | 29.53 | 2 | 10.7 | 0.1 | 22.5 | 3.0 |
| 2 −1 0 | 3.0194 | 29.56 | 2 | 13.8 | 0.2 | 21.1 | 2.7 |
| 0 2 −2 | 2.9136 | 30.66 | 2 | 82.1 | 6.4 | 133.8 | 100.0 |
| 2 0 −1 | 2.7640 | 32.36 | 2 | 12.0 | 0.1 | 22.1 | 2.5 |
| −2 2 1 | 2.7503 | 32.53 | 2 | 8.0 | 0.1 | 24.2 | 2.9 |
| 2 0 −2 | 2.7434 | 32.61 | 2 | 57.9 | 2.8 | 118.9 | 70.3 |
| 1 1 2 | 2.7347 | 32.72 | 2 | 263.9 | 57.8 | 128.2 | 81.3 |
| 2 −2 0 | 2.7280 | 32.80 | 2 | 263.1 | 57.2 | 126.7 | 79.1 |
| −1 2 3 | 2.7272 | 32.81 | 2 | 60.4 | 3.0 | 120.1 | 70.9 |
| 1 0 −5 | 2.7239 | 32.85 | 2 | 264.3 | 57.5 | 128.9 | 81.6 |
| 1 −1 4 | 2.7162 | 32.95 | 2 | 60.2 | 3.0 | 119.7 | 70.0 |
| 0 2 −3 | 2.6899 | 33.28 | 2 | 8.5 | 0.1 | 22.2 | 2.4 |
| 2 0 −3 | 2.6199 | 34.20 | 2 | 8.7 | 0.1 | 22.6 | 2.3 |
| 2 −2 1 | 2.6048 | 34.40 | 2 | 10.4 | 0.1 | 22.2 | 2.2 |
| −1 1 5 | 2.5805 | 34.74 | 2 | 5.0 | 0.0 | 18.3 | 1.5 |
| 1 0 4 | 2.5795 | 34.75 | 2 | 3.8 | 0.0 | 19.6 | 1.7 |
| 1 1 3 | 2.4160 | 37.19 | 2 | 9.9 | 0.1 | 30.7 | 3.7 |
| 1 1 −5 | 2.3964 | 37.50 | 2 | 17.8 | 0.2 | 21.9 | 1.8 |
| 1 −2 4 | 2.3867 | 37.66 | 2 | 19.9 | 0.2 | 19.5 | 1.5 |
| 1 0 −6 | 2.3107 | 38.95 | 2 | 8.0 | 0.0 | 27.9 | 2.8 |
| 0 1 −6 | 2.2222 | 40.56 | 2 | 39.8 | 0.8 | 23.5 | 1.8 |
| 2 0 −5 | 2.2147 | 40.71 | 2 | 46.2 | 1.1 | 21.7 | 1.6 |
| 2 1 −2 | 2.1771 | 41.44 | 2 | 6.7 | 0.0 | 24.5 | 1.9 |
| 2 −3 0 | 2.1627 | 41.73 | 2 | 2.3 | 0.0 | 27.4 | 2.4 |
| 2 1 −3 | 2.1298 | 42.41 | 2 | 152.6 | 10.9 | 58.2 | 10.4 |
| 1 2 1 | 2.1265 | 42.48 | 2 | 198.6 | 18.4 | 99.2 | 30.3 |
| −1 3 2 | 2.1194 | 42.63 | 2 | 149.6 | 10.4 | 56.7 | 9.8 |
| 1 1 −6 | 2.1163 | 42.69 | 2 | 196.6 | 17.9 | 98.3 | 29.5 |
| 2 −3 1 | 2.1154 | 42.71 | 2 | 198.4 | 18.2 | 98.6 | 29.6 |
| 2 1 0 | 2.1102 | 42.82 | 2 | 60.3 | 1.7 | 30.0 | 2.7 |
| 1 −2 5 | 2.1091 | 42.84 | 2 | 151.0 | 10.5 | 58.8 | 10.5 |
| −2 3 2 | 2.0989 | 43.06 | 2 | 51.5 | 1.2 | 25.7 | 2.0 |
| −2 1 6 | 2.0444 | 44.27 | 2 | 39.0 | 0.6 | 24.0 | 1.6 |
| −3 2 2 | 2.0251 | 44.71 | 2 | 43.9 | 0.8 | 22.7 | 1.5 |
| 2 −3 2 | 2.0245 | 44.73 | 2 | 4.2 | 0.0 | 24.9 | 1.7 |
| 1 2 2 | 1.9950 | 45.43 | 2 | 8.9 | 0.0 | 30.1 | 2.5 |
| 3 −2 0 | 1.9935 | 45.46 | 2 | 51.9 | 1.1 | 34.1 | 3.2 |
| −1 3 3 | 1.9895 | 45.56 | 2 | 2.6 | 0.0 | 24.0 | 1.6 |
| 0 3 −3 | 1.9424 | 46.73 | 2 | 51.5 | 1.0 | 24.9 | 1.6 |
| 0 0 7 | 1.9400 | 46.79 | 2 | 19.9 | 0.1 | 22.5 | 1.3 |
| −1 1 7 | 1.9149 | 47.44 | 2 | 51.4 | 1.0 | 23.0 | 1.3 |
| 1 1 5 | 1.8929 | 48.02 | 2 | 54.7 | 1.1 | 23.9 | 1.4 |
| 2 1 2 | 1.8846 | 48.25 | 2 | 36.8 | 0.5 | 26.7 | 1.8 |
| 1 1 −7 | 1.8788 | 48.41 | 2 | 8.7 | 0.0 | 27.6 | 1.9 |
| −3 3 1 | 1.8369 | 49.59 | 2 | 54.7 | 1.0 | 35.6 | 3.0 |
| 3 −2 2 | 1.8173 | 50.16 | 2 | 9.9 | 0.0 | 25.6 | 1.5 |
| 2 0 −7 | 1.8094 | 50.39 | 2 | 45.9 | 0.7 | 32.3 | 2.4 |
| −3 2 5 | 1.7860 | 51.10 | 2 | 222.6 | 15.2 | 138.7 | 43.1 |
| 3 −1 2 | 1.7859 | 51.10 | 2 | 223.8 | 15.4 | 140.1 | 44.1 |
| 2 1 −6 | 1.7847 | 51.14 | 2 | 45.5 | 0.6 | 26.8 | 1.6 |
| 1 2 −6 | 1.7845 | 51.15 | 2 | 7.8 | 0.0 | 26.6 | 1.6 |
| 0 1 7 | 1.7774 | 51.36 | 2 | 222.6 | 15.1 | 142.7 | 45.3 |
| −3 3 3 | 1.7762 | 51.40 | 2 | 10.1 | 0.0 | 26.5 | 1.6 |
| 2 −3 4 | 1.7746 | 51.45 | 2 | 49.9 | 0.8 | 27.9 | 1.7 |
| 3 −3 1 | 1.7701 | 51.59 | 2 | 47.0 | 0.7 | 32.0 | 2.3 |
| 1 0 −8 | 1.7546 | 52.08 | 2 | 50.6 | 0.8 | 25.6 | 1.4 |
| 3 0 1 | 1.7117 | 53.49 | 2 | 96.5 | 2.6 | 20.9 | 0.9 |
| −3 1 6 | 1.7091 | 53.58 | 2 | 95.2 | 2.5 | 19.7 | 0.8 |
| −3 3 4 | 1.7062 | 53.68 | 2 | 98.2 | 2.7 | 22.5 | 1.0 |
| 3 −2 3 | 1.7034 | 53.77 | 2 | 96.5 | 2.6 | 21.4 | 0.9 |
| 0 2 6 | 1.7028 | 53.79 | 2 | 95.2 | 2.5 | 22.9 | 1.1 |
| 2 0 5 | 1.6981 | 53.95 | 2 | 10.9 | 0.0 | 28.7 | 1.7 |
| −2 2 7 | 1.6978 | 53.96 | 2 | 13.9 | 0.1 | 27.1 | 1.5 |
| 0 0 8 | 1.6975 | 53.97 | 2 | 91.9 | 2.3 | 20.2 | 0.8 |
| 0 1 −8 | 1.6960 | 54.02 | 2 | 3.3 | 0.0 | 35.7 | 2.6 |
| 2 2 −3 | 1.6903 | 54.22 | 2 | 2.1 | 0.0 | 26.3 | 1.4 |
| −2 4 1 | 1.6843 | 54.43 | 2 | 51.7 | 0.7 | 31.6 | 2.0 |
| 1 3 −1 | 1.6767 | 54.70 | 2 | 4.9 | 0.0 | 27.1 | 1.5 |
| −3 2 6 | 1.6704 | 54.92 | 2 | 8.4 | 0.0 | 29.0 | 1.7 |
| 3 −1 3 | 1.6696 | 54.95 | 2 | 7.9 | 0.0 | 29.5 | 1.7 |
| 2 2 −4 | 1.6508 | 55.63 | 2 | 204.2 | 10.6 | 134.6 | 35.4 |
| 1 3 0 | 1.6496 | 55.67 | 2 | 13.6 | 0.0 | 83.7 | 13.7 |
| −2 1 8 | 1.6458 | 55.82 | 2 | 4.6 | 0.0 | 35.7 | 2.5 |
| −1 4 1 | 1.6446 | 55.86 | 2 | 203.4 | 10.4 | 134.9 | 35.3 |
| 1 2 −7 | 1.6424 | 55.94 | 2 | 14.2 | 0.1 | 83.8 | 13.6 |
| 2 −4 2 | 1.6407 | 56.00 | 2 | 11.2 | 0.0 | 82.2 | 13.1 |
| 1 −3 6 | 1.6374 | 56.12 | 2 | 203.0 | 10.2 | 135.7 | 35.5 |
| 0 3 4 | 1.6367 | 56.15 | 2 | 1.6 | 0.0 | 36.9 | 2.6 |
| 3 0 −6 | 1.6200 | 56.78 | 2 | 8.4 | 0.0 | 26.8 | 1.4 |
| 2 1 4 | 1.6182 | 56.85 | 2 | 2.6 | 0.0 | 36.1 | 2.5 |
| 3 −3 3 | 1.6110 | 57.13 | 2 | 4.7 | 0.0 | 28.9 | 1.6 |
| −1 4 2 | 1.5967 | 57.69 | 2 | 10.5 | 0.0 | 31.1 | 1.8 |
| −2 4 3 | 1.5930 | 57.84 | 2 | 35.2 | 0.3 | 26.6 | 1.3 |
| 0 1 8 | 1.5787 | 58.41 | 2 | 22.0 | 0.1 | 34.3 | 2.1 |
| 3 1 −1 | 1.5643 | 59.00 | 2 | 3.3 | 0.0 | 29.2 | 1.5 |
| −3 4 2 | 1.5553 | 59.38 | 2 | 5.9 | 0.0 | 28.1 | 1.4 |
| −4 2 2 | 1.5492 | 59.63 | 2 | 23.9 | 0.1 | 49.4 | 4.3 |
| −2 2 8 | 1.5418 | 59.95 | 2 | 16.6 | 0.1 | 52.8 | 4.9 |
| 2 0 6 | 1.5417 | 59.95 | 2 | 17.8 | 0.1 | 51.2 | 4.6 |
| 3 1 0 | 1.5285 | 60.52 | 2 | 40.2 | 0.3 | 113.2 | 22.0 |
| 3 0 −7 | 1.5248 | 60.69 | 2 | 39.0 | 0.3 | 111.8 | 21.4 |
| −1 2 8 | 1.5242 | 60.71 | 2 | 39.7 | 0.3 | 37.2 | 2.4 |
| 0 3 5 | 1.5212 | 60.85 | 2 | 43.9 | 0.4 | 114.4 | 22.3 |
| −3 4 3 | 1.5206 | 60.87 | 2 | 37.7 | 0.3 | 111.0 | 21.0 |
| 2 −3 6 | 1.5171 | 61.03 | 2 | 40.8 | 0.3 | 33.2 | 1.9 |
| 3 −3 4 | 1.5168 | 61.04 | 2 | 39.6 | 0.3 | 112.3 | 21.4 |
| 0 1 −9 | 1.5136 | 61.18 | 2 | 44.5 | 0.4 | 114.4 | 22.1 |
| 1 0 8 | 1.5090 | 61.39 | 2 | 37.4 | 0.3 | 35.3 | 2.1 |
| 3 1 −5 | 1.5082 | 61.43 | 2 | 49.9 | 0.5 | 35.3 | 2.1 |
| −4 1 3 | 1.4997 | 61.81 | 2 | 170.8 | 5.8 | 108.4 | 19.6 |
| −4 3 1 | 1.4946 | 62.04 | 2 | 25.3 | 0.1 | 100.0 | 16.5 |
| 2 1 5 | 1.4935 | 62.10 | 2 | 32.9 | 0.2 | 103.8 | 17.8 |
| −2 3 7 | 1.4911 | 62.21 | 2 | 167.3 | 5.5 | 109.1 | 19.6 |
| −2 1 9 | 1.4900 | 62.26 | 2 | 30.0 | 0.2 | 100.7 | 16.7 |
| 2 −1 7 | 1.4874 | 62.38 | 2 | 169.9 | 5.7 | 112.9 | 20.9 |
| −4 2 5 | 1.4666 | 63.37 | 2 | 60.8 | 0.7 | 49.7 | 4.0 |
| 0 4 −4 | 1.4568 | 63.84 | 2 | 179.1 | 6.0 | 128.0 | 26.0 |
| 4 −1 0 | 1.4563 | 63.87 | 2 | 64.3 | 0.8 | 46.8 | 3.5 |
| 3 −1 5 | 1.4408 | 64.64 | 2 | 58.8 | 0.6 | 37.2 | 2.2 |
| −3 3 7 | 1.4311 | 65.13 | 2 | 62.6 | 0.7 | 46.3 | 3.3 |
| 4 −3 2 | 1.3874 | 67.45 | 2 | 8.3 | 0.0 | 30.3 | 1.4 |
| −2 3 8 | 1.3777 | 67.99 | 2 | 17.8 | 0.1 | 31.5 | 1.4 |
| 4 0 −4 | 1.3717 | 68.33 | 2 | 136.1 | 3.0 | 82.7 | 9.9 |
| −3 1 9 | 1.3709 | 68.37 | 2 | 10.4 | 0.0 | 31.8 | 1.5 |
| 2 2 4 | 1.3673 | 68.58 | 2 | 101.9 | 1.7 | 48.5 | 3.4 |
| 4 −4 0 | 1.3640 | 68.77 | 2 | 102.8 | 1.7 | 46.0 | 3.0 |
| −2 4 6 | 1.3636 | 68.79 | 2 | 135.2 | 2.9 | 85.7 | 10.5 |
| 2 0 −10 | 1.3619 | 68.89 | 2 | 103.3 | 1.7 | 50.9 | 3.7 |
| −4 4 3 | 1.3599 | 69.00 | 2 | 14.9 | 0.0 | 33.1 | 1.6 |
| 2 −2 8 | 1.3581 | 69.11 | 2 | 133.8 | 2.8 | 85.6 | 10.4 |
| 4 −1 2 | 1.3562 | 69.22 | 2 | 40.5 | 0.3 | 39.4 | 2.2 |
| −4 3 6 | 1.3549 | 69.30 | 2 | 41.8 | 0.3 | 36.6 | 1.9 |
| −4 2 7 | 1.3468 | 69.77 | 2 | 40.1 | 0.2 | 34.5 | 1.7 |

### Limits

As a test, six supercells were drawn from the harmonic phonons' own distribution of displacements, with zero-point motion. This is the rms force that the harmonic constants miss in them, as a share of the whole, at the first of 100, 300 and 600 K where it passes 40%. The test's supercell is smaller than the phonons', and has harmonic constants of its own. A large share need not shift an element's mean frequency much.

| T (K) | All atoms of ordering F3-11 | Cl | V | Mn | Fe |
| --- | --- | --- | --- | --- | --- |
| 600 | 40% | 39% | 37% | 48% | 40% |

| T (K) | All atoms of ordering F3-1 | Cl | V | Mn | Fe |
| --- | --- | --- | --- | --- | --- |
| 600 | 39% | 36% | 37% | 49% | 47% |

Texture, absorption, anomalous scattering and diffuse scattering are left out. Each ordering is periodic, so lines that come only from its order would be weaker, broader or absent in a disordered sample. The neutron pattern is the nuclei's alone, with no magnetic lines. In ordering F3-11 40% of the rms force at 600 K isn't harmonic, so its values at that temperature and above are rough. For Mn in ordering F3-1 49% of the rms force isn't harmonic at 600 K, so that element's motion is rough from there. No separate long-range electric term is added to the phonons, so the splitting of longitudinal from transverse optical modes is missing at Γ and rough near it. Fluorescence from Fe and Mn would raise the background at this wavelength (copper Kα₁).

## Local structure and the atoms' vibrations of polymorph F3

The phonons here are calculated in the learned interatomic potential that was used for the structure search.

Total scattering and X-ray absorption fine structure see distances between atoms, blurred by vibration. Neighbours tend to move together, so the blur is less than their separate motions would give. For two atoms joined by the unit vector d, the mean square relative displacement is σ² = d·U₁·d + d·U₂·d − 2⟨(d·u₁)(d·u₂)⟩, where U is an atom's own mean square displacement and the last term is summed over all the phonons with their phases.

Polymorph F3 is an ensemble of orderings. This covers ordering F3-11 (P1, 44 atoms) and ordering F3-1 (P-1, 22 atoms), which stand for 64% and 36% of its weight at 300 K, each for itself and for any uncalculated orderings that are assigned to it.

### Ordering F3-11

The phonons are the learned potential's, from a supercell of 1848 atoms and a mesh of 10×6×6 wave vectors. Distances are those of its static structure, with no thermal expansion.

#### Near contacts

Each row is a set of contacts that symmetry makes equal, in the first shell of its two elements. Two elements are listed if their shortest distance is within 1.25 times the larger of their nearest-neighbour distances. A shell ends at the widest gap in their distances that begins within 1.35 times the shortest. σ² is in Å². The last column is the share of the two atoms' separate motion at 300 K that their moving together removes.

| Pair | Length (Å) | In the primitive cell | σ² at 20 K | σ² at 100 K | σ² at 200 K | σ² at 300 K | σ² at 450 K | σ² at 600 K | Correlation |
| --- | --- | --- | --- | --- | --- | --- | --- | --- | --- |
| V–Cl | 2.315 | 1 | 0.0027 | 0.0029 | 0.0037 | 0.0048 | 0.0067 | 0.0087 | 82% |
| V–Cl | 2.327 | 1 | 0.0026 | 0.0028 | 0.0035 | 0.0045 | 0.0062 | 0.0081 | 84% |
| V–Cl | 2.328 | 1 | 0.0029 | 0.0032 | 0.0042 | 0.0056 | 0.0079 | 0.0102 | 80% |
| V–Cl | 2.328 | 1 | 0.0026 | 0.0027 | 0.0034 | 0.0044 | 0.0060 | 0.0078 | 85% |
| V–Cl | 2.328 | 1 | 0.0028 | 0.0030 | 0.0038 | 0.0050 | 0.0070 | 0.0091 | 83% |
| V–Cl | 2.334 | 1 | 0.0029 | 0.0031 | 0.0041 | 0.0055 | 0.0077 | 0.0100 | 81% |
| V–Cl | 2.336 | 1 | 0.0030 | 0.0033 | 0.0045 | 0.0060 | 0.0085 | 0.0111 | 78% |
| V–Cl | 2.337 | 1 | 0.0028 | 0.0030 | 0.0039 | 0.0052 | 0.0072 | 0.0094 | 81% |
| V–Cl | 2.349 | 1 | 0.0027 | 0.0028 | 0.0036 | 0.0046 | 0.0065 | 0.0084 | 83% |
| V–Cl | 2.351 | 1 | 0.0027 | 0.0028 | 0.0035 | 0.0045 | 0.0063 | 0.0081 | 84% |
| V–Cl | 2.374 | 1 | 0.0029 | 0.0031 | 0.0041 | 0.0054 | 0.0075 | 0.0098 | 81% |
| V–Cl | 2.382 | 1 | 0.0029 | 0.0031 | 0.0041 | 0.0054 | 0.0075 | 0.0098 | 80% |
| V–Cl | 2.384 | 1 | 0.0028 | 0.0030 | 0.0038 | 0.0050 | 0.0070 | 0.0091 | 82% |
| V–Cl | 2.386 | 1 | 0.0030 | 0.0033 | 0.0045 | 0.0061 | 0.0086 | 0.0112 | 79% |
| V–Cl | 2.397 | 1 | 0.0031 | 0.0034 | 0.0045 | 0.0060 | 0.0085 | 0.0111 | 79% |
| V–Cl | 2.398 | 1 | 0.0029 | 0.0031 | 0.0040 | 0.0053 | 0.0074 | 0.0097 | 81% |
| V–Cl | 2.398 | 1 | 0.0030 | 0.0033 | 0.0044 | 0.0059 | 0.0083 | 0.0109 | 79% |
| V–Cl | 2.412 | 1 | 0.0031 | 0.0035 | 0.0048 | 0.0064 | 0.0091 | 0.0119 | 78% |
| V–Cl | 2.417 | 1 | 0.0031 | 0.0034 | 0.0046 | 0.0061 | 0.0086 | 0.0113 | 79% |
| V–Cl | 2.421 | 1 | 0.0031 | 0.0034 | 0.0046 | 0.0061 | 0.0086 | 0.0113 | 79% |
| V–Cl | 2.433 | 1 | 0.0031 | 0.0034 | 0.0045 | 0.0060 | 0.0085 | 0.0111 | 78% |
| V–Cl | 2.437 | 1 | 0.0031 | 0.0034 | 0.0046 | 0.0062 | 0.0088 | 0.0115 | 77% |
| V–Cl | 2.440 | 1 | 0.0030 | 0.0032 | 0.0043 | 0.0057 | 0.0080 | 0.0104 | 80% |
| V–Cl | 2.445 | 1 | 0.0030 | 0.0032 | 0.0043 | 0.0057 | 0.0080 | 0.0105 | 79% |
| Mn–Cl | 2.436 | 1 | 0.0032 | 0.0036 | 0.0049 | 0.0066 | 0.0094 | 0.0123 | 82% |
| Mn–Cl | 2.440 | 1 | 0.0033 | 0.0036 | 0.0050 | 0.0068 | 0.0096 | 0.0126 | 81% |
| Mn–Cl | 2.441 | 1 | 0.0032 | 0.0036 | 0.0049 | 0.0067 | 0.0095 | 0.0124 | 81% |
| Mn–Cl | 2.441 | 1 | 0.0033 | 0.0036 | 0.0050 | 0.0068 | 0.0097 | 0.0127 | 81% |
| Mn–Cl | 2.444 | 1 | 0.0033 | 0.0037 | 0.0051 | 0.0069 | 0.0098 | 0.0129 | 82% |
| Mn–Cl | 2.446 | 1 | 0.0033 | 0.0037 | 0.0051 | 0.0069 | 0.0099 | 0.0129 | 81% |
| Mn–Cl | 2.463 | 1 | 0.0034 | 0.0038 | 0.0053 | 0.0072 | 0.0103 | 0.0135 | 81% |
| Mn–Cl | 2.464 | 1 | 0.0034 | 0.0038 | 0.0054 | 0.0074 | 0.0105 | 0.0138 | 80% |
| Mn–Cl | 2.510 | 1 | 0.0037 | 0.0043 | 0.0063 | 0.0087 | 0.0126 | 0.0165 | 74% |
| Mn–Cl | 2.511 | 1 | 0.0036 | 0.0042 | 0.0061 | 0.0084 | 0.0122 | 0.0160 | 75% |
| Mn–Cl | 2.511 | 1 | 0.0037 | 0.0043 | 0.0063 | 0.0087 | 0.0126 | 0.0166 | 74% |
| Mn–Cl | 2.514 | 1 | 0.0037 | 0.0043 | 0.0064 | 0.0088 | 0.0127 | 0.0167 | 74% |
| Mn–Cl | 2.516 | 1 | 0.0037 | 0.0044 | 0.0065 | 0.0090 | 0.0129 | 0.0170 | 73% |
| Mn–Cl | 2.519 | 1 | 0.0037 | 0.0043 | 0.0064 | 0.0088 | 0.0127 | 0.0167 | 74% |
| Mn–Cl | 2.527 | 1 | 0.0037 | 0.0044 | 0.0065 | 0.0091 | 0.0131 | 0.0173 | 72% |
| Mn–Cl | 2.528 | 1 | 0.0037 | 0.0044 | 0.0065 | 0.0091 | 0.0131 | 0.0172 | 72% |
| Mn–Cl | 2.579 | 1 | 0.0044 | 0.0056 | 0.0088 | 0.0124 | 0.0182 | 0.0240 | 65% |
| Mn–Cl | 2.581 | 1 | 0.0044 | 0.0057 | 0.0089 | 0.0126 | 0.0184 | 0.0243 | 65% |
| Mn–Cl | 2.585 | 1 | 0.0045 | 0.0058 | 0.0091 | 0.0129 | 0.0189 | 0.0249 | 65% |
| Mn–Cl | 2.590 | 1 | 0.0045 | 0.0059 | 0.0093 | 0.0132 | 0.0192 | 0.0254 | 64% |
| Mn–Cl | 2.603 | 1 | 0.0045 | 0.0058 | 0.0091 | 0.0130 | 0.0189 | 0.0250 | 64% |
| Mn–Cl | 2.608 | 1 | 0.0046 | 0.0059 | 0.0094 | 0.0133 | 0.0195 | 0.0257 | 63% |
| Mn–Cl | 2.610 | 1 | 0.0046 | 0.0059 | 0.0094 | 0.0134 | 0.0195 | 0.0258 | 63% |
| Mn–Cl | 2.610 | 1 | 0.0046 | 0.0060 | 0.0095 | 0.0135 | 0.0197 | 0.0260 | 64% |
| Fe–Cl | 2.333 | 1 | 0.0029 | 0.0031 | 0.0040 | 0.0053 | 0.0075 | 0.0098 | 82% |
| Fe–Cl | 2.335 | 1 | 0.0029 | 0.0031 | 0.0040 | 0.0053 | 0.0075 | 0.0098 | 82% |
| Fe–Cl | 2.337 | 1 | 0.0029 | 0.0031 | 0.0041 | 0.0054 | 0.0076 | 0.0100 | 82% |
| Fe–Cl | 2.342 | 1 | 0.0030 | 0.0033 | 0.0044 | 0.0059 | 0.0083 | 0.0108 | 81% |
| Fe–Cl | 2.342 | 1 | 0.0030 | 0.0033 | 0.0044 | 0.0059 | 0.0084 | 0.0109 | 81% |
| Fe–Cl | 2.344 | 1 | 0.0029 | 0.0031 | 0.0042 | 0.0055 | 0.0078 | 0.0102 | 81% |
| Fe–Cl | 2.345 | 1 | 0.0029 | 0.0032 | 0.0043 | 0.0057 | 0.0080 | 0.0105 | 81% |
| Fe–Cl | 2.350 | 1 | 0.0030 | 0.0033 | 0.0044 | 0.0058 | 0.0083 | 0.0108 | 81% |
| Fe–Cl | 2.351 | 1 | 0.0030 | 0.0032 | 0.0043 | 0.0058 | 0.0082 | 0.0107 | 80% |
| Fe–Cl | 2.360 | 1 | 0.0031 | 0.0035 | 0.0048 | 0.0064 | 0.0092 | 0.0120 | 79% |
| Fe–Cl | 2.363 | 1 | 0.0031 | 0.0034 | 0.0046 | 0.0061 | 0.0087 | 0.0114 | 79% |
| Fe–Cl | 2.365 | 1 | 0.0032 | 0.0036 | 0.0050 | 0.0068 | 0.0097 | 0.0127 | 77% |
| Fe–Cl | 2.368 | 1 | 0.0032 | 0.0035 | 0.0049 | 0.0067 | 0.0095 | 0.0124 | 78% |
| Fe–Cl | 2.381 | 1 | 0.0033 | 0.0038 | 0.0053 | 0.0072 | 0.0103 | 0.0135 | 79% |
| Fe–Cl | 2.385 | 1 | 0.0033 | 0.0038 | 0.0053 | 0.0073 | 0.0104 | 0.0136 | 78% |
| Fe–Cl | 2.393 | 1 | 0.0034 | 0.0038 | 0.0055 | 0.0075 | 0.0107 | 0.0140 | 76% |
| Fe–Cl | 2.403 | 1 | 0.0034 | 0.0039 | 0.0056 | 0.0077 | 0.0110 | 0.0144 | 74% |
| Fe–Cl | 2.418 | 1 | 0.0037 | 0.0045 | 0.0066 | 0.0092 | 0.0133 | 0.0175 | 72% |
| Fe–Cl | 2.419 | 1 | 0.0035 | 0.0041 | 0.0059 | 0.0082 | 0.0117 | 0.0154 | 75% |
| Fe–Cl | 2.426 | 1 | 0.0036 | 0.0042 | 0.0062 | 0.0085 | 0.0123 | 0.0161 | 73% |
| Fe–Cl | 2.470 | 1 | 0.0038 | 0.0046 | 0.0068 | 0.0095 | 0.0137 | 0.0181 | 69% |
| Fe–Cl | 2.471 | 1 | 0.0038 | 0.0046 | 0.0069 | 0.0096 | 0.0139 | 0.0183 | 68% |
| Fe–Cl | 2.475 | 1 | 0.0039 | 0.0047 | 0.0071 | 0.0099 | 0.0143 | 0.0188 | 68% |
| Fe–Cl | 2.486 | 1 | 0.0040 | 0.0049 | 0.0074 | 0.0104 | 0.0150 | 0.0198 | 67% |

Where a shell is narrow, a measurement sees its thermal σ² and the static variance of its lengths added together. By kind, and split at any gap of over 0.2 Å, these are:

| Pair | Contacts in the primitive cell | Mean length (Å) | Static variance (Å²) | Thermal σ² at 20 K (Å²) | At 300 K | Range of lengths (Å) | Range of σ² at 300 K |
| --- | --- | --- | --- | --- | --- | --- | --- |
| V–Cl | 24 | 2.377 | 0.0017 | 0.0029 | 0.0055 | 2.315 to 2.445 | 0.0044 to 0.0064 |
| Mn–Cl | 24 | 2.520 | 0.0038 | 0.0038 | 0.0096 | 2.436 to 2.610 | 0.0066 to 0.0135 |
| Fe–Cl | 24 | 2.386 | 0.0023 | 0.0033 | 0.0072 | 2.333 to 2.486 | 0.0053 to 0.0104 |

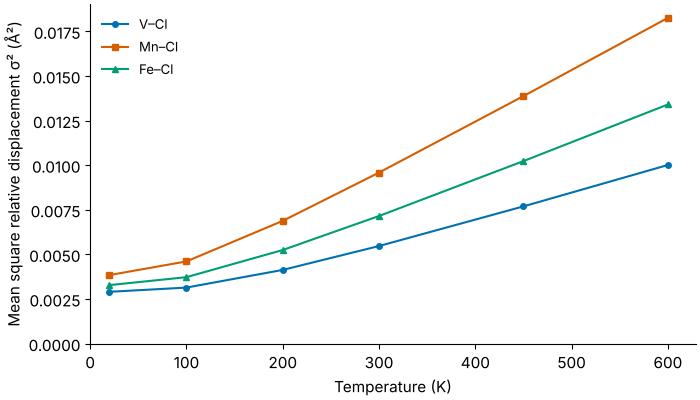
The mean σ² of each kind of near contact in ordering F3-11. A stiff bond has a small value that rises slowly.

#### Pair distribution

Every pair within 13.5 Å adds a Gaussian of variance σ² at its distance. With ρᵢⱼ(r) the pairs of two elements per Å and per atom, each counted from both of its atoms, ρ the atoms per Å³ and w an element's weight, G(r) = Σ wᵢ·wⱼ·ρᵢⱼ(r)/(⟨w⟩²·r) − 4πr·ρ. Here ρ = 1/22.770. For X-rays w is taken as the atomic number, and for neutrons it is the natural element's scattering length in pymatgen's table. That length is negative for Mn and V, whose pairs with the other elements give negative peaks. At 300 K, in 1/Å²:

| r (Å) | X-rays | neutrons |
| --- | --- | --- |
| 1.20 | −0.66 | −0.66 |
| 1.30 | −0.72 | −0.72 |
| 1.40 | −0.77 | −0.77 |
| 1.50 | −0.83 | −0.83 |
| 1.60 | −0.88 | −0.88 |
| 1.70 | −0.94 | −0.94 |
| 1.80 | −0.99 | −0.99 |
| 1.90 | −1.05 | −1.05 |
| 2.00 | −1.10 | −1.10 |
| 2.10 | −1.14 | −1.14 |
| 2.20 | −0.60 | −0.79 |
| 2.30 | 2.44 | 0.90 |
| 2.40 | 4.25 | 0.85 |
| 2.50 | 2.13 | −1.14 |
| 2.60 | 0.05 | −1.79 |
| 2.70 | −0.99 | −1.71 |
| 2.80 | −1.43 | −1.61 |
| 2.90 | −1.58 | −1.60 |
| 3.00 | −1.60 | −1.55 |
| 3.10 | −1.32 | −0.90 |
| 3.20 | −0.39 | 1.08 |
| 3.30 | 0.94 | 3.64 |
| 3.40 | 2.14 | 5.06 |
| 3.50 | 2.71 | 4.89 |
| 3.60 | 2.24 | 4.10 |
| 3.70 | 1.25 | 3.03 |
| 3.80 | 0.10 | 1.45 |
| 3.90 | −0.99 | −0.19 |
| 4.00 | −1.55 | −1.31 |
| 4.10 | −1.39 | −1.82 |
| 4.20 | −0.78 | −1.97 |
| 4.30 | −0.33 | −1.99 |
| 4.40 | −0.46 | −1.98 |
| 4.50 | −0.88 | −1.91 |
| 4.60 | −0.96 | −1.50 |
| 4.70 | −0.48 | −0.72 |
| 4.80 | −0.05 | −0.28 |
| 4.90 | −0.04 | −0.17 |
| 5.00 | −0.38 | −0.03 |
| 5.10 | −0.93 | −0.21 |
| 5.20 | −1.35 | −0.83 |
| 5.30 | −1.27 | −1.48 |
| 5.40 | −0.79 | −1.86 |
| 5.50 | −0.30 | −1.79 |
| 5.60 | 0.20 | −1.33 |
| 5.70 | 0.72 | −0.60 |
| 5.80 | 1.10 | 0.42 |
| 5.90 | 1.54 | 1.81 |
| 6.00 | 2.00 | 3.19 |
| 6.10 | 1.98 | 3.77 |
| 6.20 | 1.16 | 3.09 |
| 6.30 | −0.13 | 1.53 |
| 6.40 | −1.12 | 0.14 |
| 6.50 | −1.18 | −0.18 |
| 6.60 | −0.24 | 0.67 |
| 6.70 | 1.06 | 1.89 |
| 6.80 | 1.85 | 2.32 |
| 6.90 | 1.74 | 1.55 |
| 7.00 | 1.08 | 0.22 |
| 7.10 | 0.43 | −0.90 |
| 7.20 | 0.04 | −1.53 |
| 7.30 | −0.18 | −1.85 |
| 7.40 | −0.43 | −2.10 |
| 7.50 | −0.77 | −2.27 |
| 7.60 | −1.20 | −2.19 |
| 7.70 | −1.66 | −1.83 |
| 7.80 | −1.95 | −1.31 |
| 7.90 | −1.91 | −0.87 |
| 8.00 | −1.50 | −0.61 |

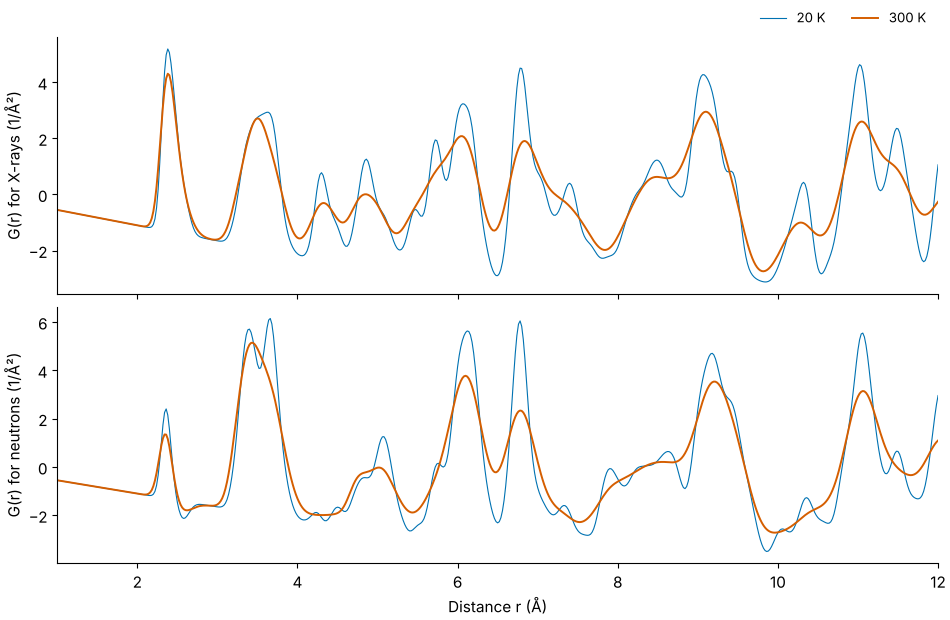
The reduced pair distribution function of ordering F3-11 at 20 and 300 K, weighted for X-rays and for neutrons. The peaks' widths come from harmonic vibration alone, with no instrument's blur.

#### Kinetic energies and isotopes

An atom's kinetic energy K is half of its share of every mode's energy, and its mean force constant is its mass times its mean square angular frequency. K exceeds the classical 3kT/2 by an amount that, when hot, goes as the force constant over the mass, so among one element's sites the stiffest draws the heavy isotopes most. Modes too soft to count elsewhere are given their classical energy here. For a nominal isotope one unit heavier than the element's mean mass m, whether or not it has one, ln β = (K/kT − 3/2)/(m + 1), to first order in the mass. For the first site below at 300 K that is (41.891/25.852 − 1.5)/(35.45 + 1) = 3.30×10⁻³. Between two phases at equilibrium the difference of their 1000 ln β is the vibrational part of the fractionation, per thousand. In the heaviest elements the nucleus's size matters more.

| Element | Atoms | Nearest neighbour (Å) | K at 20 K (meV) | K at 300 K | K at 600 K | Force constant (N/m) | 1000 ln β at 300 K | At 600 K |
| --- | --- | --- | --- | --- | --- | --- | --- | --- |
| Cl | 1 | 2.342 | 17.622 | 41.891 | 79.142 | 90 | 3.30 | 0.84 |
| Cl | 1 | 2.344 | 17.069 | 41.746 | 79.067 | 85 | 3.15 | 0.80 |
| Cl | 1 | 2.327 | 17.242 | 41.863 | 79.130 | 89 | 3.27 | 0.84 |
| Cl | 1 | 2.351 | 17.266 | 41.868 | 79.132 | 89 | 3.28 | 0.84 |
| Cl | 1 | 2.360 | 17.457 | 41.824 | 79.107 | 88 | 3.23 | 0.82 |
| Cl | 1 | 2.374 | 18.124 | 42.111 | 79.258 | 96 | 3.54 | 0.90 |
| Cl | 1 | 2.342 | 17.511 | 41.848 | 79.120 | 88 | 3.26 | 0.83 |
| Cl | 1 | 2.333 | 17.116 | 41.762 | 79.076 | 86 | 3.17 | 0.81 |
| Cl | 1 | 2.351 | 17.886 | 42.004 | 79.201 | 93 | 3.42 | 0.87 |
| Cl | 1 | 2.337 | 17.613 | 41.920 | 79.159 | 91 | 3.33 | 0.85 |
| Cl | 1 | 2.433 | 17.881 | 41.794 | 79.088 | 87 | 3.20 | 0.81 |
| Cl | 1 | 2.445 | 17.844 | 41.775 | 79.078 | 86 | 3.18 | 0.81 |
| Cl | 1 | 2.328 | 18.198 | 42.130 | 79.268 | 97 | 3.56 | 0.91 |
| Cl | 1 | 2.334 | 17.880 | 42.035 | 79.219 | 94 | 3.46 | 0.88 |
| Cl | 1 | 2.471 | 17.361 | 41.589 | 78.982 | 81 | 2.98 | 0.76 |
| Cl | 1 | 2.475 | 17.186 | 41.531 | 78.952 | 79 | 2.92 | 0.74 |
| Cl | 1 | 2.345 | 17.903 | 42.019 | 79.209 | 94 | 3.44 | 0.88 |
| Cl | 1 | 2.337 | 17.095 | 41.754 | 79.072 | 86 | 3.16 | 0.80 |
| Cl | 1 | 2.328 | 17.307 | 41.881 | 79.139 | 90 | 3.29 | 0.84 |
| Cl | 1 | 2.349 | 17.242 | 41.853 | 79.124 | 89 | 3.26 | 0.83 |
| Cl | 1 | 2.328 | 17.899 | 42.058 | 79.231 | 95 | 3.48 | 0.89 |
| Cl | 1 | 2.363 | 17.978 | 42.015 | 79.207 | 93 | 3.44 | 0.88 |
| Cl | 1 | 2.350 | 17.864 | 42.000 | 79.199 | 93 | 3.42 | 0.87 |
| Cl | 1 | 2.335 | 17.129 | 41.765 | 79.077 | 86 | 3.17 | 0.81 |
| Cl | 1 | 2.336 | 17.467 | 41.883 | 79.140 | 90 | 3.29 | 0.84 |
| Cl | 1 | 2.365 | 17.690 | 41.932 | 79.164 | 91 | 3.35 | 0.85 |
| Cl | 1 | 2.437 | 17.902 | 41.793 | 79.087 | 87 | 3.20 | 0.81 |
| Cl | 1 | 2.440 | 17.741 | 41.752 | 79.066 | 85 | 3.16 | 0.80 |
| Cl | 1 | 2.315 | 17.908 | 42.033 | 79.218 | 94 | 3.45 | 0.88 |
| Cl | 1 | 2.368 | 17.426 | 41.808 | 79.099 | 87 | 3.22 | 0.82 |
| Cl | 1 | 2.470 | 17.402 | 41.600 | 78.987 | 81 | 2.99 | 0.76 |
| Cl | 1 | 2.486 | 17.193 | 41.533 | 78.952 | 79 | 2.92 | 0.74 |
| V | 1 | 2.327 | 21.562 | 43.550 | 80.011 | 200 | 3.55 | 0.91 |
| V | 1 | 2.328 | 21.059 | 43.351 | 79.908 | 192 | 3.41 | 0.88 |
| V | 1 | 2.315 | 21.872 | 43.664 | 80.070 | 205 | 3.64 | 0.94 |
| V | 1 | 2.334 | 20.717 | 43.210 | 79.833 | 186 | 3.30 | 0.85 |
| Mn | 1 | 2.440 | 14.370 | 41.009 | 78.690 | 99 | 1.54 | 0.39 |
| Mn | 1 | 2.446 | 14.277 | 40.973 | 78.671 | 98 | 1.52 | 0.39 |
| Mn | 1 | 2.436 | 14.373 | 41.013 | 78.692 | 99 | 1.55 | 0.39 |
| Mn | 1 | 2.441 | 14.280 | 40.976 | 78.673 | 98 | 1.52 | 0.39 |
| Fe | 1 | 2.335 | 17.288 | 41.980 | 79.192 | 146 | 2.18 | 0.56 |
| Fe | 1 | 2.351 | 16.617 | 41.737 | 79.067 | 135 | 2.01 | 0.51 |
| Fe | 1 | 2.333 | 17.298 | 41.979 | 79.192 | 146 | 2.18 | 0.56 |
| Fe | 1 | 2.360 | 16.549 | 41.740 | 79.069 | 135 | 2.02 | 0.51 |

### Ordering F3-1

The phonons are the learned potential's, from a supercell of 1782 atoms and a mesh of 12×12×6 wave vectors. Distances are those of its static structure, with no thermal expansion.

#### Near contacts

Each row is a set of contacts that symmetry makes equal, in the first shell of its two elements. Two elements are listed if their shortest distance is within 1.25 times the larger of their nearest-neighbour distances. A shell ends at the widest gap in their distances that begins within 1.35 times the shortest. σ² is in Å². The last column is the share of the two atoms' separate motion at 300 K that their moving together removes.

| Pair | Length (Å) | In the primitive cell | σ² at 20 K | σ² at 100 K | σ² at 200 K | σ² at 300 K | σ² at 450 K | σ² at 600 K | Correlation |
| --- | --- | --- | --- | --- | --- | --- | --- | --- | --- |
| V–Cl | 2.304 | 2 | 0.0026 | 0.0027 | 0.0034 | 0.0043 | 0.0060 | 0.0077 | 84% |
| V–Cl | 2.329 | 2 | 0.0026 | 0.0027 | 0.0033 | 0.0043 | 0.0060 | 0.0077 | 85% |
| V–Cl | 2.352 | 2 | 0.0026 | 0.0028 | 0.0035 | 0.0045 | 0.0062 | 0.0080 | 84% |
| V–Cl | 2.382 | 2 | 0.0028 | 0.0029 | 0.0037 | 0.0048 | 0.0067 | 0.0087 | 82% |
| V–Cl | 2.448 | 2 | 0.0032 | 0.0035 | 0.0048 | 0.0065 | 0.0092 | 0.0120 | 76% |
| V–Cl | 2.452 | 2 | 0.0031 | 0.0033 | 0.0044 | 0.0058 | 0.0082 | 0.0107 | 78% |
| Mn–Cl | 2.435 | 2 | 0.0032 | 0.0035 | 0.0048 | 0.0064 | 0.0092 | 0.0120 | 82% |
| Mn–Cl | 2.456 | 2 | 0.0033 | 0.0037 | 0.0051 | 0.0070 | 0.0100 | 0.0131 | 81% |
| Mn–Cl | 2.515 | 2 | 0.0037 | 0.0043 | 0.0062 | 0.0086 | 0.0124 | 0.0162 | 74% |
| Mn–Cl | 2.521 | 2 | 0.0037 | 0.0044 | 0.0064 | 0.0089 | 0.0128 | 0.0168 | 72% |
| Mn–Cl | 2.590 | 2 | 0.0044 | 0.0055 | 0.0086 | 0.0122 | 0.0178 | 0.0235 | 66% |
| Mn–Cl | 2.605 | 2 | 0.0046 | 0.0059 | 0.0093 | 0.0132 | 0.0193 | 0.0254 | 64% |
| Fe–Cl | 2.355 | 2 | 0.0031 | 0.0034 | 0.0047 | 0.0063 | 0.0090 | 0.0118 | 79% |
| Fe–Cl | 2.365 | 2 | 0.0031 | 0.0033 | 0.0045 | 0.0060 | 0.0086 | 0.0112 | 79% |
| Fe–Cl | 2.377 | 2 | 0.0032 | 0.0036 | 0.0050 | 0.0068 | 0.0096 | 0.0126 | 77% |
| Fe–Cl | 2.379 | 2 | 0.0033 | 0.0037 | 0.0051 | 0.0070 | 0.0100 | 0.0131 | 77% |
| Fe–Cl | 2.398 | 2 | 0.0034 | 0.0039 | 0.0056 | 0.0076 | 0.0109 | 0.0144 | 76% |
| Fe–Cl | 2.444 | 2 | 0.0037 | 0.0043 | 0.0063 | 0.0088 | 0.0126 | 0.0166 | 72% |

Where a shell is narrow, a measurement sees its thermal σ² and the static variance of its lengths added together. By kind, and split at any gap of over 0.2 Å, these are:

| Pair | Contacts in the primitive cell | Mean length (Å) | Static variance (Å²) | Thermal σ² at 20 K (Å²) | At 300 K | Range of lengths (Å) | Range of σ² at 300 K |
| --- | --- | --- | --- | --- | --- | --- | --- |
| V–Cl | 12 | 2.378 | 0.0032 | 0.0028 | 0.0050 | 2.304 to 2.452 | 0.0043 to 0.0065 |
| Mn–Cl | 12 | 2.520 | 0.0039 | 0.0038 | 0.0094 | 2.435 to 2.605 | 0.0064 to 0.0132 |
| Fe–Cl | 12 | 2.386 | 0.0008 | 0.0033 | 0.0071 | 2.355 to 2.444 | 0.0060 to 0.0088 |

#### Pair distribution

Every pair within 13.5 Å adds a Gaussian of variance σ² at its distance. With ρᵢⱼ(r) the pairs of two elements per Å and per atom, each counted from both of its atoms, ρ the atoms per Å³ and w an element's weight, G(r) = Σ wᵢ·wⱼ·ρᵢⱼ(r)/(⟨w⟩²·r) − 4πr·ρ. Here ρ = 1/22.813. For X-rays w is taken as the atomic number, and for neutrons it is the natural element's scattering length in pymatgen's table. That length is negative for Mn and V, whose pairs with the other elements give negative peaks. At 300 K, in 1/Å²:

| r (Å) | X-rays | neutrons |
| --- | --- | --- |
| 1.20 | −0.66 | −0.66 |
| 1.30 | −0.72 | −0.72 |
| 1.40 | −0.77 | −0.77 |
| 1.50 | −0.83 | −0.83 |
| 1.60 | −0.88 | −0.88 |
| 1.70 | −0.94 | −0.94 |
| 1.80 | −0.99 | −0.99 |
| 1.90 | −1.05 | −1.05 |
| 2.00 | −1.10 | −1.10 |
| 2.10 | −1.14 | −1.14 |
| 2.20 | −0.63 | −0.87 |
| 2.30 | 2.40 | 0.74 |
| 2.40 | 4.28 | 1.17 |
| 2.50 | 2.21 | −1.08 |
| 2.60 | 0.03 | −1.90 |
| 2.70 | −1.00 | −1.74 |
| 2.80 | −1.43 | −1.60 |
| 2.90 | −1.58 | −1.60 |
| 3.00 | −1.60 | −1.55 |
| 3.10 | −1.32 | −0.90 |
| 3.20 | −0.40 | 1.07 |
| 3.30 | 0.89 | 3.58 |
| 3.40 | 2.11 | 5.10 |
| 3.50 | 2.73 | 5.18 |
| 3.60 | 2.24 | 4.37 |
| 3.70 | 1.23 | 3.16 |
| 3.80 | 0.10 | 1.55 |
| 3.90 | −0.98 | −0.11 |
| 4.00 | −1.53 | −1.24 |
| 4.10 | −1.40 | −1.74 |
| 4.20 | −0.79 | −1.82 |
| 4.30 | −0.33 | −1.80 |
| 4.40 | −0.44 | −1.89 |
| 4.50 | −0.86 | −2.02 |
| 4.60 | −0.96 | −1.69 |
| 4.70 | −0.47 | −0.78 |
| 4.80 | −0.01 | −0.26 |
| 4.90 | −0.02 | −0.20 |
| 5.00 | −0.39 | −0.09 |
| 5.10 | −0.96 | −0.27 |
| 5.20 | −1.40 | −0.88 |
| 5.30 | −1.29 | −1.41 |
| 5.40 | −0.76 | −1.52 |
| 5.50 | −0.27 | −1.44 |
| 5.60 | 0.19 | −1.34 |
| 5.70 | 0.68 | −0.92 |
| 5.80 | 1.02 | 0.07 |
| 5.90 | 1.45 | 1.54 |
| 6.00 | 1.99 | 3.05 |
| 6.10 | 2.06 | 3.82 |
| 6.20 | 1.27 | 3.26 |
| 6.30 | −0.04 | 1.69 |
| 6.40 | −1.07 | 0.24 |
| 6.50 | −1.15 | −0.12 |
| 6.60 | −0.23 | 0.71 |
| 6.70 | 1.04 | 1.92 |
| 6.80 | 1.80 | 2.36 |
| 6.90 | 1.68 | 1.57 |
| 7.00 | 1.01 | 0.16 |
| 7.10 | 0.37 | −1.01 |
| 7.20 | 0.02 | −1.62 |
| 7.30 | −0.15 | −1.87 |
| 7.40 | −0.37 | −2.09 |
| 7.50 | −0.72 | −2.26 |
| 7.60 | −1.18 | −2.17 |
| 7.70 | −1.64 | −1.79 |
| 7.80 | −1.95 | −1.28 |
| 7.90 | −1.93 | −0.87 |
| 8.00 | −1.54 | −0.63 |

#### Kinetic energies and isotopes

An atom's kinetic energy K is half of its share of every mode's energy, and its mean force constant is its mass times its mean square angular frequency. K exceeds the classical 3kT/2 by an amount that, when hot, goes as the force constant over the mass, so among one element's sites the stiffest draws the heavy isotopes most. Modes too soft to count elsewhere are given their classical energy here. For a nominal isotope one unit heavier than the element's mean mass m, whether or not it has one, ln β = (K/kT − 3/2)/(m + 1), to first order in the mass. For the first site below at 300 K that is (42.056/25.852 − 1.5)/(35.45 + 1) = 3.48×10⁻³. Between two phases at equilibrium the difference of their 1000 ln β is the vibrational part of the fractionation, per thousand. In the heaviest elements the nucleus's size matters more.

| Element | Atoms | Nearest neighbour (Å) | K at 20 K (meV) | K at 300 K | K at 600 K | Force constant (N/m) | 1000 ln β at 300 K | At 600 K |
| --- | --- | --- | --- | --- | --- | --- | --- | --- |
| Cl | 2 | 2.304 | 17.918 | 42.056 | 79.231 | 95 | 3.48 | 0.89 |
| Cl | 2 | 2.329 | 17.378 | 41.902 | 79.150 | 90 | 3.32 | 0.85 |
| Cl | 2 | 2.352 | 17.319 | 41.894 | 79.146 | 90 | 3.31 | 0.84 |
| Cl | 2 | 2.355 | 17.340 | 41.784 | 79.087 | 87 | 3.19 | 0.81 |
| Cl | 2 | 2.365 | 17.998 | 42.023 | 79.211 | 94 | 3.44 | 0.88 |
| Cl | 2 | 2.377 | 17.370 | 41.796 | 79.093 | 87 | 3.20 | 0.82 |
| Cl | 2 | 2.448 | 17.895 | 41.782 | 79.081 | 86 | 3.19 | 0.81 |
| Cl | 2 | 2.452 | 17.840 | 41.764 | 79.072 | 86 | 3.17 | 0.80 |
| V | 2 | 2.304 | 22.016 | 43.723 | 80.101 | 208 | 3.68 | 0.95 |
| Mn | 2 | 2.435 | 14.354 | 40.999 | 78.684 | 99 | 1.54 | 0.39 |
| Fe | 2 | 2.355 | 16.739 | 41.774 | 79.086 | 136 | 2.04 | 0.52 |

### Limits

As a test, six supercells were drawn from the harmonic phonons' own distribution of displacements, with zero-point motion. This is the rms force that the harmonic constants miss in them, as a share of the whole, at the first of 100, 300 and 600 K where it passes 40%. The test's supercell is smaller than the phonons', and has harmonic constants of its own. A large share need not shift an element's mean frequency much.

| T (K) | All atoms of ordering F3-11 | Cl | V | Mn | Fe |
| --- | --- | --- | --- | --- | --- |
| 600 | 40% | 39% | 37% | 48% | 40% |

| T (K) | All atoms of ordering F3-1 | Cl | V | Mn | Fe |
| --- | --- | --- | --- | --- | --- |
| 600 | 39% | 36% | 37% | 49% | 47% |

The motion is harmonic, so the peaks are symmetric. These values have no error bar of their own. The potential has no spins, so magnetic order, its heat capacity and its coupling to the lattice are left out. In ordering F3-11 40% of the rms force at 600 K isn't harmonic, so its values at that temperature and above are rough. For Mn in ordering F3-1 49% of the rms force isn't harmonic at 600 K, so that element's motion is rough from there. No separate long-range electric term is added to the phonons, so the splitting of longitudinal from transverse optical modes is missing at Γ and rough near it.

## Carrier masses and polarons

The bands are VASP's, in r²SCAN, with a Hubbard U where the polymorph has one.

### Carrier masses and polarons of MnVFeCl8 (F3)

The values are means over the orderings F3-1 (36%) and F3-11 (64%), by the shares that they stand for at 300 K. Each is treated as a perfect crystal, so the scattering by disorder among them is left out.

### Ordering F3-1

#### The bands

The cell, in Å, is the one relaxed in r²SCAN+rVV10, with 22 atoms. Tensors below are in its Cartesian frame, directions in square brackets are the nearest short multiples of its vectors, within 8°, and k-points are fractions of its reciprocal vectors.

```
    6.1656    -0.0160    -0.0003
   -3.0259     6.0451     0.0000
   -3.0781    -1.7867    13.4903
```

The density was found in r²SCAN+U without spin–orbit coupling, in VASP, with plane waves to 500 eV on a 5×5×2 mesh. rVV10, which serves the forces, is left out. U − J is 1.5 eV on V d, as fixed by matching half of HSE06's gap in this compound; 1.7 eV on Mn d, as fixed by matching HSE06's moment in this compound; 2.5 eV on Fe d, as fixed by matching HSE06's moment in this compound. The moments were started opposed, as in the lowest of the calculated orders that fit this cell, and the cell ended with 4.0 μB. That state is kept at every temperature. That parts the two spins' edges by 1035 meV for holes and over 1.2 eV for electrons. Once heat disorders the moments both spins would count alike, which can double a band's effective density of states and add up to (k/e) ln 2 to the size of its Seebeck coefficient.

VASP printed these iterations, with the energy, its change and the residuals:

```
       N       E                     dE             d eps       ncg     rms          rms(c)
DAV:   1     0.432137383600E+04    0.43214E+04   -0.79761E+04 15000   0.184E+03
DAV:   2     0.791566466541E+03   -0.35298E+04   -0.34063E+04 19832   0.105E+03
DAV:   3    -0.781258213551E+02   -0.86969E+03   -0.81052E+03 25500   0.655E+02
DAV:   4    -0.254195098236E+03   -0.17607E+03   -0.16895E+03 25528   0.357E+02
DAV:   5    -0.288996616521E+03   -0.34802E+02   -0.34123E+02 25792   0.179E+02
DAV:   6    -0.297467198787E+03   -0.84706E+01   -0.83180E+01 25792   0.900E+01    0.369E+01
DAV:   7    -0.218949909513E+03    0.78517E+02   -0.11133E+02 23776   0.145E+02    0.192E+01
DAV:   8    -0.216530729919E+03    0.24192E+01   -0.50340E+01 25784   0.127E+02    0.138E+01
DAV:   9    -0.218163866198E+03   -0.16331E+01   -0.17754E+01 25624   0.351E+01    0.128E+01
DAV:  10    -0.218871204065E+03   -0.70734E+00   -0.54599E+00 24528   0.229E+01    0.107E+01
DAV:  11    -0.219159085398E+03   -0.28788E+00   -0.46858E+00 23536   0.202E+01    0.415E+00
DAV:  12    -0.219435123077E+03   -0.27604E+00   -0.11060E+00 25440   0.151E+01    0.282E+00
DAV:  13    -0.219507991632E+03   -0.72869E-01   -0.31030E-01 23920   0.845E+00    0.151E+00
DAV:  14    -0.219541885813E+03   -0.33894E-01   -0.14275E-01 23008   0.856E+00    0.700E-01
DAV:  15    -0.219544289530E+03   -0.24037E-02   -0.38956E-02 25320   0.175E+00    0.560E-01
DAV:  16    -0.219545305854E+03   -0.10163E-02   -0.12917E-02 25248   0.157E+00    0.269E-01
DAV:  17    -0.219545942686E+03   -0.63683E-03   -0.44970E-03 24624   0.801E-01    0.131E-01
DAV:  18    -0.219545909642E+03    0.33045E-04   -0.11920E-03 16648   0.436E-01    0.706E-02
DAV:  19    -0.219545881067E+03    0.28575E-04   -0.40453E-04 12088   0.245E-01    0.514E-02
DAV:  20    -0.219545966063E+03   -0.84996E-04   -0.21931E-04 11480   0.204E-01    0.373E-02
DAV:  21    -0.219546001129E+03   -0.35066E-04   -0.18935E-04 12144   0.225E-01    0.312E-02
DAV:  22    -0.219546027991E+03   -0.26863E-04   -0.17612E-04 11960   0.158E-01    0.305E-02
DAV:  23    -0.219546037782E+03   -0.97907E-05   -0.73625E-05 10920   0.141E-01    0.293E-02
DAV:  24    -0.219546059445E+03   -0.21662E-04   -0.48380E-05 10336   0.168E-01    0.304E-02
DAV:  25    -0.219546121580E+03   -0.62135E-04   -0.18705E-04 11120   0.180E-01    0.375E-02
DAV:  26    -0.219546188073E+03   -0.66493E-04   -0.20603E-04 10808   0.176E-01    0.459E-02
DAV:  27    -0.219546257022E+03   -0.68950E-04   -0.40341E-04 14200   0.132E-01    0.423E-02
DAV:  28    -0.219546280045E+03   -0.23023E-04   -0.64618E-05 10072   0.111E-01    0.436E-02
DAV:  29    -0.219546284733E+03   -0.46879E-05   -0.54484E-05  9152   0.156E-01    0.317E-02
DAV:  30    -0.219546302609E+03   -0.17876E-04   -0.49205E-05  9192   0.836E-02    0.306E-02
DAV:  31    -0.219546288041E+03    0.14568E-04   -0.33406E-05  8600   0.116E-01    0.293E-02
DAV:  32    -0.219546260905E+03    0.27136E-04   -0.28356E-05  8328   0.794E-02    0.297E-02
DAV:  33    -0.219546334152E+03   -0.73247E-04   -0.32940E-04 10496   0.211E-01    0.304E-02
DAV:  34    -0.219546372733E+03   -0.38581E-04   -0.76773E-05  9552   0.791E-02    0.272E-02
DAV:  35    -0.219546406543E+03   -0.33810E-04   -0.84078E-05  9272   0.114E-01    0.226E-02
DAV:  36    -0.219546428624E+03   -0.22081E-04   -0.56767E-05  9136   0.915E-02    0.200E-02
DAV:  37    -0.219546459792E+03   -0.31168E-04   -0.27101E-04  9448   0.160E-01    0.216E-02
DAV:  38    -0.219546519267E+03   -0.59475E-04   -0.36370E-04 12544   0.104E-01    0.210E-02
DAV:  39    -0.219546540442E+03   -0.21175E-04   -0.85603E-05 10320   0.964E-02    0.183E-02
DAV:  40    -0.219546543605E+03   -0.31630E-05   -0.19910E-05  8472   0.675E-02
   1 F= -.21954654E+03 E0= -.21954654E+03  d E =-.301784E-36  mag=     4.0000
```

Transport needs the bands' slopes within a few kT of each edge, which a uniform mesh smooths over where a valley is narrow. So the levels were found on an 8×8×4 mesh. No band bends sharply enough near an edge to need a finer spacing there. The mesh has 132 distinct k-points. 15 valence and 12 conduction levels come within 1.2 eV of the edges, and BoltzTraP2 fitted each by a Fourier series that reaches 100 Å in real space.

These are the levels in eV that VASP returned at those k-points, beginning with the nearest to either edge. V1 is the highest valence level and C1 the lowest conduction level.

| k | V3 | V2 | V1 | C1 | C2 | C3 |
| --- | --- | --- | --- | --- | --- | --- |
| (0.5, 0.375, 0.25) | 1.7959 | 2.0293 | 2.0467 | 3.3625 | 3.3845 | 3.4967 |
| (0.5, 0, 0.5) | 1.8152 | 1.8590 | 1.8941 | 3.3632 | 3.4127 | 3.5048 |
| (0.5, 0.125, 0.5) | 1.8117 | 1.8819 | 1.9343 | 3.3639 | 3.4076 | 3.5020 |
| (0.5, 0.25, 0.5) | 1.8149 | 1.9565 | 1.9956 | 3.3641 | 3.3968 | 3.5025 |
| (0.5, 0.5, 0) | 1.7749 | 2.0592 | 2.0655 | 3.3641 | 3.3720 | 3.4924 |
| (0.5, 0.375, 0.5) | 1.7920 | 2.0264 | 2.0489 | 3.3645 | 3.3844 | 3.5041 |
| (0.5, 0.375, 0) | 1.7982 | 2.0339 | 2.0450 | 3.3650 | 3.3796 | 3.4915 |
| (0.25, −0.375, 0) | 1.8137 | 2.0379 | 2.0803 | 3.4041 | 3.4433 | 3.5145 |
| (0.5, 0.25, 0.25) | 1.8221 | 1.9634 | 1.9929 | 3.3656 | 3.3979 | 3.4941 |
| (0.5, 0.25, −0.25) | 1.8174 | 1.9617 | 1.9980 | 3.3672 | 3.3939 | 3.4980 |
| (0.5, 0.5, 0.25) | 1.7722 | 2.0558 | 2.0691 | 3.3672 | 3.3726 | 3.4970 |
| (0.5, 0.125, −0.25) | 1.8098 | 1.8891 | 1.9440 | 3.3673 | 3.4076 | 3.5030 |
| (0.5, 0.375, −0.25) | 1.7943 | 2.0300 | 2.0480 | 3.3675 | 3.3790 | 3.4949 |
| (0.5, 0, 0.25) | 1.8238 | 1.8602 | 1.9092 | 3.3678 | 3.4128 | 3.5061 |
| (0.375, 0.5, 0) | 1.7867 | 2.0497 | 2.0780 | 3.3762 | 3.4120 | 3.4821 |
| (0.375, 0.5, 0.25) | 1.7868 | 2.0441 | 2.0779 | 3.3728 | 3.4213 | 3.4853 |
| (0.5, 0.125, 0.25) | 1.8240 | 1.8933 | 1.9327 | 3.3684 | 3.4083 | 3.4982 |
| (0.25, −0.375, 0.25) | 1.8149 | 2.0347 | 2.0769 | 3.4042 | 3.4460 | 3.5114 |
| (0.5, 0.25, 0) | 1.8243 | 1.9686 | 1.9953 | 3.3692 | 3.3946 | 3.4923 |
| (0.5, 0.5, 0.5) | 1.7694 | 2.0537 | 2.0714 | 3.3693 | 3.3739 | 3.5088 |
| (0.25, −0.375, −0.25) | 1.8074 | 2.0377 | 2.0753 | 3.3991 | 3.4531 | 3.5111 |
| (0.375, 0.5, 0.5) | 1.7815 | 2.0434 | 2.0751 | 3.3742 | 3.4225 | 3.4863 |
| (0.375, 0.5, −0.25) | 1.7815 | 2.0490 | 2.0751 | 3.3775 | 3.4133 | 3.4825 |
| (0.5, 0.125, 0) | 1.8213 | 1.8976 | 1.9445 | 3.3719 | 3.4083 | 3.4992 |
| (0.375, 0.375, 0.5) | 1.8056 | 2.0018 | 2.0378 | 3.3725 | 3.4272 | 3.4858 |
| (0.5, 0, 0) | 1.8192 | 1.8678 | 1.9218 | 3.3726 | 3.4130 | 3.5071 |
| (0.375, 0.375, 0.25) | 1.8127 | 2.0068 | 2.0408 | 3.3729 | 3.4283 | 3.4837 |
| (0.375, 0.125, 0.5) | 1.8165 | 1.8851 | 1.9263 | 3.3732 | 3.4326 | 3.4970 |
| (0.375, 0.25, 0.5) | 1.8193 | 1.9404 | 1.9802 | 3.3734 | 3.4294 | 3.4893 |
| (0.25, −0.375, 0.5) | 1.8086 | 2.0346 | 2.0718 | 3.3991 | 3.4570 | 3.5065 |
| (0.375, 0, 0.5) | 1.8148 | 1.8725 | 1.9024 | 3.3744 | 3.4319 | 3.5044 |
| (0.375, −0.375, 0.25) | 1.7943 | 2.0407 | 2.0707 | 3.3793 | 3.4140 | 3.4895 |
| (0.375, 0.375, −0.25) | 1.8056 | 2.0086 | 2.0394 | 3.3753 | 3.4194 | 3.4838 |
| (0.375, 0.25, −0.25) | 1.8136 | 1.9489 | 1.9868 | 3.3755 | 3.4272 | 3.4889 |
| (0.375, 0.375, 0) | 1.8122 | 2.0137 | 2.0421 | 3.3759 | 3.4196 | 3.4822 |
| (0.375, 0.125, −0.25) | 1.8053 | 1.8927 | 1.9406 | 3.3760 | 3.4340 | 3.4986 |
| (0.375, 0.25, 0.25) | 1.8301 | 1.9492 | 1.9790 | 3.3760 | 3.4333 | 3.4845 |
| (0.375, −0.375, 0.5) | 1.7894 | 2.0432 | 2.0697 | 3.3810 | 3.4139 | 3.4922 |
| (0.25, 0.5, 0) | 1.8126 | 2.0292 | 2.0695 | 3.4044 | 3.4388 | 3.5093 |
| (0.375, −0.375, 0) | 1.7944 | 2.0443 | 2.0692 | 3.3829 | 3.4074 | 3.4839 |
| (0.375, 0.125, 0.25) | 1.8190 | 1.8942 | 1.9283 | 3.3777 | 3.4349 | 3.4946 |
| (0.375, −0.375, −0.25) | 1.7894 | 2.0472 | 2.0678 | 3.3849 | 3.4071 | 3.4854 |
| (0.375, 0.25, 0) | 1.8244 | 1.9573 | 1.9860 | 3.3782 | 3.4304 | 3.4848 |
| (0.375, 0, −0.25) | 1.8236 | 1.8758 | 1.9148 | 3.3783 | 3.4330 | 3.5055 |
| (0.375, 0, 0.25) | 1.8174 | 1.8713 | 1.9145 | 3.3794 | 3.4327 | 3.5044 |
| (0.25, 0.5, 0.25) | 1.8129 | 2.0252 | 2.0663 | 3.4049 | 3.4423 | 3.5008 |
| (0.375, −0.125, 0.5) | 1.8164 | 1.9158 | 1.9511 | 3.3796 | 3.4231 | 3.5025 |
| (0, 0.375, −0.25) | 1.8517 | 1.9627 | 1.9828 | 3.3799 | 3.4482 | 3.5379 |
| (0, 0.25, −0.25) | 1.8520 | 1.9446 | 1.9807 | 3.3802 | 3.4556 | 3.5379 |
| (0, 0.375, 0) | 1.8594 | 1.9713 | 1.9861 | 3.3804 | 3.4534 | 3.5462 |
| (0.375, 0.125, 0) | 1.8077 | 1.9008 | 1.9438 | 3.3804 | 3.4365 | 3.4959 |
| (0, 0.5, 0) | 1.8627 | 1.9780 | 1.9878 | 3.3805 | 3.4520 | 3.5405 |
| (0, 0.25, 0) | 1.8524 | 1.9520 | 1.9792 | 3.3815 | 3.4578 | 3.5385 |
| (0, 0.5, 0.25) | 1.8530 | 1.9720 | 1.9791 | 3.3819 | 3.4426 | 3.5350 |
| (0, 0.125, 0) | 1.8412 | 1.9281 | 1.9609 | 3.3833 | 3.4622 | 3.5239 |
| (0.375, 0, 0) | 1.8211 | 1.8776 | 1.9249 | 3.3833 | 3.4340 | 3.5051 |
| (0, 0.125, −0.25) | 1.8440 | 1.9235 | 1.9593 | 3.3834 | 3.4603 | 3.5294 |
| (0, 0.375, 0.5) | 1.8480 | 1.9560 | 1.9786 | 3.3836 | 3.4363 | 3.5379 |
| (0.375, −0.125, 0.25) | 1.8200 | 1.9172 | 1.9552 | 3.3837 | 3.4238 | 3.5010 |
| (0, 0.375, 0.25) | 1.8556 | 1.9638 | 1.9824 | 3.3838 | 3.4420 | 3.5437 |
| (0.375, −0.125, −0.25) | 1.8239 | 1.9232 | 1.9489 | 3.3838 | 3.4230 | 3.4988 |
| (0, 0.5, 0.5) | 1.8427 | 1.9662 | 1.9703 | 3.3840 | 3.4328 | 3.5319 |
| (0, 0, 0) | 1.8366 | 1.9146 | 1.9456 | 3.3842 | 3.4630 | 3.5197 |
| (0.25, 0.5, −0.25) | 1.8061 | 2.0274 | 2.0614 | 3.3993 | 3.4461 | 3.5058 |
| (0, 0.25, 0.5) | 1.8512 | 1.9404 | 1.9754 | 3.3845 | 3.4452 | 3.5448 |
| (0.375, −0.25, 0.5) | 1.8115 | 1.9960 | 2.0181 | 3.3851 | 3.4121 | 3.4983 |
| (0, 0.25, 0.25) | 1.8520 | 1.9481 | 1.9733 | 3.3856 | 3.4478 | 3.5445 |
| (0.125, −0.375, 0) | 1.8408 | 2.0028 | 2.0431 | 3.3856 | 3.4570 | 3.5370 |
| (0.125, −0.375, −0.25) | 1.8359 | 2.0040 | 2.0326 | 3.3861 | 3.4559 | 3.5323 |
| (0, 0, 0.25) | 1.8403 | 1.9114 | 1.9413 | 3.3867 | 3.4604 | 3.5261 |
| (0.375, −0.25, 0.25) | 1.8164 | 1.9944 | 2.0189 | 3.3867 | 3.4128 | 3.4948 |
| (0.125, −0.25, 0) | 1.8482 | 1.9864 | 2.0311 | 3.3869 | 3.4603 | 3.5482 |
| (0.125, 0.5, −0.25) | 1.8356 | 1.9950 | 2.0136 | 3.3872 | 3.4583 | 3.5167 |
| (0, 0.125, 0.25) | 1.8418 | 1.9263 | 1.9537 | 3.3873 | 3.4561 | 3.5302 |
| (0, 0.125, 0.5) | 1.8446 | 1.9211 | 1.9525 | 3.3875 | 3.4544 | 3.5373 |
| (0.25, 0.5, 0.5) | 1.8058 | 2.0234 | 2.0581 | 3.3996 | 3.4507 | 3.4972 |
| (0.125, −0.25, −0.25) | 1.8431 | 1.9880 | 2.0242 | 3.3882 | 3.4585 | 3.5464 |
| (0.375, −0.125, 0) | 1.8262 | 1.9228 | 1.9544 | 3.3883 | 3.4238 | 3.4972 |
| (0, 0, 0.5) | 1.8441 | 1.9084 | 1.9367 | 3.3892 | 3.4579 | 3.5360 |
| (0.125, 0.5, 0) | 1.8413 | 1.9968 | 2.0227 | 3.3892 | 3.4571 | 3.5224 |
| (0.375, −0.25, −0.25) | 1.8132 | 1.9998 | 2.0147 | 3.3893 | 3.4093 | 3.4904 |
| (0.125, −0.375, 0.25) | 1.8419 | 1.9971 | 2.0416 | 3.3897 | 3.4459 | 3.5303 |
| (0.125, −0.375, 0.5) | 1.8366 | 1.9973 | 2.0320 | 3.3902 | 3.4444 | 3.5272 |
| (0.125, 0.375, −0.25) | 1.8381 | 1.9694 | 1.9789 | 3.3903 | 3.4656 | 3.5080 |
| (0.125, 0.5, 0.5) | 1.8306 | 1.9844 | 2.0115 | 3.3907 | 3.4462 | 3.5118 |
| (0.125, −0.25, 0.25) | 1.8508 | 1.9830 | 2.0269 | 3.3910 | 3.4525 | 3.5399 |
| (0.125, −0.125, 0) | 1.8417 | 1.9495 | 1.9855 | 3.3915 | 3.4640 | 3.5413 |
| (0.125, −0.125, −0.25) | 1.8382 | 1.9518 | 1.9839 | 3.3915 | 3.4628 | 3.5453 |
| (0.375, −0.25, 0) | 1.8180 | 1.9975 | 2.0162 | 3.3915 | 3.4093 | 3.4880 |
| (0.125, 0.375, 0.5) | 1.8334 | 1.9604 | 1.9721 | 3.3924 | 3.4549 | 3.5031 |
| (0.125, −0.25, 0.5) | 1.8459 | 1.9846 | 2.0198 | 3.3925 | 3.4507 | 3.5392 |
| (0.125, 0.25, −0.25) | 1.8322 | 1.9329 | 1.9525 | 3.3928 | 3.4725 | 3.5067 |
| (0.125, 0.5, 0.25) | 1.8370 | 1.9869 | 2.0199 | 3.3932 | 3.4450 | 3.5158 |
| (0.125, 0, −0.25) | 1.8254 | 1.9100 | 1.9456 | 3.3936 | 3.4674 | 3.5305 |
| (0.125, 0.25, 0.5) | 1.8316 | 1.9270 | 1.9482 | 3.3937 | 3.4653 | 3.5013 |
| (0.125, 0.125, −0.25) | 1.8227 | 1.9020 | 1.9422 | 3.3938 | 3.4720 | 3.5150 |
| (0.25, 0, 0.5) | 1.8126 | 1.8966 | 1.9257 | 3.3938 | 3.4738 | 3.4988 |
| (0.25, 0.125, 0.5) | 1.8108 | 1.8928 | 1.9274 | 3.3941 | 3.4677 | 3.4936 |
| (0.25, 0, −0.25) | 1.8191 | 1.8984 | 1.9333 | 3.3949 | 3.4740 | 3.5033 |
| (0.125, 0.375, 0) | 1.8456 | 1.9777 | 1.9855 | 3.3952 | 3.4621 | 3.5129 |
| (0.125, 0.125, 0.5) | 1.8254 | 1.8991 | 1.9365 | 3.3956 | 3.4695 | 3.5072 |
| (0.125, −0.125, 0.5) | 1.8411 | 1.9503 | 1.9771 | 3.3958 | 3.4599 | 3.5349 |
| (0.125, −0.125, 0.25) | 1.8444 | 1.9474 | 1.9791 | 3.3959 | 3.4610 | 3.5319 |
| (0.25, 0.125, −0.25) | 1.8044 | 1.8996 | 1.9360 | 3.3959 | 3.4679 | 3.5001 |
| (0.25, −0.125, 0.5) | 1.8248 | 1.9549 | 1.9734 | 3.3963 | 3.4738 | 3.5009 |
| (0.125, 0, 0) | 1.8261 | 1.9095 | 1.9456 | 3.3964 | 3.4683 | 3.5231 |
| (0.25, −0.125, −0.25) | 1.8273 | 1.9558 | 1.9765 | 3.3967 | 3.4718 | 3.5050 |
| (0.25, 0.25, 0.5) | 1.8221 | 1.9371 | 1.9574 | 3.3969 | 3.4591 | 3.4876 |
| (0.125, 0, 0.5) | 1.8290 | 1.9091 | 1.9375 | 3.3971 | 3.4666 | 3.5205 |
| (0.125, 0.375, 0.25) | 1.8413 | 1.9682 | 1.9794 | 3.3980 | 3.4512 | 3.5072 |
| (0.25, 0.25, −0.25) | 1.8136 | 1.9464 | 1.9668 | 3.3985 | 3.4569 | 3.4968 |
| (0.25, −0.25, 0.5) | 1.8240 | 2.0094 | 2.0402 | 3.3985 | 3.4668 | 3.5048 |
| (0.25, −0.25, −0.25) | 1.8222 | 2.0115 | 2.0429 | 3.3986 | 3.4634 | 3.5089 |
| (0.125, 0.25, 0) | 1.8366 | 1.9415 | 1.9566 | 3.3992 | 3.4699 | 3.5071 |
| (0.25, 0.375, 0.5) | 1.8179 | 1.9843 | 2.0125 | 3.3993 | 3.4518 | 3.4885 |
| (0.125, 0.125, 0) | 1.8222 | 1.9080 | 1.9404 | 3.3996 | 3.4723 | 3.5095 |
| (0.25, 0.375, −0.25) | 1.8167 | 1.9926 | 2.0170 | 3.3997 | 3.4475 | 3.4991 |
| (0.25, 0, 0.25) | 1.8164 | 1.8970 | 1.9291 | 3.3998 | 3.4756 | 3.4965 |
| (0.125, 0, 0.25) | 1.8299 | 1.9090 | 1.9371 | 3.4003 | 3.4675 | 3.5144 |
| (0.125, 0.25, 0.25) | 1.8356 | 1.9356 | 1.9525 | 3.4007 | 3.4618 | 3.5029 |
| (0.25, 0, 0) | 1.8196 | 1.8991 | 1.9362 | 3.4007 | 3.4758 | 3.5012 |
| (0.25, 0.125, 0.25) | 1.8102 | 1.8995 | 1.9325 | 3.4008 | 3.4702 | 3.4904 |
| (0.25, −0.125, 0.25) | 1.8286 | 1.9515 | 1.9745 | 3.4015 | 3.4735 | 3.4985 |
| (0.125, 0.125, 0.25) | 1.8253 | 1.9054 | 1.9343 | 3.4017 | 3.4693 | 3.5031 |
| (0.25, −0.125, 0) | 1.8300 | 1.9524 | 1.9777 | 3.4019 | 3.4713 | 3.5030 |
| (0.25, −0.25, 0) | 1.8269 | 2.0089 | 2.0437 | 3.4036 | 3.4565 | 3.5095 |
| (0.25, 0.125, 0) | 1.8047 | 1.9062 | 1.9407 | 3.4025 | 3.4702 | 3.4976 |
| (0.25, 0.25, 0.25) | 1.8260 | 1.9462 | 1.9612 | 3.4034 | 3.4611 | 3.4841 |
| (0.25, −0.25, 0.25) | 1.8287 | 2.0067 | 2.0411 | 3.4034 | 3.4590 | 3.5061 |
| (0.25, 0.25, 0) | 1.8195 | 1.9551 | 1.9707 | 3.4049 | 3.4579 | 3.4948 |
| (0.25, 0.375, 0.25) | 1.8268 | 1.9878 | 2.0190 | 3.4051 | 3.4490 | 3.4882 |
| (0.25, 0.375, 0) | 1.8252 | 1.9960 | 2.0236 | 3.4053 | 3.4446 | 3.4996 |

BoltzTraP2 returned 2.0857 eV for the valence band's top and 3.3601 eV for the conduction band's bottom. Their difference is a gap of 1.274 eV, against 0.238 eV in the run that relaxed the cell, which had rVV10 and other settings, and no Hubbard term. The gap is left as it is, with no hybrid's correction.

A series can swing between its points, so 40 further k-points beside the edges were calculated and kept out of the fit:

| k | V1 calculated | V1 fitted | C1 calculated | C1 fitted |
| --- | --- | --- | --- | --- |
| (0.254, −0.387, −0.011) | 2.0816 | 2.0816 | 3.4040 | 3.4038 |
| (0.23, −0.362, 0.028) | 2.0768 | 2.0768 | 3.4028 | 3.4041 |
| (0.238, −0.339, −0.071) | 2.0735 | 2.0736 | 3.4014 | 3.4024 |
| (0.199, −0.28, 0.057) | 2.0549 | 2.0553 | 3.3989 | 3.4007 |
| (0.254, −0.387, 0.239) | 2.0787 | 2.0786 | 3.4042 | 3.4041 |
| (0.23, −0.362, 0.278) | 2.0722 | 2.0721 | 3.4039 | 3.4046 |
| (0.238, −0.339, 0.179) | 2.0720 | 2.0722 | 3.4050 | 3.4050 |
| (0.199, −0.28, 0.307) | 2.0494 | 2.0496 | 3.4012 | 3.4022 |
| (0.254, −0.387, −0.261) | 2.0761 | 2.0761 | 3.3991 | 3.3988 |
| (0.23, −0.362, −0.222) | 2.0720 | 2.0720 | 3.3980 | 3.3992 |
| (0.238, −0.339, −0.321) | 2.0681 | 2.0682 | 3.3979 | 3.3984 |
| (0.199, −0.28, −0.193) | 2.0530 | 2.0533 | 3.3951 | 3.3965 |
| (0.379, 0.488, −0.011) | 2.0759 | 2.0758 | 3.3751 | 3.3752 |
| (0.355, −0.487, 0.028) | 2.0810 | 2.0811 | 3.3816 | 3.3812 |
| (0.363, −0.464, −0.071) | 2.0810 | 2.0812 | 3.3817 | 3.3815 |
| (0.324, −0.405, 0.057) | 2.0832 | 2.0835 | 3.3933 | 3.3923 |
| (0.379, 0.488, 0.239) | 2.0760 | 2.0759 | 3.3717 | 3.3717 |
| (0.355, −0.487, 0.278) | 2.0796 | 2.0799 | 3.3781 | 3.3779 |
| (0.363, −0.464, 0.179) | 2.0822 | 2.0822 | 3.3776 | 3.3779 |
| (0.324, −0.405, 0.307) | 2.0813 | 2.0816 | 3.3890 | 3.3884 |
| (−0.496, −0.013, 0.489) | 1.8949 | 1.8947 | 3.3632 | 3.3632 |
| (0.48, 0.013, −0.472) | 1.8955 | 1.8952 | 3.3635 | 3.3635 |
| (0.488, 0.036, 0.429) | 1.8982 | 1.8986 | 3.3638 | 3.3638 |
| (0.449, 0.095, −0.443) | 1.9210 | 1.9193 | 3.3648 | 3.3645 |
| (−0.496, 0.113, 0.489) | 1.9284 | 1.9282 | 3.3640 | 3.3640 |
| (0.48, 0.138, −0.472) | 1.9400 | 1.9400 | 3.3636 | 3.3635 |
| (0.488, 0.161, 0.429) | 1.9485 | 1.9486 | 3.3642 | 3.3641 |
| (0.449, 0.22, −0.443) | 1.9765 | 1.9770 | 3.3641 | 3.3638 |
| (−0.496, 0.238, 0.489) | 1.9899 | 1.9898 | 3.3644 | 3.3644 |
| (0.48, 0.263, −0.472) | 1.9997 | 1.9999 | 3.3630 | 3.3630 |
| (0.488, 0.286, 0.429) | 2.0103 | 2.0103 | 3.3625 | 3.3626 |
| (0.449, 0.345, −0.443) | 2.0327 | 2.0328 | 3.3626 | 3.3629 |
| (−0.496, 0.363, 0.239) | 2.0425 | 2.0426 | 3.3631 | 3.3630 |
| (0.48, 0.388, 0.278) | 2.0503 | 2.0499 | 3.3606 | 3.3608 |
| (0.488, 0.411, 0.179) | 2.0562 | 2.0558 | 3.3614 | 3.3619 |
| (0.449, 0.47, 0.307) | 2.0700 | 2.0693 | 3.3617 | 3.3637 |
| (−0.496, 0.363, 0.489) | 2.0449 | 2.0449 | 3.3647 | 3.3645 |
| (0.48, 0.388, −0.472) | 2.0513 | 2.0513 | 3.3630 | 3.3637 |
| (0.488, 0.411, 0.429) | 2.0584 | 2.0584 | 3.3630 | 3.3638 |
| (0.449, 0.47, −0.443) | 2.0694 | 2.0694 | 3.3651 | 3.3677 |

Over all the bands, weighted by how near each level is to its edge, the root mean square miss is 1.3 meV. The series overshoots the calculated edges by 5 meV at most.

#### Valleys and band edges

A valley is a minimum of a band's distance from the gap. Minima with a barrier of under 15 meV between them count as one valley, which is placed at a point of symmetry if it holds one, and its depth is that of its lowest point. These lie within 0.3 eV of their edge. Copies are those that symmetry makes, less any that are joined in that way, and more copies or bands hold more carriers at the same energy. Each band here holds one electron to a cell, since the two spins are counted apart.

| Carriers | k | Depth (eV) | Copies | Bands |
| --- | --- | --- | --- | --- |
| holes | (0.5, 0.5, 0.5) | 0.000 | 1 | 1 |
| holes | (0.5, 0.5, 0) | 0.026 | 1 | 1 |
| holes | (0, 0.5, 0) | 0.223 | 1 | 1 |
| holes | (0.5, 0, 0.5) | 0.274 | 1 | 1 |
| electrons | (0.5, 0, 0.5) | 0.000 | 1 | 1 |
| electrons | (0.5, 0.5, 0) | 0.012 | 1 | 1 |
| electrons | (0, 0.5, 0) | 0.018 | 1 | 1 |
| electrons | (0.5, 0.5, 0) | 0.121 | 1 | 1 |
| electrons | (0.5, 0.5, 0.5) | 0.149 | 1 | 1 |
| electrons | (0, 0, 0) | 0.275 | 1 | 1 |

The highest valence band is 0.19 eV wide among the calculated points, and the lowest conduction band 0.04 eV.

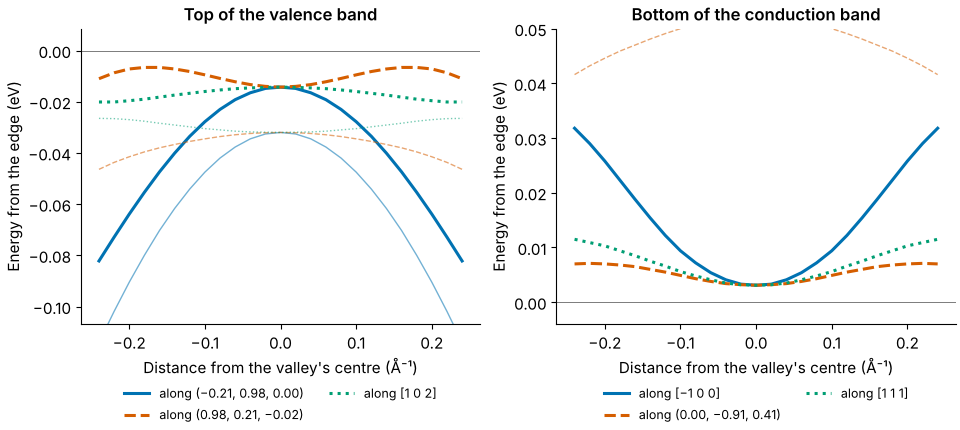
The interpolated bands of ordering F3-1 of MnVFeCl8 (F3) near each edge, in r²SCAN+U, along the three principal axes of that side's conductivity. Thick lines are the band at the edge, and thin ones any of the next three that come into view. The two panels have their own scales.

The band at the holes' edge, in eV from that edge, through k = (0.5, 0.5, 0.5):

| Distance (Å⁻¹) | Along (−0.21, 0.98, 0.00) | Along (0.98, 0.21, −0.02) | Along [1 0 2] |
| --- | --- | --- | --- |
| −0.24 | −0.0822 | −0.0110 | −0.0201 |
| −0.22 | −0.0729 | −0.0087 | −0.0201 |
| −0.20 | −0.0639 | −0.0072 | −0.0196 |
| −0.18 | −0.0554 | −0.0066 | −0.0190 |
| −0.16 | −0.0474 | −0.0066 | −0.0182 |
| −0.14 | −0.0401 | −0.0072 | −0.0174 |
| −0.12 | −0.0335 | −0.0082 | −0.0167 |
| −0.10 | −0.0278 | −0.0095 | −0.0160 |
| −0.08 | −0.0230 | −0.0109 | −0.0154 |
| −0.06 | −0.0192 | −0.0122 | −0.0149 |
| −0.04 | −0.0165 | −0.0133 | −0.0146 |
| −0.02 | −0.0148 | −0.0140 | −0.0144 |
| 0.00 | −0.0143 | −0.0143 | −0.0143 |
| 0.02 | −0.0148 | −0.0140 | −0.0144 |
| 0.04 | −0.0165 | −0.0133 | −0.0146 |
| 0.06 | −0.0192 | −0.0122 | −0.0149 |
| 0.08 | −0.0230 | −0.0109 | −0.0154 |
| 0.10 | −0.0278 | −0.0095 | −0.0160 |
| 0.12 | −0.0335 | −0.0082 | −0.0167 |
| 0.14 | −0.0401 | −0.0072 | −0.0174 |
| 0.16 | −0.0474 | −0.0066 | −0.0182 |
| 0.18 | −0.0554 | −0.0066 | −0.0190 |
| 0.20 | −0.0639 | −0.0072 | −0.0196 |
| 0.22 | −0.0729 | −0.0087 | −0.0201 |
| 0.24 | −0.0822 | −0.0110 | −0.0201 |

Its rise is its mean move away from the gap at ±0.04 Å⁻¹, and a parabola has m/mₑ = 3.81 eV Å² × k² over that rise. These masses are the fitted series' at this one point, and the next section's average over all the warm carriers. A rise that is smaller than the fit's miss of 1.3 meV gives only a rough one.

| Along | Rise (meV) | Mass (mₑ) |
| --- | --- | --- |
| (−0.21, 0.98, 0.00) | 2.20 | 2.8 |
| (0.98, 0.21, −0.02) | −1.00 | bends towards the gap |
| [1 0 2] | 0.30 | 20 |

The band at the electrons' edge, in eV from that edge, through k = (0.5, 0, 0.5):

| Distance (Å⁻¹) | Along [−1 0 0] | Along (0.00, −0.91, 0.41) | Along [1 1 1] |
| --- | --- | --- | --- |
| −0.24 | 0.0318 | 0.0070 | 0.0115 |
| −0.22 | 0.0290 | 0.0071 | 0.0109 |
| −0.20 | 0.0258 | 0.0070 | 0.0103 |
| −0.18 | 0.0223 | 0.0068 | 0.0094 |
| −0.16 | 0.0188 | 0.0065 | 0.0085 |
| −0.14 | 0.0154 | 0.0060 | 0.0075 |
| −0.12 | 0.0122 | 0.0055 | 0.0066 |
| −0.10 | 0.0094 | 0.0049 | 0.0056 |
| −0.08 | 0.0072 | 0.0043 | 0.0048 |
| −0.06 | 0.0054 | 0.0038 | 0.0041 |
| −0.04 | 0.0041 | 0.0034 | 0.0035 |
| −0.02 | 0.0033 | 0.0032 | 0.0032 |
| 0.00 | 0.0031 | 0.0031 | 0.0031 |
| 0.02 | 0.0033 | 0.0032 | 0.0032 |
| 0.04 | 0.0041 | 0.0034 | 0.0035 |
| 0.06 | 0.0054 | 0.0038 | 0.0041 |
| 0.08 | 0.0072 | 0.0043 | 0.0048 |
| 0.10 | 0.0094 | 0.0049 | 0.0056 |
| 0.12 | 0.0122 | 0.0055 | 0.0066 |
| 0.14 | 0.0154 | 0.0060 | 0.0075 |
| 0.16 | 0.0188 | 0.0065 | 0.0085 |
| 0.18 | 0.0223 | 0.0068 | 0.0094 |
| 0.20 | 0.0258 | 0.0070 | 0.0103 |
| 0.22 | 0.0290 | 0.0071 | 0.0109 |
| 0.24 | 0.0318 | 0.0070 | 0.0115 |

Its rises and masses are found in the same way. A rise that is smaller than the fit's miss gives only a rough mass.

| Along | Rise (meV) | Mass (mₑ) |
| --- | --- | --- |
| [−1 0 0] | 1.00 | 6.1 |
| (0.00, −0.91, 0.41) | 0.30 | 20 |
| [1 1 1] | 0.40 | 15 |

#### Effective masses

The mass that counts for conduction averages over every valley and band that the carriers occupy. With one time τ between collisions, σ = ne²τ/m, so the calculated σ/τ and n give the tensor 1/m without any knowledge of τ.

For holes at 300 K, BoltzTraP2 returned these densities and conductivities, with σ/τ in 10¹⁶ S/(m s):

| Fermi level into the band (eV) | Holes per cm³ | xx | xy | xz | yy | yz | zz |
| --- | --- | --- | --- | --- | --- | --- | --- |
| −0.260 | 1.37×10¹⁶ | 0.0049 | −0.0014 | −0.0001 | 0.0112 | 0.0000 | 0.0003 |
| −0.240 | 2.97×10¹⁶ | 0.0107 | −0.0031 | −0.0001 | 0.0244 | 0.0000 | 0.0006 |
| −0.220 | 6.43×10¹⁶ | 0.0232 | −0.0068 | −0.0003 | 0.0528 | −0.0001 | 0.0013 |
| −0.200 | 1.39×10¹⁷ | 0.0503 | −0.0147 | −0.0007 | 0.1145 | −0.0001 | 0.0027 |
| −0.180 | 3.02×10¹⁷ | 0.1090 | −0.0320 | −0.0015 | 0.2481 | −0.0002 | 0.0059 |
| −0.160 | 6.55×10¹⁷ | 0.2362 | −0.0692 | −0.0032 | 0.5375 | −0.0005 | 0.0129 |
| −0.140 | 1.42×10¹⁸ | 0.5114 | −0.1500 | −0.0070 | 1.1638 | −0.0012 | 0.0279 |
| −0.120 | 3.07×10¹⁸ | 1.1057 | −0.3245 | −0.0151 | 2.5168 | −0.0025 | 0.0602 |
| −0.100 | 6.62×10¹⁸ | 2.3837 | −0.7007 | −0.0325 | 5.4282 | −0.0054 | 0.1297 |
| −0.080 | 1.42×10¹⁹ | 5.1070 | −1.5066 | −0.0691 | 11.6402 | −0.0116 | 0.2770 |
| −0.060 | 3.02×10¹⁹ | 10.8017 | −3.2102 | −0.1439 | 24.6643 | −0.0242 | 0.5822 |
| −0.040 | 6.30×10¹⁹ | 22.2701 | −6.7174 | −0.2882 | 51.0247 | −0.0491 | 1.1859 |

Between those rows, the 1.0×10¹⁷ holes per cm³ of a net doping of 10¹⁷ have this σ/τ, in the same unit:

```
    0.036092    -0.010578    -0.000495
   -0.010578     0.082127    -0.000083
   -0.000495    -0.000083     0.001968
```

Dividing by ne²/mₑ = 0.2818, also in that unit, gives 1/m in 1/mₑ:

```
    0.12808    -0.03754    -0.00176
   -0.03754     0.29144    -0.00029
   -0.00176    -0.00029     0.00699
```

Its principal masses are 3.3 along (−0.21, 0.98, 0.00), 8.3 along (0.98, 0.21, −0.02) and over 30 along [1 0 2]. The conductivity mass of grains side by side is their harmonic mean, 7.03 mₑ. The Fermi level lies 0.209 eV from the edge, inside the gap, where one parabolic band of free electrons would hold 7.86×10¹⁵ per cm³. The density-of-states mass is therefore (1.00×10¹⁷/7.86×10¹⁵)^(2/3) = 5.45 mₑ.

With four different tenths of the k-points left out of the fit, though never the two at the edges, the conductivity mass is 7.044, 7.047, 7.053 and 7.040. Its largest change, 0.019 mₑ, is taken as the error from the sampling.

For electrons at 300 K, BoltzTraP2 returned these densities and conductivities, with σ/τ in 10¹⁶ S/(m s):

| Fermi level into the band (eV) | Electrons per cm³ | xx | xy | xz | yy | yz | zz |
| --- | --- | --- | --- | --- | --- | --- | --- |
| −0.294 | 1.07×10¹⁶ | 0.0035 | 0.0000 | 0.0000 | 0.0002 | 0.0000 | 0.0002 |
| −0.274 | 2.31×10¹⁶ | 0.0076 | 0.0000 | 0.0001 | 0.0004 | 0.0000 | 0.0004 |
| −0.254 | 5.01×10¹⁶ | 0.0166 | 0.0001 | 0.0001 | 0.0010 | −0.0001 | 0.0008 |
| −0.234 | 1.09×10¹⁷ | 0.0359 | 0.0002 | 0.0003 | 0.0021 | −0.0002 | 0.0017 |
| −0.214 | 2.36×10¹⁷ | 0.0778 | 0.0004 | 0.0006 | 0.0045 | −0.0004 | 0.0037 |
| −0.194 | 5.10×10¹⁷ | 0.1686 | 0.0008 | 0.0014 | 0.0097 | −0.0009 | 0.0080 |
| −0.174 | 1.11×10¹⁸ | 0.3653 | 0.0017 | 0.0031 | 0.0210 | −0.0020 | 0.0174 |
| −0.154 | 2.40×10¹⁸ | 0.7911 | 0.0037 | 0.0066 | 0.0455 | −0.0044 | 0.0377 |
| −0.134 | 5.19×10¹⁸ | 1.7115 | 0.0080 | 0.0143 | 0.0985 | −0.0096 | 0.0815 |
| −0.114 | 1.12×10¹⁹ | 3.6939 | 0.0172 | 0.0310 | 0.2127 | −0.0207 | 0.1758 |
| −0.094 | 2.42×10¹⁹ | 7.9329 | 0.0370 | 0.0668 | 0.4568 | −0.0448 | 0.3771 |
| −0.074 | 5.17×10¹⁹ | 16.8577 | 0.0784 | 0.1430 | 0.9710 | −0.0960 | 0.7997 |

Between those rows, the 1.0×10¹⁷ electrons per cm³ of a net doping of 10¹⁷ have this σ/τ, in the same unit:

```
    0.033035     0.000154     0.000276
    0.000154     0.001902    -0.000185
    0.000276    -0.000185     0.001573
```

Dividing by ne²/mₑ = 0.2818, also in that unit, gives 1/m in 1/mₑ:

```
    0.11723     0.00055     0.00098
    0.00055     0.00675    -0.00066
    0.00098    -0.00066     0.00558
```

Its principal masses are 8.5 along [1 0 0], over 30 along (0.00, 0.91, −0.41) and over 30 along [1 1 1]. The conductivity mass of grains side by side is their harmonic mean, 23.2 mₑ. The Fermi level lies 0.237 eV from the edge, inside the gap, where one parabolic band of free electrons would hold 2.66×10¹⁵ per cm³. The density-of-states mass is therefore (1.00×10¹⁷/2.66×10¹⁵)^(2/3) = 11.2 mₑ.

With four different tenths of the k-points left out of the fit, though never the two at the edges, the conductivity mass is 23.30, 23.53, 23.73 and 23.37. Its largest change, 0.58 mₑ, is taken as the error from the sampling. BoltzTraP2's four fits and sums, for both carriers, took 21 s on 4 CPUs (AMD EPYC).

Hotter carriers reach further from the edge, where a band is no longer a parabola and other valleys begin:

| Carriers | T (K) | Lightest | Middle | Heaviest | Conductivity mass | Density-of-states mass |
| --- | --- | --- | --- | --- | --- | --- |
| holes | 300 | 3.34 | 8.34 | over 30 | 7.03 | 5.45 |
| holes | 600 | 4.90 | 13.8 | over 30 | 10.7 | 5.03 |
| holes | 900 | 7.04 | 21.0 | over 30 | 15.5 | 4.67 |
| electrons | 300 | 8.53 | over 30 | over 30 | 23.2 | 11.2 |
| electrons | 600 | 14.7 | over 30 | over 30 | over 30 | 8.88 |
| electrons | 900 | 21.0 | over 30 | over 30 | over 30 | 7.66 |

#### Polarons

A carrier in a polar crystal polarises the ions round it, and drags that cloud along. The coupling comes from the gap between the electronic permittivity ε∞ and the static one ε₀, which were calculated with the infrared response:

```
    3.926    -0.072     0.005
   -0.072     3.152     0.202
    0.005     0.202     3.848
```

```
    8.510    -0.096     0.053
   -0.096     4.141     1.215
    0.053     1.215     7.814
```

For long waves along x, y and z the longitudinal modes are the zeros of ε(ω), and each contributes a part of 1/ε∞ − 1/ε₀, here divided by three for the mean over the directions. The strongest are:

| Wave along | Energy (meV) | Frequency (THz) | Part of 1/ε∞ − 1/ε₀ |
| --- | --- | --- | --- |
| x | 45.7 | 11.05 | 0.0238 |
| z | 44.8 | 10.82 | 0.0186 |
| y | 45.0 | 10.87 | 0.0138 |
| z | 39.1 | 9.46 | 0.0087 |
| x | 35.3 | 8.53 | 0.0055 |
| x | 37.5 | 9.06 | 0.0043 |
| x | 19.4 | 4.68 | 0.0029 |
| z | 16.6 | 4.02 | 0.0027 |
| z | 35.4 | 8.55 | 0.0027 |
| x | 34.4 | 8.32 | 0.0024 |
| z | 40.8 | 9.86 | 0.0023 |
| y | 32.0 | 7.74 | 0.0018 |
| z | 22.8 | 5.52 | 0.0016 |
| z | 33.9 | 8.20 | 0.0015 |
| y | 16.2 | 3.91 | 0.0015 |
| z | 41.6 | 10.05 | 0.0013 |
| y | 11.3 | 2.73 | 0.0012 |
| z | 27.6 | 6.67 | 0.0012 |
| x | 42.2 | 10.21 | 0.0009 |
| y | 22.5 | 5.44 | 0.0009 |
| x | 20.8 | 5.02 | 0.0009 |
| x | 26.8 | 6.49 | 0.0008 |
| z | 20.2 | 4.87 | 0.0008 |
| z | 12.8 | 3.09 | 0.0007 |
| y | 41.7 | 10.08 | 0.0007 |
| y | 36.9 | 8.92 | 0.0006 |
| x | 27.4 | 6.63 | 0.0006 |
| y | 36.3 | 8.77 | 0.0006 |
| x | 34.4 | 8.31 | 0.0006 |
| x | 40.9 | 9.88 | 0.0006 |

All of them add up to 0.1150. They are replaced by the one phonon that a slow carrier would absorb as often, which is 34.7 meV at 300 K.

For holes, with their conductivity mass at 300 K, Fröhlich's coupling is α = (1/ε∞ − 1/ε₀) √(m Ry/ħω) = 0.1150 × √(7.03 × 13.606/0.0347) = 6.03. Feynman's model ties the carrier by a spring to a second particle that stands for the cloud, and chooses its two frequencies v and w, in units of ω, to make the energy least. At 0 K they are 4.70 and 1.86, which binds the polaron by 235 meV. At 300 K the free energy is least for 9.11 and 3.40. The length √(ħ/mω) is 5.6 Å, so the radius is 5.6 × √(3v/(2(v² − w²))) = 2.4 Å. That is under 5 Å, no more than a few bonds, so the continuum fails: its binding isn't to be believed, and its mass and mobility aren't given. Such a carrier is likely to trap itself on one site and move by hopping.

For electrons, with their conductivity mass at 300 K, Fröhlich's coupling is α = (1/ε∞ − 1/ε₀) √(m Ry/ħω) = 0.1150 × √(23.2 × 13.606/0.0347) = 10.95. Feynman's model ties the carrier by a spring to a second particle that stands for the cloud, and chooses its two frequencies v and w, in units of ω, to make the energy least. At 0 K they are 15.25 and 1.16, which binds the polaron by 542 meV. At 300 K the free energy is least for 19.29 and 2.04. The length √(ħ/mω) is 3.1 Å, so the radius is 3.1 × √(3v/(2(v² − w²))) = 0.86 Å. That is under 5 Å, no more than a few bonds, so the continuum fails: its binding isn't to be believed, and its mass and mobility aren't given. Such a carrier is likely to trap itself on one site and move by hopping.

| Carriers | T (K) | Phonon (meV) | α | v | w | Radius (Å) |
| --- | --- | --- | --- | --- | --- | --- |
| holes | 300 | 34.7 | 6.03 | 9.11 | 3.40 | 2.4 |
| holes | 600 | 35.0 | 6.01 | 14.18 | 7.35 | 2.1 |
| holes | 900 | 35.0 | 6.01 | 19.42 | 11.62 | 1.9 |
| electrons | 300 | 34.7 | 10.95 | 19.29 | 2.04 | 0.86 |
| electrons | 600 | 35.0 | 10.90 | 23.01 | 4.91 | 0.80 |
| electrons | 900 | 35.0 | 10.90 | 27.66 | 8.63 | 0.75 |

The model takes one round, parabolic band, with its mass at 300 K in every row, and one phonon, and leaves out the short-range pull of the lattice, which can trap a carrier even where the radius is large.

#### The undoped crystal, and its dopants

A band holds carriers as N = 2(m kT/2πħ²)^(3/2) levels at its edge would, with m the density-of-states mass above. Heat then excites nᵢ = √(N_c N_v) exp(−E_g/2kT) of each kind. The gap is 1.274 eV, as these bands have it, and is kept at its value for atoms at rest.

| T (K) | N_c (per cm³) | N_v (per cm³) | E_g/2kT | nᵢ (per cm³) | Fermi level above the valence top (eV) |
| --- | --- | --- | --- | --- | --- |
| 300 | 9.43×10²⁰ | 3.19×10²⁰ | 24.65 | 1.08×10¹⁰ | 0.623 |
| 600 | 1.88×10²¹ | 8.00×10²⁰ | 12.32 | 5.44×10¹⁵ | 0.615 |
| 900 | 2.76×10²¹ | 1.32×10²¹ | 8.22 | 5.15×10¹⁷ | 0.609 |

A singly charged acceptor that kept the band's shape would hold one of its holes as a hydrogen atom does. With the mean static permittivity of 6.822, it is bound by 13.606 eV × 7.03/6.822² = 2060 meV, at a radius of 0.529 Å × 6.822/7.03 = 0.51 Å. That is under 5 Å, too small for this picture, so the real level depends on the dopant and is likely to be deep.

A singly charged donor that kept the band's shape would hold one of its electrons as a hydrogen atom does. With the mean static permittivity of 6.822, it is bound by 13.606 eV × 23.2/6.822² = 6770 meV, at a radius of 0.529 Å × 6.822/23.2 = 0.16 Å. That is under 5 Å, too small for this picture, so the real level depends on the dopant and is likely to be deep.

### Ordering F3-11

#### The bands

The cell, in Å, is the one relaxed in r²SCAN+rVV10, with 44 atoms. Tensors below are in its Cartesian frame, directions in square brackets are the nearest short multiples of its vectors, within 8°, and k-points are fractions of its reciprocal vectors.

```
    6.7995    -0.0143    -0.0016
   -1.1072    10.9845     0.0012
   -3.0629    -1.8968    13.4432
```

The density was found in r²SCAN+U without spin–orbit coupling, in VASP, with plane waves to 500 eV on a 4×3×2 mesh. rVV10, which serves the forces, is left out. U − J is 1.5 eV on V d, as fixed by matching half of HSE06's gap in this compound; 1.7 eV on Mn d, as fixed by matching HSE06's moment in this compound; 2.5 eV on Fe d, as fixed by matching HSE06's moment in this compound. The moments were started parallel, which needn't be the lowest order, and the cell ended with 48.0 μB. That state is kept at every temperature. That parts the two spins' edges by 1002 meV for holes and 146 meV for electrons. Once heat disorders the moments both spins would count alike, which can double a band's effective density of states and add up to (k/e) ln 2 to the size of its Seebeck coefficient.

VASP printed these iterations, with the energy, its change and the residuals:

```
       N       E                     dE             d eps       ncg     rms          rms(c)
DAV:   1     0.840129155948E+04    0.84013E+04   -0.15694E+05 17295   0.171E+03
DAV:   2     0.147694748837E+04   -0.69243E+04   -0.65756E+04 21090   0.879E+02
DAV:   3    -0.204161106200E+03   -0.16811E+04   -0.15452E+04 29145   0.549E+02
DAV:   4    -0.528571796205E+03   -0.32441E+03   -0.30436E+03 30000   0.318E+02
DAV:   5    -0.585492447403E+03   -0.56921E+02   -0.55485E+02 30240   0.155E+02
DAV:   6    -0.598406630570E+03   -0.12914E+02   -0.12635E+02 30240   0.738E+01    0.518E+01
DAV:   7    -0.440928237019E+03    0.15748E+03   -0.19010E+02 26910   0.141E+02    0.285E+01
DAV:   8    -0.436610784757E+03    0.43175E+01   -0.83591E+01 29760   0.111E+02    0.259E+01
DAV:   9    -0.437150135371E+03   -0.53935E+00   -0.24028E+01 29415   0.316E+01    0.223E+01
DAV:  10    -0.437299550987E+03   -0.14942E+00   -0.55814E+00 29295   0.152E+01    0.197E+01
DAV:  11    -0.437524966149E+03   -0.22542E+00   -0.35131E+00 28110   0.100E+01    0.165E+01
DAV:  12    -0.438207913660E+03   -0.68295E+00   -0.16665E+00 27255   0.848E+00    0.115E+01
DAV:  13    -0.438392063988E+03   -0.18415E+00   -0.28233E+00 27390   0.127E+01    0.471E+00
DAV:  14    -0.438743710589E+03   -0.35165E+00   -0.62939E-01 29580   0.848E+00    0.280E+00
DAV:  15    -0.438840780828E+03   -0.97070E-01   -0.12133E-01 30240   0.315E+00    0.175E+00
DAV:  16    -0.438867819604E+03   -0.27039E-01   -0.91067E-02 28080   0.326E+00    0.949E-01
DAV:  17    -0.438871751629E+03   -0.39320E-02   -0.33273E-02 29880   0.124E+00    0.620E-01
DAV:  18    -0.438876651925E+03   -0.49003E-02   -0.10791E-02 29415   0.745E-01    0.426E-01
DAV:  19    -0.438879240235E+03   -0.25883E-02   -0.40893E-03 27585   0.510E-01    0.365E-01
DAV:  20    -0.438883641506E+03   -0.44013E-02   -0.95942E-03 24930   0.577E-01    0.321E-01
DAV:  21    -0.438886823865E+03   -0.31824E-02   -0.62285E-03 25845   0.375E-01    0.304E-01
DAV:  22    -0.438889284031E+03   -0.24602E-02   -0.37589E-03 20880   0.306E-01    0.291E-01
DAV:  23    -0.438894673734E+03   -0.53897E-02   -0.23136E-02 24855   0.678E-01    0.286E-01
DAV:  24    -0.438899400185E+03   -0.47265E-02   -0.19238E-02 25815   0.579E-01    0.280E-01
DAV:  25    -0.438901978587E+03   -0.25784E-02   -0.36837E-03 22455   0.293E-01    0.249E-01
DAV:  26    -0.438906267240E+03   -0.42887E-02   -0.62719E-02 26625   0.104E+00    0.269E-01
DAV:  27    -0.438911613522E+03   -0.53463E-02   -0.14571E-02 27555   0.475E-01    0.216E-01
DAV:  28    -0.438914125496E+03   -0.25120E-02   -0.28510E-02 23625   0.723E-01    0.233E-01
DAV:  29    -0.438913659641E+03    0.46586E-03   -0.93023E-03 23280   0.598E-01    0.173E-01
DAV:  30    -0.438917453053E+03   -0.37934E-02   -0.58498E-02 25170   0.956E-01    0.182E-01
DAV:  31    -0.438920602635E+03   -0.31496E-02   -0.11035E-02 25800   0.391E-01    0.154E-01
DAV:  32    -0.438918920032E+03    0.16826E-02   -0.67454E-03 20340   0.446E-01    0.150E-01
DAV:  33    -0.438920891510E+03   -0.19715E-02   -0.61924E-03 16725   0.325E-01    0.156E-01
DAV:  34    -0.438921489314E+03   -0.59780E-03   -0.14906E-03 18885   0.140E-01    0.150E-01
DAV:  35    -0.438921241656E+03    0.24766E-03   -0.14261E-04 13995   0.108E-01    0.158E-01
DAV:  36    -0.438923088212E+03   -0.18466E-02   -0.27601E-02 21720   0.575E-01    0.191E-01
DAV:  37    -0.438923931535E+03   -0.84332E-03   -0.15814E-03 23865   0.165E-01    0.172E-01
DAV:  38    -0.438924647678E+03   -0.71614E-03   -0.15180E-03 17310   0.185E-01    0.156E-01
DAV:  39    -0.438925300800E+03   -0.65312E-03   -0.50424E-03 18480   0.247E-01    0.167E-01
DAV:  40    -0.438926307518E+03   -0.10067E-02   -0.85954E-03 22080   0.312E-01    0.165E-01
DAV:  41    -0.438927318975E+03   -0.10115E-02   -0.50891E-03 21705   0.240E-01    0.149E-01
DAV:  42    -0.438927726520E+03   -0.40755E-03   -0.54526E-04 16815   0.113E-01    0.138E-01
DAV:  43    -0.438927779930E+03   -0.53409E-04   -0.32031E-04 13785   0.130E-01    0.133E-01
DAV:  44    -0.438928372659E+03   -0.59273E-03   -0.34433E-03 15465   0.205E-01    0.131E-01
DAV:  45    -0.438928899170E+03   -0.52651E-03   -0.24288E-03 19620   0.166E-01    0.118E-01
DAV:  46    -0.438929169206E+03   -0.27004E-03   -0.76439E-04 16425   0.112E-01    0.113E-01
DAV:  47    -0.438929309294E+03   -0.14009E-03   -0.23676E-04 12390   0.796E-02    0.110E-01
DAV:  48    -0.438929877888E+03   -0.56859E-03   -0.60896E-03 16305   0.250E-01    0.103E-01
DAV:  49    -0.438930294971E+03   -0.41708E-03   -0.24024E-03 19725   0.171E-01    0.939E-02
DAV:  50    -0.438930702047E+03   -0.40708E-03   -0.22707E-03 20070   0.151E-01    0.860E-02
DAV:  51    -0.438931010661E+03   -0.30861E-03   -0.15174E-03 16275   0.148E-01    0.775E-02
DAV:  52    -0.438931003774E+03    0.68873E-05   -0.19414E-04 14385   0.109E-01    0.716E-02
DAV:  53    -0.438931258658E+03   -0.25488E-03   -0.15592E-03 14730   0.161E-01    0.684E-02
DAV:  54    -0.438931373046E+03   -0.11439E-03   -0.45432E-04 15465   0.858E-02    0.642E-02
DAV:  55    -0.438931552785E+03   -0.17974E-03   -0.93264E-04 16080   0.121E-01    0.614E-02
DAV:  56    -0.438931720171E+03   -0.16739E-03   -0.97002E-04 15990   0.114E-01    0.590E-02
DAV:  57    -0.438931841165E+03   -0.12099E-03   -0.40067E-04 13530   0.936E-02    0.550E-02
DAV:  58    -0.438931978181E+03   -0.13702E-03   -0.86257E-04 14775   0.112E-01    0.525E-02
DAV:  59    -0.438932136641E+03   -0.15846E-03   -0.12780E-03 16740   0.132E-01    0.509E-02
DAV:  60    -0.438932249450E+03   -0.11281E-03   -0.37281E-04 14190   0.876E-02    0.461E-02
DAV:  61    -0.438932280464E+03   -0.31014E-04   -0.78827E-05 11115   0.792E-02    0.422E-02
DAV:  62    -0.438932318509E+03   -0.38045E-04   -0.10527E-04  9930   0.845E-02    0.362E-02
DAV:  63    -0.438932378178E+03   -0.59669E-04   -0.89068E-04 13815   0.119E-01    0.479E-02
DAV:  64    -0.438932469440E+03   -0.91262E-04   -0.16716E-03 15945   0.143E-01    0.525E-02
DAV:  65    -0.438932538458E+03   -0.69018E-04   -0.41862E-04 14790   0.925E-02    0.588E-02
DAV:  66    -0.438932542862E+03   -0.44045E-05   -0.52051E-05  9915   0.630E-02
   1 F= -.43893254E+03 E0= -.43893254E+03  d E =-.722899E-41  mag=    48.0000
```

Transport needs the bands' slopes within a few kT of each edge, which a uniform mesh smooths over where a valley is narrow. So the levels were found on a 6×4×4 mesh. No band bends sharply enough near an edge to need a finer spacing there. The mesh has 52 distinct k-points. 27 valence and 24 conduction levels come within 1.2 eV of the edges, and BoltzTraP2 fitted each by a Fourier series that reaches 99 Å in real space.

These are the levels in eV that VASP returned at those k-points, beginning with the nearest to either edge. V1 is the highest valence level and C1 the lowest conduction level.

| k | V3 | V2 | V1 | C1 | C2 | C3 |
| --- | --- | --- | --- | --- | --- | --- |
| (0, 0, 0) | 1.9343 | 1.9958 | 2.0271 | 3.3239 | 3.3775 | 3.4321 |
| (0.167, 0.5, 0) | 1.9113 | 1.9650 | 2.0742 | 3.3345 | 3.3878 | 3.4425 |
| (0.167, 0.5, −0.25) | 1.9057 | 1.9664 | 2.0736 | 3.3329 | 3.3889 | 3.4421 |
| (0, 0, 0.25) | 1.9215 | 1.9918 | 2.0216 | 3.3260 | 3.3798 | 3.4329 |
| (0, 0.25, 0) | 1.9282 | 1.9935 | 2.0515 | 3.3272 | 3.3838 | 3.4364 |
| (0, 0, 0.5) | 1.9011 | 1.9886 | 2.0166 | 3.3277 | 3.3823 | 3.4338 |
| (0.167, −0.25, −0.25) | 1.9186 | 1.9608 | 2.0533 | 3.3277 | 3.3826 | 3.4371 |
| (0, 0.25, −0.25) | 1.9290 | 1.9891 | 2.0488 | 3.3285 | 3.3854 | 3.4370 |
| (0, 0.25, 0.25) | 1.9121 | 1.9910 | 2.0483 | 3.3292 | 3.3856 | 3.4371 |
| (0.167, 0, −0.25) | 1.9224 | 1.9903 | 2.0204 | 3.3293 | 3.3831 | 3.4375 |
| (0.167, −0.25, 0) | 1.9230 | 1.9581 | 2.0511 | 3.3295 | 3.3821 | 3.4370 |
| (0.167, 0.5, 0.25) | 1.9117 | 1.9583 | 2.0694 | 3.3353 | 3.3908 | 3.4418 |
| (0, 0.5, 0) | 1.9164 | 1.9997 | 2.0689 | 3.3305 | 3.3898 | 3.4392 |
| (0.167, −0.25, 0.5) | 1.9058 | 1.9521 | 2.0449 | 3.3301 | 3.3864 | 3.4372 |
| (0, 0.25, 0.5) | 1.9119 | 1.9871 | 2.0459 | 3.3302 | 3.3873 | 3.4380 |
| (0.167, 0.5, 0.5) | 1.9061 | 1.9599 | 2.0687 | 3.3340 | 3.3918 | 3.4416 |
| (0.167, 0, 0.5) | 1.9038 | 1.9856 | 2.0128 | 3.3315 | 3.3862 | 3.4379 |
| (0, 0.5, 0.25) | 1.9197 | 1.9969 | 2.0673 | 3.3317 | 3.3909 | 3.4400 |
| (0.167, −0.25, 0.25) | 1.9106 | 1.9486 | 2.0432 | 3.3317 | 3.3860 | 3.4371 |
| (0.333, 0.5, −0.25) | 1.9095 | 1.9447 | 2.0672 | 3.3418 | 3.3795 | 3.4402 |
| (0.167, 0, 0) | 1.9141 | 1.9865 | 2.0182 | 3.3323 | 3.3825 | 3.4378 |
| (0, 0.5, 0.5) | 1.9186 | 1.9944 | 2.0657 | 3.3326 | 3.3919 | 3.4410 |
| (0.167, 0, 0.25) | 1.8928 | 1.9815 | 2.0118 | 3.3342 | 3.3858 | 3.4382 |
| (0.167, 0.25, −0.25) | 1.9113 | 1.9850 | 2.0511 | 3.3344 | 3.3894 | 3.4427 |
| (0.167, 0.25, 0.5) | 1.9062 | 1.9781 | 2.0489 | 3.3354 | 3.3916 | 3.4423 |
| (0.333, 0.5, 0.5) | 1.9159 | 1.9379 | 2.0632 | 3.3410 | 3.3824 | 3.4397 |
| (0.167, 0.25, 0) | 1.8987 | 1.9830 | 2.0524 | 3.3372 | 3.3881 | 3.4432 |
| (0.167, 0.25, 0.25) | 1.8940 | 1.9765 | 2.0502 | 3.3379 | 3.3905 | 3.4429 |
| (0.5, 0.5, 0.5) | 1.9248 | 1.9443 | 2.0598 | 3.3487 | 3.3713 | 3.4396 |
| (0.333, −0.25, 0.5) | 1.9057 | 1.9403 | 2.0416 | 3.3394 | 3.3815 | 3.4385 |
| (0.333, 0.5, 0) | 1.9062 | 1.9375 | 2.0592 | 3.3441 | 3.3827 | 3.4390 |
| (0.333, −0.25, −0.25) | 1.9089 | 1.9433 | 2.0445 | 3.3403 | 3.3792 | 3.4390 |
| (0.333, −0.25, 0.25) | 1.9013 | 1.9301 | 2.0313 | 3.3426 | 3.3848 | 3.4381 |
| (0.333, 0.5, 0.25) | 1.9099 | 1.9323 | 2.0551 | 3.3428 | 3.3860 | 3.4385 |
| (0.333, 0, 0.5) | 1.8976 | 1.9831 | 2.0053 | 3.3437 | 3.3876 | 3.4425 |
| (0.333, −0.25, 0) | 1.9049 | 1.9317 | 2.0345 | 3.3440 | 3.3824 | 3.4385 |
| (0.333, 0.25, 0.5) | 1.8960 | 1.9500 | 2.0477 | 3.3453 | 3.3882 | 3.4433 |
| (0.333, 0, −0.25) | 1.8993 | 1.9827 | 2.0077 | 3.3457 | 3.3853 | 3.4429 |
| (0.333, 0, 0.25) | 1.8865 | 1.9720 | 2.0042 | 3.3470 | 3.3892 | 3.4422 |
| (0.333, 0.25, 0.25) | 1.8946 | 1.9438 | 2.0442 | 3.3471 | 3.3901 | 3.4422 |
| (0.333, 0.25, −0.25) | 1.8892 | 1.9542 | 2.0505 | 3.3473 | 3.3854 | 3.4438 |
| (0.5, 0.5, 0.25) | 1.9162 | 1.9407 | 2.0514 | 3.3507 | 3.3744 | 3.4384 |
| (0.333, 0, 0) | 1.8908 | 1.9708 | 2.0073 | 3.3494 | 3.3867 | 3.4425 |
| (0.333, 0.25, 0) | 1.8852 | 1.9478 | 2.0472 | 3.3495 | 3.3871 | 3.4425 |
| (0.5, 0.25, 0.5) | 1.9077 | 1.9424 | 2.0435 | 3.3517 | 3.3772 | 3.4420 |
| (0.5, 0.5, 0) | 1.9085 | 1.9373 | 2.0441 | 3.3521 | 3.3777 | 3.4373 |
| (0.5, 0.25, −0.25) | 1.8971 | 1.9406 | 2.0378 | 3.3536 | 3.3792 | 3.4409 |
| (0.5, 0.25, 0.25) | 1.9049 | 1.9369 | 2.0365 | 3.3541 | 3.3793 | 3.4414 |
| (0.5, 0, 0.5) | 1.8987 | 1.9837 | 2.0005 | 3.3545 | 3.3832 | 3.4449 |
| (0.5, 0.25, 0) | 1.8948 | 1.9350 | 2.0322 | 3.3553 | 3.3817 | 3.4404 |
| (0.5, 0, 0.25) | 1.8962 | 1.9732 | 2.0022 | 3.3567 | 3.3843 | 3.4444 |
| (0.5, 0, 0) | 1.8915 | 1.9631 | 2.0043 | 3.3583 | 3.3857 | 3.4441 |

BoltzTraP2 returned 2.0751 eV for the valence band's top and 3.3239 eV for the conduction band's bottom. Their difference is a gap of 1.249 eV, against 0.224 eV in the run that relaxed the cell, which had rVV10 and other settings, and no Hubbard term. The gap is left as it is, with no hybrid's correction.

A series can swing between its points, so 40 further k-points beside the edges were calculated and kept out of the fit:

| k | V1 calculated | V1 fitted | C1 calculated | C1 fitted |
| --- | --- | --- | --- | --- |
| (0.005, −0.018, −0.011) | 2.0273 | 2.0273 | 3.3239 | 3.3239 |
| (−0.026, −0.013, 0.028) | 2.0269 | 2.0270 | 3.3241 | 3.3241 |
| (−0.016, 0.048, −0.071) | 2.0279 | 2.0276 | 3.3243 | 3.3244 |
| (−0.068, 0.088, 0.057) | 2.0327 | 2.0309 | 3.3244 | 3.3246 |
| (0.005, −0.018, 0.239) | 2.0220 | 2.0220 | 3.3259 | 3.3259 |
| (−0.026, −0.013, 0.278) | 2.0215 | 2.0216 | 3.3259 | 3.3260 |
| (−0.016, 0.048, 0.179) | 2.0262 | 2.0256 | 3.3249 | 3.3250 |
| (−0.068, 0.088, 0.307) | 2.0278 | 2.0259 | 3.3259 | 3.3260 |
| (0.005, −0.018, 0.489) | 2.0169 | 2.0168 | 3.3277 | 3.3277 |
| (−0.026, −0.013, −0.472) | 2.0165 | 2.0166 | 3.3280 | 3.3279 |
| (−0.016, 0.048, 0.429) | 2.0192 | 2.0187 | 3.3275 | 3.3275 |
| (−0.068, 0.088, −0.443) | 2.0219 | 2.0205 | 3.3283 | 3.3283 |
| (0.005, 0.232, −0.011) | 2.0491 | 2.0490 | 3.3269 | 3.3270 |
| (−0.026, 0.237, 0.028) | 2.0508 | 2.0502 | 3.3263 | 3.3264 |
| (−0.016, 0.298, −0.071) | 2.0574 | 2.0574 | 3.3279 | 3.3279 |
| (−0.068, 0.338, 0.057) | 2.0638 | 2.0636 | 3.3280 | 3.3281 |
| (0.005, 0.482, −0.011) | 2.0687 | 2.0688 | 3.3304 | 3.3305 |
| (−0.026, 0.487, 0.028) | 2.0692 | 2.0692 | 3.3305 | 3.3305 |
| (−0.016, −0.452, −0.071) | 2.0680 | 2.0682 | 3.3308 | 3.3308 |
| (−0.068, −0.412, 0.057) | 2.0677 | 2.0681 | 3.3314 | 3.3315 |
| (0.171, 0.482, −0.011) | 2.0743 | 2.0743 | 3.3350 | 3.3350 |
| (0.14, 0.487, 0.028) | 2.0738 | 2.0736 | 3.3340 | 3.3339 |
| (0.15, −0.452, −0.071) | 2.0738 | 2.0738 | 3.3321 | 3.3321 |
| (0.099, −0.412, 0.057) | 2.0699 | 2.0695 | 3.3307 | 3.3307 |
| (0.171, 0.482, 0.239) | 2.0697 | 2.0698 | 3.3359 | 3.3358 |
| (0.14, 0.487, 0.278) | 2.0698 | 2.0696 | 3.3348 | 3.3348 |
| (0.15, −0.452, 0.179) | 2.0696 | 2.0695 | 3.3339 | 3.3338 |
| (0.099, −0.412, 0.307) | 2.0656 | 2.0651 | 3.3322 | 3.3322 |
| (0.171, 0.482, 0.489) | 2.0687 | 2.0687 | 3.3344 | 3.3345 |
| (0.14, 0.487, −0.472) | 2.0690 | 2.0689 | 3.3335 | 3.3335 |
| (0.15, −0.452, 0.429) | 2.0667 | 2.0666 | 3.3333 | 3.3334 |
| (0.099, −0.412, −0.443) | 2.0652 | 2.0650 | 3.3314 | 3.3315 |
| (0.171, 0.482, −0.261) | 2.0734 | 2.0734 | 3.3334 | 3.3334 |
| (0.14, 0.487, −0.222) | 2.0731 | 2.0730 | 3.3324 | 3.3325 |
| (0.15, −0.452, −0.321) | 2.0708 | 2.0710 | 3.3317 | 3.3317 |
| (0.099, −0.412, −0.193) | 2.0694 | 2.0694 | 3.3298 | 3.3299 |
| (0.171, −0.268, −0.261) | 2.0554 | 2.0559 | 3.3281 | 3.3281 |
| (0.14, −0.263, −0.222) | 2.0556 | 2.0557 | 3.3271 | 3.3271 |
| (0.15, −0.202, −0.321) | 2.0444 | 2.0431 | 3.3273 | 3.3273 |
| (0.099, −0.162, −0.193) | 2.0414 | 2.0392 | 3.3252 | 3.3254 |

Over all the bands, weighted by how near each level is to its edge, the root mean square miss is 0.6 meV. The series overshoots the calculated edges by 1 meV at most.

#### Valleys and band edges

A valley is a minimum of a band's distance from the gap. Minima with a barrier of under 15 meV between them count as one valley, which is placed at a point of symmetry if it holds one, and its depth is that of its lowest point. These lie within 0.3 eV of their edge. Copies are those that symmetry makes, less any that are joined in that way, and more copies or bands hold more carriers at the same energy. Each band here holds one electron to a cell, since the two spins are counted apart.

| Carriers | k | Depth (eV) | Copies | Bands |
| --- | --- | --- | --- | --- |
| holes | (0, 0.5, 0) | 0.000 | 1 | 1 |
| holes | (0, 0.5, 0) | 0.075 | 1 | 1 |
| holes | (0, 0, 0) | 0.141 | 1 | 1 |
| holes | (0, 0.5, 0) | 0.166 | 1 | 1 |
| holes | (0, 0.5, 0) | 0.198 | 1 | 1 |
| holes | (0, 0.5, 0.5) | 0.208 | 1 | 1 |
| holes | (0, 0, 0.5) | 0.255 | 1 | 1 |
| electrons | (0, 0, 0) | 0.000 | 1 | 1 |
| electrons | (0.5, 0.5, 0.5) | 0.047 | 1 | 1 |
| electrons | (0, 0, 0) | 0.108 | 1 | 2 |
| electrons | (0, 0.5, 0) | 0.146 | 1 | 1 |
| electrons | (0, 0, 0.5) | 0.182 | 1 | 2 |
| electrons | (0, 0, 0) | 0.187 | 1 | 1 |
| electrons | (0, 0, 0.5) | 0.223 | 1 | 3 |
| electrons | (0, 0.5, 0) | 0.261 | 1 | 1 |
| electrons | (0, 0.5, 0.5) | 0.287 | 1 | 1 |

The highest valence band is 0.07 eV wide among the calculated points, and the lowest conduction band 0.03 eV.

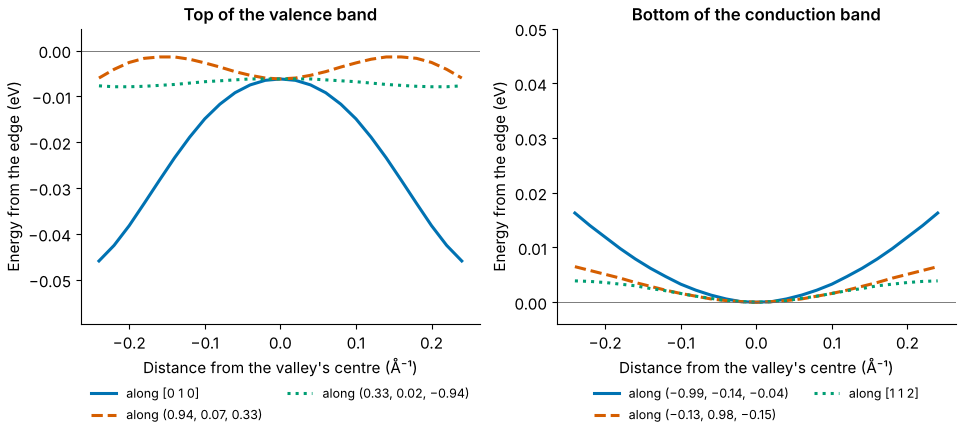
The interpolated bands of ordering F3-11 of MnVFeCl8 (F3) near each edge, in r²SCAN+U, along the three principal axes of that side's conductivity. Thick lines are the band at the edge, and thin ones any of the next three that come into view. The two panels have their own scales.

The band at the holes' edge, in eV from that edge, through k = (0, 0.5, 0):

| Distance (Å⁻¹) | Along [0 1 0] | Along (0.94, 0.07, 0.33) | Along (0.33, 0.02, −0.94) |
| --- | --- | --- | --- |
| −0.24 | −0.0459 | −0.0060 | −0.0077 |
| −0.22 | −0.0425 | −0.0041 | −0.0079 |
| −0.20 | −0.0382 | −0.0026 | −0.0079 |
| −0.18 | −0.0333 | −0.0017 | −0.0078 |
| −0.16 | −0.0283 | −0.0014 | −0.0076 |
| −0.14 | −0.0234 | −0.0014 | −0.0074 |
| −0.12 | −0.0189 | −0.0019 | −0.0071 |
| −0.10 | −0.0149 | −0.0027 | −0.0068 |
| −0.08 | −0.0117 | −0.0036 | −0.0066 |
| −0.06 | −0.0092 | −0.0046 | −0.0064 |
| −0.04 | −0.0075 | −0.0054 | −0.0062 |
| −0.02 | −0.0065 | −0.0060 | −0.0062 |
| 0.00 | −0.0062 | −0.0062 | −0.0062 |
| 0.02 | −0.0065 | −0.0060 | −0.0062 |
| 0.04 | −0.0075 | −0.0054 | −0.0062 |
| 0.06 | −0.0092 | −0.0046 | −0.0064 |
| 0.08 | −0.0117 | −0.0036 | −0.0066 |
| 0.10 | −0.0149 | −0.0027 | −0.0068 |
| 0.12 | −0.0189 | −0.0019 | −0.0071 |
| 0.14 | −0.0234 | −0.0014 | −0.0074 |
| 0.16 | −0.0283 | −0.0014 | −0.0076 |
| 0.18 | −0.0333 | −0.0017 | −0.0078 |
| 0.20 | −0.0382 | −0.0026 | −0.0079 |
| 0.22 | −0.0425 | −0.0041 | −0.0079 |
| 0.24 | −0.0459 | −0.0060 | −0.0077 |

Its rise is its mean move away from the gap at ±0.04 Å⁻¹, and a parabola has m/mₑ = 3.81 eV Å² × k² over that rise. These masses are the fitted series' at this one point, and the next section's average over all the warm carriers.

| Along | Rise (meV) | Mass (mₑ) |
| --- | --- | --- |
| [0 1 0] | 1.30 | 4.7 |
| (0.94, 0.07, 0.33) | −0.80 | bends towards the gap |
| (0.33, 0.02, −0.94) | 0.00 | flat |

The band at the electrons' edge, in eV from that edge, through k = (0, 0, 0):

| Distance (Å⁻¹) | Along (−0.99, −0.14, −0.04) | Along (−0.13, 0.98, −0.15) | Along [1 1 2] |
| --- | --- | --- | --- |
| −0.24 | 0.0163 | 0.0065 | 0.0039 |
| −0.22 | 0.0140 | 0.0058 | 0.0038 |
| −0.20 | 0.0119 | 0.0051 | 0.0036 |
| −0.18 | 0.0098 | 0.0044 | 0.0033 |
| −0.16 | 0.0079 | 0.0036 | 0.0030 |
| −0.14 | 0.0062 | 0.0029 | 0.0025 |
| −0.12 | 0.0047 | 0.0022 | 0.0021 |
| −0.10 | 0.0033 | 0.0016 | 0.0016 |
| −0.08 | 0.0022 | 0.0011 | 0.0011 |
| −0.06 | 0.0013 | 0.0006 | 0.0007 |
| −0.04 | 0.0006 | 0.0003 | 0.0003 |
| −0.02 | 0.0001 | 0.0001 | 0.0001 |
| 0.00 | 0.0000 | 0.0000 | 0.0000 |
| 0.02 | 0.0001 | 0.0001 | 0.0001 |
| 0.04 | 0.0006 | 0.0003 | 0.0003 |
| 0.06 | 0.0013 | 0.0006 | 0.0007 |
| 0.08 | 0.0022 | 0.0011 | 0.0011 |
| 0.10 | 0.0033 | 0.0016 | 0.0016 |
| 0.12 | 0.0047 | 0.0022 | 0.0021 |
| 0.14 | 0.0062 | 0.0029 | 0.0025 |
| 0.16 | 0.0079 | 0.0036 | 0.0030 |
| 0.18 | 0.0098 | 0.0044 | 0.0033 |
| 0.20 | 0.0119 | 0.0051 | 0.0036 |
| 0.22 | 0.0140 | 0.0058 | 0.0038 |
| 0.24 | 0.0163 | 0.0065 | 0.0039 |

Its rises and masses are found in the same way. A rise that is smaller than the fit's miss gives only a rough mass.

| Along | Rise (meV) | Mass (mₑ) |
| --- | --- | --- |
| (−0.99, −0.14, −0.04) | 0.60 | 10 |
| (−0.13, 0.98, −0.15) | 0.30 | 20 |
| [1 1 2] | 0.30 | 20 |

#### Effective masses

The mass that counts for conduction averages over every valley and band that the carriers occupy. With one time τ between collisions, σ = ne²τ/m, so the calculated σ/τ and n give the tensor 1/m without any knowledge of τ.

For holes at 300 K, BoltzTraP2 returned these densities and conductivities, with σ/τ in 10¹⁶ S/(m s):

| Fermi level into the band (eV) | Holes per cm³ | xx | xy | xz | yy | yz | zz |
| --- | --- | --- | --- | --- | --- | --- | --- |
| −0.270 | 1.09×10¹⁶ | 0.0006 | −0.0004 | 0.0001 | 0.0052 | 0.0000 | 0.0003 |
| −0.250 | 2.36×10¹⁶ | 0.0013 | −0.0008 | 0.0002 | 0.0113 | 0.0000 | 0.0007 |
| −0.230 | 5.12×10¹⁶ | 0.0027 | −0.0017 | 0.0005 | 0.0245 | −0.0001 | 0.0015 |
| −0.210 | 1.11×10¹⁷ | 0.0059 | −0.0036 | 0.0010 | 0.0530 | −0.0002 | 0.0032 |
| −0.190 | 2.41×10¹⁷ | 0.0128 | −0.0078 | 0.0021 | 0.1149 | −0.0004 | 0.0070 |
| −0.170 | 5.22×10¹⁷ | 0.0277 | −0.0169 | 0.0046 | 0.2490 | −0.0009 | 0.0151 |
| −0.150 | 1.13×10¹⁸ | 0.0599 | −0.0366 | 0.0100 | 0.5392 | −0.0019 | 0.0328 |
| −0.130 | 2.44×10¹⁸ | 0.1295 | −0.0792 | 0.0216 | 1.1658 | −0.0040 | 0.0708 |
| −0.110 | 5.28×10¹⁸ | 0.2791 | −0.1708 | 0.0466 | 2.5138 | −0.0087 | 0.1524 |
| −0.090 | 1.14×10¹⁹ | 0.5981 | −0.3668 | 0.0995 | 5.3873 | −0.0188 | 0.3258 |
| −0.070 | 2.42×10¹⁹ | 1.2649 | −0.7790 | 0.2091 | 11.3976 | −0.0400 | 0.6856 |
| −0.050 | 5.06×10¹⁹ | 2.6065 | −1.6170 | 0.4250 | 23.4816 | −0.0836 | 1.3969 |

Between those rows, the 1.0×10¹⁷ holes per cm³ of a net doping of 10¹⁷ have this σ/τ, in the same unit:

```
    0.005305    -0.003241     0.000887
   -0.003241     0.047760    -0.000165
    0.000887    -0.000165     0.002903
```

Dividing by ne²/mₑ = 0.2818, also in that unit, gives 1/m in 1/mₑ:

```
    0.01882    -0.01150     0.00315
   -0.01150     0.16948    -0.00059
    0.00315    -0.00059     0.01030
```

Its principal masses are 5.9 along [0 1 0], over 30 along (0.94, 0.07, 0.33) and over 30 along (−0.33, −0.02, 0.94). The conductivity mass of grains side by side is their harmonic mean, 15.1 mₑ. The Fermi level lies 0.213 eV from the edge, inside the gap, where one parabolic band of free electrons would hold 6.70×10¹⁵ per cm³. The density-of-states mass is therefore (1.00×10¹⁷/6.70×10¹⁵)^(2/3) = 6.06 mₑ.

With four different tenths of the k-points left out of the fit, though never the two at the edges, the conductivity mass is 15.09, 15.43, 15.05 and 15.18. Its largest change, 0.32 mₑ, is taken as the error from the sampling.

For electrons at 300 K, BoltzTraP2 returned these densities and conductivities, with σ/τ in 10¹⁶ S/(m s):

| Fermi level into the band (eV) | Electrons per cm³ | xx | xy | xz | yy | yz | zz |
| --- | --- | --- | --- | --- | --- | --- | --- |
| −0.279 | 1.43×10¹⁶ | 0.0006 | 0.0001 | 0.0000 | 0.0001 | 0.0000 | 0.0001 |
| −0.259 | 3.10×10¹⁶ | 0.0014 | 0.0002 | 0.0001 | 0.0003 | 0.0000 | 0.0002 |
| −0.239 | 6.72×10¹⁶ | 0.0030 | 0.0003 | 0.0001 | 0.0007 | 0.0000 | 0.0003 |
| −0.219 | 1.46×10¹⁷ | 0.0066 | 0.0007 | 0.0002 | 0.0015 | −0.0001 | 0.0008 |
| −0.199 | 3.16×10¹⁷ | 0.0143 | 0.0016 | 0.0005 | 0.0033 | −0.0001 | 0.0016 |
| −0.179 | 6.84×10¹⁷ | 0.0309 | 0.0034 | 0.0012 | 0.0072 | −0.0003 | 0.0035 |
| −0.159 | 1.48×10¹⁸ | 0.0670 | 0.0074 | 0.0025 | 0.0155 | −0.0007 | 0.0077 |
| −0.139 | 3.21×10¹⁸ | 0.1448 | 0.0159 | 0.0054 | 0.0335 | −0.0015 | 0.0165 |
| −0.119 | 6.94×10¹⁸ | 0.3122 | 0.0343 | 0.0117 | 0.0723 | −0.0033 | 0.0357 |
| −0.099 | 1.49×10¹⁹ | 0.6686 | 0.0734 | 0.0250 | 0.1549 | −0.0070 | 0.0764 |
| −0.079 | 3.19×10¹⁹ | 1.4125 | 0.1550 | 0.0526 | 0.3277 | −0.0149 | 0.1614 |
| −0.059 | 6.73×10¹⁹ | 2.9004 | 0.3182 | 0.1069 | 0.6747 | −0.0308 | 0.3318 |

Between those rows, the 1.0×10¹⁷ electrons per cm³ of a net doping of 10¹⁷ have this σ/τ, in the same unit:

```
    0.004523     0.000497     0.000170
    0.000497     0.001047    -0.000047
    0.000170    -0.000047     0.000517
```

Dividing by ne²/mₑ = 0.2818, also in that unit, gives 1/m in 1/mₑ:

```
    0.01605     0.00176     0.00060
    0.00176     0.00372    -0.00017
    0.00060    -0.00017     0.00183
```

Its principal masses are over 30 along (0.99, 0.14, 0.04), over 30 along (−0.13, 0.98, −0.15) and over 30 along [1 1 2]. The conductivity mass of grains side by side is their harmonic mean, 139 mₑ, which says only that the band is flat and its carriers are localised. The Fermi level lies 0.229 eV from the edge, inside the gap, where one parabolic band of free electrons would hold 3.63×10¹⁵ per cm³. The density-of-states mass is therefore (1.00×10¹⁷/3.63×10¹⁵)^(2/3) = 9.12 mₑ.

With four different tenths of the k-points left out of the fit, though never the two at the edges, the conductivity mass is 140.2, 138.6, 139.2 and 139.0. Its largest change, 1.3 mₑ, is taken as the error from the sampling. BoltzTraP2's four fits and sums, for both carriers, took 21 s on 4 CPUs (Intel Xeon @ 2.80GHz).

Hotter carriers reach further from the edge, where a band is no longer a parabola and other valleys begin:

| Carriers | T (K) | Lightest | Middle | Heaviest | Conductivity mass | Density-of-states mass |
| --- | --- | --- | --- | --- | --- | --- |
| holes | 300 | 5.87 | over 30 | over 30 | 15.1 | 6.06 |
| holes | 600 | 11.7 | over 30 | over 30 | 28.0 | 4.95 |
| holes | 900 | 20.8 | over 30 | over 30 | over 30 | 4.61 |
| electrons | 300 | over 30 | over 30 | over 30 | over 30 | 9.12 |
| electrons | 600 | over 30 | over 30 | over 30 | over 30 | 7.15 |
| electrons | 900 | over 30 | over 30 | over 30 | over 30 | 6.56 |

#### Polarons

A carrier in a polar crystal polarises the ions round it, and drags that cloud along. The coupling comes from the gap between the electronic permittivity ε∞ and the static one ε₀, which were calculated with the infrared response:

```
    3.282     0.272     0.200
    0.272     3.788    -0.095
    0.200    -0.095     3.872
```

```
    4.929     1.522     1.179
    1.522     7.286    -0.549
    1.179    -0.549     8.099
```

For long waves along x, y and z the longitudinal modes are the zeros of ε(ω), and each contributes a part of 1/ε∞ − 1/ε₀, here divided by three for the mean over the directions. The strongest are:

| Wave along | Energy (meV) | Frequency (THz) | Part of 1/ε∞ − 1/ε₀ |
| --- | --- | --- | --- |
| y | 45.3 | 10.94 | 0.0180 |
| z | 45.4 | 10.97 | 0.0155 |
| x | 45.6 | 11.03 | 0.0115 |
| z | 39.3 | 9.49 | 0.0046 |
| y | 39.1 | 9.46 | 0.0035 |
| y | 44.2 | 10.69 | 0.0027 |
| x | 32.9 | 7.96 | 0.0022 |
| z | 39.6 | 9.58 | 0.0021 |
| z | 41.0 | 9.93 | 0.0020 |
| z | 35.3 | 8.53 | 0.0019 |
| y | 34.3 | 8.28 | 0.0017 |
| y | 34.7 | 8.39 | 0.0017 |
| z | 35.0 | 8.45 | 0.0015 |
| x | 23.6 | 5.71 | 0.0014 |
| y | 36.0 | 8.71 | 0.0013 |
| y | 19.0 | 4.60 | 0.0013 |
| z | 16.9 | 4.08 | 0.0013 |
| x | 36.5 | 8.83 | 0.0012 |
| y | 44.1 | 10.66 | 0.0012 |
| z | 27.1 | 6.56 | 0.0012 |
| x | 39.0 | 9.42 | 0.0011 |
| x | 18.9 | 4.58 | 0.0011 |
| x | 39.8 | 9.62 | 0.0010 |
| x | 16.7 | 4.05 | 0.0010 |
| z | 20.0 | 4.83 | 0.0008 |
| y | 38.3 | 9.26 | 0.0008 |
| y | 23.6 | 5.71 | 0.0008 |
| z | 44.3 | 10.72 | 0.0008 |
| x | 31.7 | 7.67 | 0.0008 |
| z | 42.5 | 10.27 | 0.0008 |

All of them add up to 0.1211. They are replaced by the one phonon that a slow carrier would absorb as often, which is 34.7 meV at 300 K.

The electrons have a mass over 30, so they are localised already, and the models of a polaron and a hydrogen-like dopant don't apply to them.

For holes, with their conductivity mass at 300 K, Fröhlich's coupling is α = (1/ε∞ − 1/ε₀) √(m Ry/ħω) = 0.1211 × √(15.1 × 13.606/0.0347) = 9.32. Feynman's model ties the carrier by a spring to a second particle that stands for the cloud, and chooses its two frequencies v and w, in units of ω, to make the energy least. At 0 K they are 10.65 and 1.26, which binds the polaron by 420 meV. At 300 K the free energy is least for 14.96 and 2.37. The length √(ħ/mω) is 3.8 Å, so the radius is 3.8 × √(3v/(2(v² − w²))) = 1.2 Å. That is under 5 Å, no more than a few bonds, so the continuum fails: its binding isn't to be believed, and its mass and mobility aren't given. Such a carrier is likely to trap itself on one site and move by hopping.

| Carriers | T (K) | Phonon (meV) | α | v | w | Radius (Å) |
| --- | --- | --- | --- | --- | --- | --- |
| holes | 300 | 34.7 | 9.32 | 14.96 | 2.37 | 1.2 |
| holes | 600 | 35.0 | 9.28 | 19.26 | 5.70 | 1.1 |
| holes | 900 | 35.0 | 9.28 | 24.27 | 9.67 | 1.0 |

The model takes one round, parabolic band, with its mass at 300 K in every row, and one phonon, and leaves out the short-range pull of the lattice, which can trap a carrier even where the radius is large.

#### The undoped crystal, and its dopants

A band holds carriers as N = 2(m kT/2πħ²)^(3/2) levels at its edge would, with m the density-of-states mass above. Heat then excites nᵢ = √(N_c N_v) exp(−E_g/2kT) of each kind. The gap is 1.249 eV, as these bands have it, and is kept at its value for atoms at rest.

| T (K) | N_c (per cm³) | N_v (per cm³) | E_g/2kT | nᵢ (per cm³) | Fermi level above the valence top (eV) |
| --- | --- | --- | --- | --- | --- |
| 300 | 6.92×10²⁰ | 3.74×10²⁰ | 24.15 | 1.65×10¹⁰ | 0.616 |
| 600 | 1.36×10²¹ | 7.81×10²⁰ | 12.08 | 5.86×10¹⁵ | 0.610 |
| 900 | 2.19×10²¹ | 1.29×10²¹ | 8.05 | 5.35×10¹⁷ | 0.604 |

A singly charged acceptor that kept the band's shape would hold one of its holes as a hydrogen atom does. With the mean static permittivity of 6.771, it is bound by 13.606 eV × 15.1/6.771² = 4480 meV, at a radius of 0.529 Å × 6.771/15.1 = 0.24 Å. That is under 5 Å, too small for this picture, so the real level depends on the dopant and is likely to be deep.

### The polymorph's means

Each ordering counts by the share that it stands for at 300 K, among those that have the value.

| Ordering | Share | Holes' mass | Electrons' mass |
| --- | --- | --- | --- |
| F3-1 | 0.356 | 7.03 | 23.2 |
| F3-11 | 0.643 | 15.1 | 139 |
| Mean | 1.000 | 12.2 | none |

#### Limits

A mass's error bar is its largest change when a tenth of the k-points is left out of the fit. That covers the sampling alone, and not the functional or the model. U − J is 1.5 eV on V d, as fixed by matching half of HSE06's gap in this compound; 1.7 eV on Mn d, as fixed by matching HSE06's moment in this compound; 2.5 eV on Fe d, as fixed by matching HSE06's moment in this compound. For F3-1: The moments were started opposed, as in the lowest of the calculated orders that fit this cell, and the cell ended with 4.0 μB. That state is kept at every temperature. That parts the two spins' edges by 1035 meV for holes and over 1.2 eV for electrons. For F3-11: The moments were started parallel, which needn't be the lowest order, and the cell ended with 48.0 μB. That state is kept at every temperature. That parts the two spins' edges by 1002 meV for holes and 146 meV for electrons. So these orderings differ in spin order too, which may cause some of the differences between their values. Once heat disorders the moments both spins would count alike, which can double a band's effective density of states and add up to (k/e) ln 2 to the size of its Seebeck coefficient. Any open shell's filling is the one in which the run settled, and wasn't compared with others. No Boltzmann mobility is given. Moments that heat has disordered would scatter the carriers and change their bands, which this calculation leaves out. Whether the crystal can be doped is a question for its defects.

## The gap against temperature of MnVFeCl8 in polymorph F3

Structure: F3-11 (P1), 44 atoms, which stands for 64% of the polymorph's weight at 300 K; these results are for that ordering alone
Spins: parallel (V↑, V↑, V↑, V↑, Mn↑, Mn↑, Mn↑, Mn↑, Fe↑, Fe↑, Fe↑, Fe↑), held fully ordered at every temperature; U − J: V 1.5 eV, Mn 1.7 eV, Fe 2.5 eV, from the calculation of the Hubbard U

Atoms move even at 0 K, and that moves the band edges. The shift is found here by freezing the motion. In a supercell every phonon is given its root mean square amplitude at a temperature, with a random sign, and DFT gives the levels of that one arrangement. Each pattern of signs is calculated forward and reversed, which cancels every term that is odd in the displacements, and several patterns show how much is left of the cross terms between modes. The same signs serve at every temperature. Freezing the atoms is sound between levels that lie far more than a phonon's energy apart, and is rough for closer ones.

The levels are from VASP with r²SCAN+rVV10+U at a cutoff of 500 eV. The density is summed at the one wave vector (¼, ¼, ¼) of the supercell, which can split degenerate levels a little, and the wave vectors of the band edges are added with no weight. The weighted point alone sets the Fermi level, so the occupations that VASP prints at the others mean nothing, and the edges are found by counting bands. Only differences from the same supercell at rest are used. A single edge's shift is measured from the cell's mean electrostatic potential, and only the gap's is free of that reference.

### The magnetic state

The crystal's own cell was first run in r²SCAN+rVV10+U with its moment free, at 600 eV and on a 4×2×2 mesh. VASP's last line, and its levels at the edges, were:

```
   1 F= -.42757153E+03 E0= -.42757153E+03  d E =-.573998E-20  mag=    48.0006
 spin component 1
 k-point     5 :       0.2500    0.5000    0.0000
  band No.  band energies     occupation
    223       1.9392      1.00000
    224       2.0634      1.00000
    225       3.5267      0.00000
    226       3.5510      0.00000
 spin component 2
 k-point     1 :       0.0000    0.0000    0.0000
  band No.  band energies     occupation
    175       0.9514      1.00000
    176       1.0484      1.00000
    177       3.3119      0.00000
    178       3.3668      0.00000
```

The moments within the atoms' spheres, in μB, are +1.74 on V, +1.74 on V, +1.75 on V, +1.75 on V, +4.44 on Mn, +4.43 on Mn, +4.44 on Mn, +4.43 on Mn, +4.10 on Fe, +4.10 on Fe, +4.10 on Fe and +4.11 on Fe, and the gap is 1.248 eV. Every supercell is held at this cell's net moment, 48 μB for each cell in it, and takes these edges' wave vectors. The supercells' energies can't be compared with this one, as their cutoff and wave vectors differ.

### The supercells and their phonons

A displaced supercell samples only the phonons whose waves fit it, so it should be wide in every direction. Among the multiples of the cell of its size, the roundest was taken, and a smaller one to show how much the size matters.

| Supercell | Atoms | Rows, in the cell's vectors | Lengths (Å) | Volume (Å³) |
| --- | --- | --- | --- | --- |
| Main | 88 | −1 −1 0; −1 1 0; 0 0 −1 | 12.36, 13.55, 13.92 | 2008 |
| Small | 44 | 1 0 0; 0 1 0; 0 0 1 | 6.80, 11.04, 13.92 | 1004 |

The phonons come from PET-MAD, a potential learned from r²SCAN, which is the one meant here unless another is named, by displacements of 0.02 Å at DFT's lattice. Relaxed in it, the atoms moved by up to 0.40 Å, to another structure, so its curvatures were taken at DFT's own positions, where its forces reach 1.55 eV/Å. The main supercell has 261 modes besides the translations, of which 10 lie under 0.25 THz or are imaginary and are given no amplitude. Their frequencies in THz are:

```
4.12i 4.11i 3.59i 3.55i 2.04i 2.04i 1.35i 1.20i 1.18i 1.17i 0.58 1.00 1.01 1.17 1.42 1.47
1.48 1.52 1.54 1.59 1.68 1.70 1.73 1.74 1.75 1.79 1.91 1.91 2.01 2.04 2.10 2.15
2.18 2.20 2.23 2.27 2.29 2.41 2.44 2.47 2.53 2.56 2.59 2.68 2.72 2.77 2.78 2.88
2.89 2.92 2.95 3.06 3.11 3.13 3.14 3.19 3.21 3.24 3.27 3.30 3.30 3.33 3.34 3.35
3.39 3.41 3.42 3.45 3.47 3.52 3.58 3.59 3.60 3.64 3.69 3.69 3.72 3.76 3.77 3.82
3.82 3.89 3.89 3.93 3.94 3.98 4.00 4.06 4.06 4.09 4.09 4.11 4.14 4.15 4.16 4.20
4.21 4.21 4.25 4.27 4.28 4.30 4.32 4.33 4.34 4.37 4.41 4.43 4.43 4.45 4.49 4.53
4.54 4.58 4.59 4.62 4.64 4.71 4.72 4.74 4.78 4.81 4.82 4.85 4.86 4.94 4.95 5.01
5.04 5.04 5.07 5.08 5.10 5.12 5.13 5.14 5.16 5.18 5.23 5.23 5.25 5.27 5.28 5.30
5.31 5.36 5.36 5.37 5.38 5.41 5.42 5.49 5.51 5.51 5.52 5.53 5.56 5.56 5.58 5.59
5.60 5.61 5.64 5.68 5.74 5.74 5.76 5.76 5.78 5.81 5.81 5.83 5.85 5.88 5.89 5.91
5.92 5.97 5.97 5.99 6.01 6.08 6.08 6.13 6.16 6.18 6.19 6.22 6.25 6.26 6.30 6.31
6.35 6.40 6.44 6.46 6.48 6.49 6.56 6.56 6.61 6.67 6.69 6.70 6.72 6.73 6.73 6.82
6.83 6.84 6.85 6.90 6.95 7.00 7.02 7.08 7.09 7.12 7.13 7.17 7.20 7.22 7.24 7.26
7.27 7.32 7.32 7.38 7.43 7.44 7.49 7.50 7.53 7.53 7.60 7.65 7.76 7.78 7.84 7.84
7.89 7.95 7.96 8.03 8.06 8.24 8.33 8.44 8.49 8.60 8.64 8.71 8.72 8.76 8.80 8.84
8.95 8.98 9.09 9.17 9.62
```

A mode of angular frequency ω has the mean square amplitude σ² = (ħ/2ω) coth(ħω/2kT), in coordinates weighted by the square root of the mass. Summed over the modes, that gives each element's root mean square displacement along one axis, in pm:

| T (K) | Cl | V | Mn | Fe |
| --- | --- | --- | --- | --- |
| 0 | 5.7 | 4.6 | 5.6 | 4.6 |
| 75 | 6.7 | 6.0 | 8.2 | 5.5 |
| 150 | 8.5 | 7.8 | 11.2 | 7.1 |
| 300 | 11.6 | 10.8 | 15.6 | 9.7 |
| 600 | 16.2 | 15.1 | 21.9 | 13.5 |

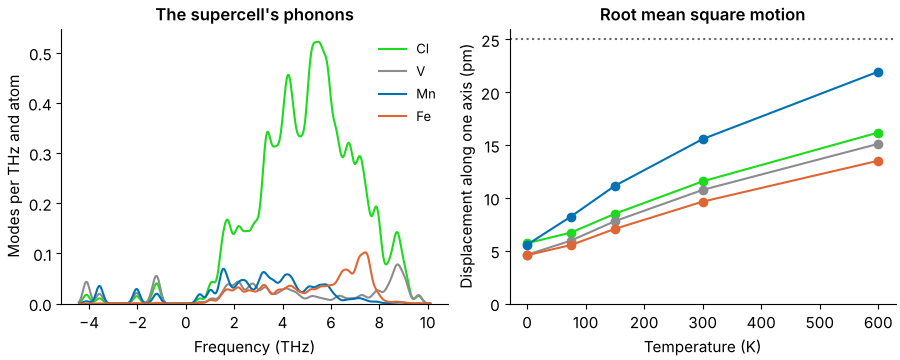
The phonons from which the supercell of 88 atoms is displaced, divided among the elements by their shares of each mode's kinetic energy (left), and each element's harmonic motion (right). Temperatures at which any element passes the dotted line aren't used.

Harmonic motion is taken as a guide only up to 25 pm, and the supercells are displaced as at 0, 300 and 600 K.

### The main supercell, of 88 atoms

At rest its 800 electrons fill 448 and 352 bands in the two spins. VASP's settings, its cycles and its levels round the gap were:

```
ENCUT = 500
EDIFF = 2.6399999999999998e-05
NBANDS = 528
ISMEAR = 0
SIGMA = 0.02
ISPIN = 2
NUPDOWN = 96
LDAU = True
LDAUL = -1 2 2 2
LDAUU = 0.0 1.5 1.7 2.5
METAGGA = R2SCAN
LUSE_VDW = True
BPARAM = 11.95
CPARAM = 0.0093
ISYM = -1
```

```
       N       E                     dE             d eps       ncg     rms          rms(c)
DAV:   1     0.177608457596E+05    0.17761E+05   -0.30483E+05  7350   0.171E+03
DAV:   2     0.348022892455E+04   -0.14281E+05   -0.13519E+05  8865   0.873E+02
DAV:   3    -0.210280321772E+03   -0.36905E+04   -0.34193E+04 12495   0.595E+02
DAV:   4    -0.986099093258E+03   -0.77582E+03   -0.72719E+03 12660   0.353E+02
DAV:   5    -0.113577584607E+04   -0.14968E+03   -0.14607E+03 12960   0.187E+02
DAV:   6    -0.117044270605E+04   -0.34667E+02   -0.33963E+02 12960   0.941E+01    0.717E+01
DAV:   7    -0.856218667108E+03    0.31422E+03   -0.41930E+02 12060   0.141E+02    0.430E+01
DAV:   8    -0.851441946891E+03    0.47767E+01   -0.16691E+02 12870   0.103E+02    0.412E+01
DAV:   9    -0.850947174318E+03    0.49477E+00   -0.62966E+01 12780   0.389E+01    0.369E+01
DAV:  10    -0.850498862917E+03    0.44831E+00   -0.18367E+01 12780   0.204E+01    0.288E+01
DAV:  11    -0.851546242508E+03   -0.10474E+01   -0.64914E+00 12240   0.118E+01    0.297E+01
DAV:  12    -0.851508921624E+03    0.37321E-01   -0.73504E+00 11880   0.920E+00    0.232E+01
DAV:  13    -0.852436260132E+03   -0.92734E+00   -0.47774E+00 11805   0.902E+00    0.152E+01
DAV:  14    -0.853518863632E+03   -0.10826E+01   -0.34525E+00 11010   0.109E+01    0.901E+00
DAV:  15    -0.853990326177E+03   -0.47146E+00   -0.17167E+00 12420   0.755E+00    0.551E+00
DAV:  16    -0.854208400960E+03   -0.21807E+00   -0.33117E-01 12810   0.446E+00    0.332E+00
DAV:  17    -0.854255354066E+03   -0.46953E-01   -0.19899E-01 12645   0.339E+00    0.174E+00
DAV:  18    -0.854256946881E+03   -0.15928E-02   -0.91451E-02 12510   0.187E+00    0.105E+00
DAV:  19    -0.854265214382E+03   -0.82675E-02   -0.40944E-02 12780   0.128E+00    0.662E-01
DAV:  20    -0.854271005019E+03   -0.57906E-02   -0.25691E-02 12585   0.786E-01    0.477E-01
DAV:  21    -0.854273076056E+03   -0.20710E-02   -0.94607E-03 12495   0.485E-01    0.446E-01
DAV:  22    -0.854274783680E+03   -0.17076E-02   -0.27109E-03 12315   0.269E-01    0.414E-01
DAV:  23    -0.854279503037E+03   -0.47194E-02   -0.10496E-02 12225   0.369E-01    0.361E-01
DAV:  24    -0.854282102308E+03   -0.25993E-02   -0.42984E-03 11910   0.220E-01    0.352E-01
DAV:  25    -0.854284058889E+03   -0.19566E-02   -0.18242E-03 11145   0.154E-01    0.349E-01
DAV:  26    -0.854287051384E+03   -0.29925E-02   -0.34960E-03  9900   0.177E-01    0.352E-01
DAV:  27    -0.854284407684E+03    0.26437E-02   -0.15985E-03 10080   0.150E-01    0.342E-01
DAV:  28    -0.854281567725E+03    0.28400E-02   -0.30222E-03 10635   0.185E-01    0.329E-01
DAV:  29    -0.854244177039E+03    0.37391E-01   -0.13327E-01 11190   0.113E+00    0.507E-01
DAV:  30    -0.854268460529E+03   -0.24283E-01   -0.20249E-02 11430   0.508E-01    0.474E-01
DAV:  31    -0.854262082958E+03    0.63776E-02   -0.38877E-03 11490   0.274E-01    0.531E-01
DAV:  32    -0.854253875810E+03    0.82071E-02   -0.12658E-02 11715   0.426E-01    0.568E-01
DAV:  33    -0.854258506689E+03   -0.46309E-02   -0.25702E-03 11835   0.161E-01    0.576E-01
DAV:  34    -0.854259844311E+03   -0.13376E-02   -0.25678E-04  7290   0.760E-02    0.561E-01
DAV:  35    -0.854255258719E+03    0.45856E-02   -0.64338E-03 10800   0.336E-01    0.614E-01
DAV:  36    -0.854258771644E+03   -0.35129E-02   -0.41515E-03 11490   0.266E-01    0.677E-01
DAV:  37    -0.854257613080E+03    0.11586E-02   -0.19466E-03 11565   0.144E-01    0.654E-01
DAV:  38    -0.854253704737E+03    0.39083E-02   -0.75190E-03 10665   0.223E-01    0.636E-01
DAV:  39    -0.854254216672E+03   -0.51193E-03   -0.73869E-04  9450   0.771E-02    0.643E-01
DAV:  40    -0.854254249330E+03   -0.32659E-04   -0.88071E-05  6555   0.432E-02    0.644E-01
DAV:  41    -0.854254968273E+03   -0.71894E-03   -0.24957E-04  6210   0.599E-02    0.641E-01
DAV:  42    -0.854254695338E+03    0.27294E-03   -0.19776E-05  5205   0.370E-02    0.642E-01
DAV:  43    -0.854254065709E+03    0.62963E-03   -0.29547E-04  5895   0.474E-02    0.640E-01
DAV:  44    -0.854254869339E+03   -0.80363E-03   -0.10740E-04  5790   0.628E-02    0.615E-01
DAV:  45    -0.854253633707E+03    0.12356E-02   -0.18365E-03  7650   0.116E-01    0.572E-01
DAV:  46    -0.854253888034E+03   -0.25433E-03   -0.23105E-04  8340   0.459E-02    0.569E-01
DAV:  47    -0.854253241069E+03    0.64697E-03   -0.29176E-04  6105   0.597E-02    0.575E-01
DAV:  48    -0.854250749650E+03    0.24914E-02   -0.36462E-03  9465   0.179E-01    0.612E-01
DAV:  49    -0.854251995322E+03   -0.12457E-02   -0.61375E-04 10635   0.791E-02    0.626E-01
DAV:  50    -0.854251584459E+03    0.41086E-03   -0.12869E-04  5955   0.468E-02    0.626E-01
DAV:  51    -0.854250036337E+03    0.15481E-02   -0.20857E-03  8775   0.139E-01    0.630E-01
DAV:  52    -0.854251358142E+03   -0.13218E-02   -0.36270E-04  7785   0.878E-02    0.628E-01
DAV:  53    -0.854250968721E+03    0.38942E-03   -0.17606E-04  6945   0.638E-02    0.654E-01
DAV:  54    -0.854254038950E+03   -0.30702E-02   -0.93552E-03  9780   0.278E-01    0.645E-01
DAV:  55    -0.854255188873E+03   -0.11499E-02   -0.26303E-03 10725   0.131E-01    0.639E-01
DAV:  56    -0.854255495403E+03   -0.30653E-03   -0.35401E-04  7050   0.622E-02    0.635E-01
DAV:  57    -0.854253474805E+03    0.20206E-02   -0.38074E-03  9180   0.213E-01    0.618E-01
DAV:  58    -0.854257082100E+03   -0.36073E-02   -0.74525E-03  8940   0.268E-01    0.599E-01
DAV:  59    -0.854259563540E+03   -0.24814E-02   -0.10281E-02 11310   0.297E-01    0.579E-01
DAV:  60    -0.854262910428E+03   -0.33469E-02   -0.87357E-03 11655   0.295E-01    0.564E-01
DAV:  61    -0.854265634648E+03   -0.27242E-02   -0.38261E-03 11445   0.206E-01    0.555E-01
DAV:  62    -0.854264958735E+03    0.67591E-03   -0.77283E-04 10275   0.113E-01    0.573E-01
DAV:  63    -0.854270939604E+03   -0.59809E-02   -0.31822E-02 11250   0.669E-01    0.665E-01
DAV:  64    -0.854272359975E+03   -0.14204E-02   -0.45311E-03 11715   0.190E-01    0.608E-01
DAV:  65    -0.854275541193E+03   -0.31812E-02   -0.82595E-03 11325   0.427E-01    0.610E-01
DAV:  66    -0.854273366702E+03    0.21745E-02   -0.14564E-02 11775   0.330E-01    0.545E-01
DAV:  67    -0.854274087440E+03   -0.72074E-03   -0.40732E-03 11940   0.173E-01    0.500E-01
DAV:  68    -0.854274643965E+03   -0.55652E-03   -0.55801E-04 11550   0.906E-02    0.500E-01
DAV:  69    -0.854273786719E+03    0.85725E-03   -0.43649E-04  6420   0.638E-02    0.506E-01
DAV:  70    -0.854273891325E+03   -0.10461E-03   -0.46955E-05  6255   0.426E-02    0.501E-01
DAV:  71    -0.854276622370E+03   -0.27310E-02   -0.62109E-03  9465   0.193E-01    0.537E-01
DAV:  72    -0.854277416428E+03   -0.79406E-03   -0.24498E-03 11415   0.247E-01    0.558E-01
DAV:  73    -0.854278513511E+03   -0.10971E-02   -0.12648E-03 11010   0.108E-01    0.566E-01
DAV:  74    -0.854278295608E+03    0.21790E-03   -0.19492E-04  8130   0.538E-02    0.576E-01
DAV:  75    -0.854278222655E+03    0.72953E-04   -0.79228E-05  6030   0.533E-02    0.580E-01
DAV:  76    -0.854278237232E+03   -0.14577E-04   -0.18910E-04  6180   0.551E-02
   1 F= -.85427824E+03 E0= -.85427824E+03  d E =-.133233E-32  mag=    96.0003
```

```
 spin component 1
 k-point     1 :       0.2500    0.2500    0.2500
  band No.  band energies     occupation
    443       1.9017      1.00000
    444       1.9294      1.00000
    445       1.9556      1.00000
    446       1.9871      1.00000
    447       2.0300      1.00000
    448       2.0828      1.00000
    449       3.4191      0.00000
    450       3.4968      0.00000
    451       3.5427      0.00000
    452       3.5597      0.00000
    453       3.5764      0.00000
    454       3.5851      0.00000
 spin component 2
 k-point     3 :       0.0000    0.0000    0.0000
  band No.  band energies     occupation
    347       0.8619      1.00000
    348       0.9000      1.00000
    349       0.9081      1.00000
    350       0.9186      1.00000
    351       0.9682      1.00000
    352       1.0446      1.00000
    353       3.3004      0.00000
    354       3.3323      0.00000
    355       3.3552      0.00000
    356       3.3611      0.00000
    357       3.4094      0.00000
    358       3.4165      0.00000
```
The first 13 valence levels, from the gap outwards: 2.0828 2.0300 1.9871 1.9556 1.9294 1.9017 1.8898 1.8855 1.8707 1.8545 1.8466 1.8336 1.8252
The first 7 conduction levels, from the gap outwards: 3.3004 3.3323 3.3552 3.3611 3.4094 3.4165 3.4434

In the supercell's zone the valence edge lies at (0.25, 0.25, 0.25) in spin 1, and the conduction edge at Γ in spin 2. The gap at rest is 3.3004 − 2.0828 = 1.2176 eV, the energy is −854.2782 eV, and the root mean square force 0.082 eV/Å.

Vibrations mix levels that are closer than a phonon's energy, which here reaches 40 meV. So each edge is followed as the mean of a group of levels, cut off at the widest spacing that starts within 40 meV of the edge and ends beyond 35 meV. That is one level for the valence edge, at 2.0828 eV, and the mean of 2 levels within 0.032 eV for the conduction edge, at 3.3163 eV. Their separation at rest is 1.2335 eV, and its change is taken as the gap's shift.

#### Main supercell at 0 K

Pattern 1, forward: 44 cycles, energy −852.4188 eV, root mean square force 0.389 eV/Å.

```
 spin component 1
 k-point     1 :       0.2500    0.2500    0.2500
  band No.  band energies     occupation
    443       1.9749      1.00000
    444       1.9934      1.00000
    445       2.0180      1.00000
    446       2.0707      1.00000
    447       2.0775      1.00000
    448       2.2586      1.00000
    449       3.4720      0.00000
    450       3.5040      0.00000
    451       3.5190      0.00000
    452       3.5313      0.00000
    453       3.6193      0.00000
    454       3.6949      0.00000
 spin component 2
 k-point     3 :       0.0000    0.0000    0.0000
  band No.  band energies     occupation
    347       0.9216      1.00000
    348       0.9266      1.00000
    349       0.9775      1.00000
    350       0.9823      1.00000
    351       1.0179      1.00000
    352       1.0742      1.00000
    353       3.2305      0.00000
    354       3.2613      0.00000
    355       3.2800      0.00000
    356       3.3280      0.00000
    357       3.3363      0.00000
    358       3.3711      0.00000
```
The first 13 valence levels, from the gap outwards: 2.2586 2.0775 2.0707 2.0180 1.9934 1.9749 1.9495 1.9305 1.9084 1.8664 1.8558 1.8429 1.8232
The first 7 conduction levels, from the gap outwards: 3.2305 3.2613 3.2800 3.3280 3.3363 3.3711 3.3994

Pattern 1, reversed: 63 cycles, energy −852.4711 eV, root mean square force 0.392 eV/Å.

```
 spin component 1
 k-point     1 :       0.2500    0.2500    0.2500
  band No.  band energies     occupation
    443       1.9873      1.00000
    444       2.0077      1.00000
    445       2.0383      1.00000
    446       2.1015      1.00000
    447       2.1511      1.00000
    448       2.1942      1.00000
    449       3.3272      0.00000
    450       3.4212      0.00000
    451       3.4941      0.00000
    452       3.5004      0.00000
    453       3.5606      0.00000
    454       3.5825      0.00000
 spin component 2
 k-point     3 :       0.0000    0.0000    0.0000
  band No.  band energies     occupation
    347       0.9596      1.00000
    348       0.9955      1.00000
    349       1.0435      1.00000
    350       1.0772      1.00000
    351       1.1155      1.00000
    352       1.2314      1.00000
    353       3.2123      0.00000
    354       3.2840      0.00000
    355       3.3557      0.00000
    356       3.3697      0.00000
    357       3.4262      0.00000
    358       3.4518      0.00000
```
The first 13 valence levels, from the gap outwards: 2.1942 2.1511 2.1015 2.0383 2.0077 1.9873 1.9556 1.9372 1.8994 1.8626 1.8249 1.8121 1.7949
The first 7 conduction levels, from the gap outwards: 3.2123 3.2840 3.3557 3.3697 3.4262 3.4518 3.4538

Pattern 2, forward: 72 cycles, energy −852.2057 eV, root mean square force 0.453 eV/Å.

```
 spin component 1
 k-point     1 :       0.2500    0.2500    0.2500
  band No.  band energies     occupation
    443       2.0566      1.00000
    444       2.0859      1.00000
    445       2.1184      1.00000
    446       2.1489      1.00000
    447       2.1944      1.00000
    448       2.2743      1.00000
    449       3.3825      0.00000
    450       3.3965      0.00000
    451       3.5245      0.00000
    452       3.6415      0.00000
    453       3.6430      0.00000
    454       3.7433      0.00000
 spin component 2
 k-point     3 :       0.0000    0.0000    0.0000
  band No.  band energies     occupation
    347       0.9409      1.00000
    348       0.9512      1.00000
    349       0.9958      1.00000
    350       1.0297      1.00000
    351       1.0407      1.00000
    352       1.1528      1.00000
    353       3.1090      0.00000
    354       3.2153      0.00000
    355       3.2309      0.00000
    356       3.2483      0.00000
    357       3.2870      0.00000
    358       3.3615      0.00000
```
The first 13 valence levels, from the gap outwards: 2.2743 2.1944 2.1489 2.1184 2.0859 2.0566 2.0129 1.9972 1.9683 1.9349 1.9230 1.8527 1.8302
The first 7 conduction levels, from the gap outwards: 3.1090 3.2153 3.2309 3.2483 3.2870 3.3615 3.3688

Pattern 2, reversed: 52 cycles, energy −852.2555 eV, root mean square force 0.427 eV/Å.

```
 spin component 1
 k-point     1 :       0.2500    0.2500    0.2500
  band No.  band energies     occupation
    443       1.9605      1.00000
    444       1.9939      1.00000
    445       2.0208      1.00000
    446       2.0526      1.00000
    447       2.0901      1.00000
    448       2.1158      1.00000
    449       3.2670      0.00000
    450       3.3459      0.00000
    451       3.4445      0.00000
    452       3.5460      0.00000
    453       3.5941      0.00000
    454       3.6089      0.00000
 spin component 2
 k-point     3 :       0.0000    0.0000    0.0000
  band No.  band energies     occupation
    347       0.9732      1.00000
    348       0.9816      1.00000
    349       1.0114      1.00000
    350       1.0295      1.00000
    351       1.0937      1.00000
    352       1.1773      0.99909
    353       3.3429      0.00000
    354       3.3720      0.00000
    355       3.3989      0.00000
    356       3.4152      0.00000
    357       3.4288      0.00000
    358       3.4896      0.00000
```
The first 13 valence levels, from the gap outwards: 2.1158 2.0901 2.0526 2.0208 1.9939 1.9605 1.9429 1.8981 1.8798 1.8709 1.8613 1.8345 1.8080
The first 7 conduction levels, from the gap outwards: 3.3429 3.3720 3.3989 3.4152 3.4288 3.4896 3.4991

Pattern 3, forward: 33 cycles, energy −852.4154 eV, root mean square force 0.379 eV/Å.

```
 spin component 1
 k-point     1 :       0.2500    0.2500    0.2500
  band No.  band energies     occupation
    443       1.9640      1.00000
    444       1.9748      1.00000
    445       2.0195      1.00000
    446       2.0422      1.00000
    447       2.0571      1.00000
    448       2.0762      1.00000
    449       3.4536      0.00000
    450       3.4721      0.00000
    451       3.4825      0.00000
    452       3.5129      0.00000
    453       3.5709      0.00000
    454       3.5948      0.00000
 spin component 2
 k-point     3 :       0.0000    0.0000    0.0000
  band No.  band energies     occupation
    347       0.9839      1.00000
    348       1.0209      1.00000
    349       1.0415      1.00000
    350       1.0643      1.00000
    351       1.1569      1.00000
    352       1.2999      1.00000
    353       3.2997      0.00000
    354       3.3640      0.00000
    355       3.4038      0.00000
    356       3.4134      0.00000
    357       3.4331      0.00000
    358       3.4661      0.00000
```
The first 13 valence levels, from the gap outwards: 2.0762 2.0571 2.0422 2.0195 1.9748 1.9640 1.9233 1.9062 1.8844 1.8258 1.8101 1.7926 1.7800
The first 7 conduction levels, from the gap outwards: 3.2997 3.3640 3.4038 3.4134 3.4331 3.4661 3.4755

Pattern 3, reversed: 75 cycles, energy −852.3782 eV, root mean square force 0.422 eV/Å.

```
 spin component 1
 k-point     1 :       0.2500    0.2500    0.2500
  band No.  band energies     occupation
    443       2.0021      1.00000
    444       2.0136      1.00000
    445       2.0545      1.00000
    446       2.0975      1.00000
    447       2.1967      1.00000
    448       2.2488      1.00000
    449       3.3795      0.00000
    450       3.4479      0.00000
    451       3.4538      0.00000
    452       3.5917      0.00000
    453       3.6462      0.00000
    454       3.6707      0.00000
 spin component 2
 k-point     3 :       0.0000    0.0000    0.0000
  band No.  band energies     occupation
    347       0.9269      1.00000
    348       0.9423      1.00000
    349       0.9659      1.00000
    350       1.0134      1.00000
    351       1.0509      1.00000
    352       1.1018      1.00000
    353       3.1900      0.00000
    354       3.2143      0.00000
    355       3.2499      0.00000
    356       3.2812      0.00000
    357       3.2946      0.00000
    358       3.3298      0.00000
```
The first 13 valence levels, from the gap outwards: 2.2488 2.1967 2.0975 2.0545 2.0136 2.0021 1.9737 1.9523 1.9362 1.9201 1.8895 1.8676 1.8418
The first 7 conduction levels, from the gap outwards: 3.1900 3.2143 3.2499 3.2812 3.2946 3.3298 3.3437

| Pattern | Separation, forward (eV) | Reversed (eV) | Their mean (eV) | Less that at rest (meV) | Valence edge's shift (meV) | Conduction edge's shift (meV) |
| --- | --- | --- | --- | --- | --- | --- |
| 1 | 0.9873 | 1.0539 | 1.0206 | −212.9 | +143.6 | −69.3 |
| 2 | 0.8878 | 1.2416 | 1.0647 | −168.8 | +112.2 | −56.5 |
| 3 | 1.2557 | 0.9533 | 1.1045 | −129.0 | +79.7 | −49.3 |

The mean shift of the gap is −170.3 meV, with a standard error of 24.2 meV over the 3 patterns.

#### Main supercell at 300 K

Pattern 1, forward: 124 cycles, energy −848.7724 eV, root mean square force 0.635 eV/Å.

```
 spin component 1
 k-point     1 :       0.2500    0.2500    0.2500
  band No.  band energies     occupation
    443       2.0850      1.00000
    444       2.1258      1.00000
    445       2.1727      1.00000
    446       2.2189      1.00000
    447       2.2831      1.00000
    448       2.3443      1.00000
    449       3.4225      0.00000
    450       3.4893      0.00000
    451       3.5318      0.00000
    452       3.5879      0.00000
    453       3.6363      0.00000
    454       3.7736      0.00000
 spin component 2
 k-point     3 :       0.0000    0.0000    0.0000
  band No.  band energies     occupation
    347       1.0352      1.00000
    348       1.0675      1.00000
    349       1.0975      1.00000
    350       1.1048      1.00000
    351       1.1567      1.00000
    352       1.3211      1.00000
    353       3.1690      0.00000
    354       3.1975      0.00000
    355       3.2228      0.00000
    356       3.2328      0.00000
    357       3.2846      0.00000
    358       3.2896      0.00000
```
The first 13 valence levels, from the gap outwards: 2.3443 2.2831 2.2189 2.1727 2.1258 2.0850 2.0343 1.9965 1.9845 1.9328 1.9087 1.8699 1.8454
The first 7 conduction levels, from the gap outwards: 3.1690 3.1975 3.2228 3.2328 3.2846 3.2896 3.3096

Pattern 1, reversed: 89 cycles, energy −848.3872 eV, root mean square force 0.700 eV/Å.

```
 spin component 1
 k-point     1 :       0.2500    0.2500    0.2500
  band No.  band energies     occupation
    443       2.0222      1.00000
    444       2.0493      1.00000
    445       2.1058      1.00000
    446       2.1844      1.00000
    447       2.3555      1.00000
    448       2.4980      1.00000
    449       3.1516      0.00000
    450       3.3837      0.00000
    451       3.4464      0.00000
    452       3.5227      0.00000
    453       3.6004      0.00000
    454       3.6152      0.00000
 spin component 2
 k-point     3 :       0.0000    0.0000    0.0000
  band No.  band energies     occupation
    347       1.0733      1.00000
    348       1.1439      1.00000
    349       1.1556      1.00000
    350       1.2183      1.00000
    351       1.3276      1.00000
    352       1.4516      1.00000
    353       3.1823      0.00000
    354       3.2384      0.00000
    355       3.3296      0.00000
    356       3.3599      0.00000
    357       3.4146      0.00000
    358       3.4272      0.00000
```
The first 13 valence levels, from the gap outwards: 2.4980 2.3555 2.1844 2.1058 2.0493 2.0222 2.0051 1.9470 1.9288 1.9024 1.8671 1.8227 1.8031
The first 7 conduction levels, from the gap outwards: 3.1823 3.2384 3.3296 3.3599 3.4146 3.4272 3.4347

Pattern 2, forward: 55 cycles, energy −848.0848 eV, root mean square force 0.762 eV/Å.

```
 spin component 1
 k-point     1 :       0.2500    0.2500    0.2500
  band No.  band energies     occupation
    443       2.2262      1.00000
    444       2.2338      1.00000
    445       2.2656      1.00000
    446       2.3106      1.00000
    447       2.3719      1.00000
    448       2.4853      1.00000
    449       3.2458      0.00000
    450       3.4253      0.00000
    451       3.5313      0.00000
    452       3.5741      0.00000
    453       3.7153      0.00000
    454       3.8114      0.00000
 spin component 2
 k-point     3 :       0.0000    0.0000    0.0000
  band No.  band energies     occupation
    347       1.0336      1.00000
    348       1.0516      1.00000
    349       1.1084      1.00000
    350       1.1408      1.00000
    351       1.2599      1.00000
    352       1.2855      1.00000
    353       2.9941      0.00000
    354       3.1076      0.00000
    355       3.1243      0.00000
    356       3.1436      0.00000
    357       3.2038      0.00000
    358       3.2342      0.00000
```
The first 13 valence levels, from the gap outwards: 2.4853 2.3719 2.3106 2.2656 2.2338 2.2262 2.1294 2.0782 2.0475 2.0129 1.9791 1.9363 1.8689
The first 7 conduction levels, from the gap outwards: 2.9941 3.1076 3.1243 3.1436 3.2038 3.2342 3.3128

Pattern 2, reversed: 129 cycles, energy −847.9190 eV, root mean square force 0.741 eV/Å.

```
 spin component 1
 k-point     1 :       0.2500    0.2500    0.2500
  band No.  band energies     occupation
    443       1.9915      1.00000
    444       2.0290      1.00000
    445       2.1128      1.00000
    446       2.1534      1.00000
    447       2.2786      1.00000
    448       2.3018      1.00000
    449       3.0869      0.00000
    450       3.2163      0.00000
    451       3.5065      0.00000
    452       3.5602      0.00000
    453       3.5829      0.00000
    454       3.6175      0.00000
 spin component 2
 k-point     3 :       0.0000    0.0000    0.0000
  band No.  band energies     occupation
    347       1.0971      1.00000
    348       1.1342      1.00000
    349       1.1440      1.00000
    350       1.1947      1.00000
    351       1.2786      1.00000
    352       1.3368      1.00000
    353       3.3250      0.00000
    354       3.3636      0.00000
    355       3.3894      0.00000
    356       3.4054      0.00000
    357       3.4617      0.00000
    358       3.4768      0.00000
```
The first 13 valence levels, from the gap outwards: 2.3018 2.2786 2.1534 2.1128 2.0290 1.9915 1.9777 1.9416 1.9328 1.8909 1.8763 1.8254 1.8107
The first 7 conduction levels, from the gap outwards: 3.3250 3.3636 3.3894 3.4054 3.4617 3.4768 3.4995

Pattern 3, forward: 39 cycles, energy −848.5370 eV, root mean square force 0.665 eV/Å.

```
 spin component 1
 k-point     1 :       0.2500    0.2500    0.2500
  band No.  band energies     occupation
    443       2.0143      1.00000
    444       2.0415      1.00000
    445       2.0745      1.00000
    446       2.1216      1.00000
    447       2.2051      1.00000
    448       2.3485      1.00000
    449       3.3960      0.00000
    450       3.3990      0.00000
    451       3.4365      0.00000
    452       3.4714      0.00000
    453       3.5322      0.00000
    454       3.6461      0.00000
 spin component 2
 k-point     3 :       0.0000    0.0000    0.0000
  band No.  band energies     occupation
    347       1.1533      1.00000
    348       1.1988      1.00000
    349       1.2335      1.00000
    350       1.3020      1.00000
    351       1.3732      1.00000
    352       1.6065      1.00000
    353       3.2664      0.00000
    354       3.3732      0.00000
    355       3.3830      0.00000
    356       3.4148      0.00000
    357       3.4636      0.00000
    358       3.4671      0.00000
```
The first 13 valence levels, from the gap outwards: 2.3485 2.2051 2.1216 2.0745 2.0415 2.0143 1.9979 1.9697 1.8945 1.8582 1.8426 1.8021 1.7874
The first 7 conduction levels, from the gap outwards: 3.2664 3.3732 3.3830 3.4148 3.4636 3.4671 3.4843

Pattern 3, reversed: 47 cycles, energy −848.1901 eV, root mean square force 0.776 eV/Å.

```
 spin component 1
 k-point     1 :       0.2500    0.2500    0.2500
  band No.  band energies     occupation
    443       2.0762      1.00000
    444       2.1181      1.00000
    445       2.1387      1.00000
    446       2.1892      1.00000
    447       2.2965      1.00000
    448       2.5929      1.00000
    449       3.3338      0.00000
    450       3.3656      0.00000
    451       3.3858      0.00000
    452       3.7059      0.00000
    453       3.7321      0.00000
    454       3.7767      0.00000
 spin component 2
 k-point     3 :       0.0000    0.0000    0.0000
  band No.  band energies     occupation
    347       1.0363      1.00000
    348       1.0448      1.00000
    349       1.0562      1.00000
    350       1.1088      1.00000
    351       1.1362      1.00000
    352       1.2247      1.00000
    353       3.0831      0.00000
    354       3.1155      0.00000
    355       3.1348      0.00000
    356       3.1665      0.00000
    357       3.1741      0.00000
    358       3.2692      0.00000
```
The first 13 valence levels, from the gap outwards: 2.5929 2.2965 2.1892 2.1387 2.1181 2.0762 2.0706 2.0170 2.0075 1.9764 1.9525 1.9466 1.9041
The first 7 conduction levels, from the gap outwards: 3.0831 3.1155 3.1348 3.1665 3.1741 3.2692 3.2789

| Pattern | Separation, forward (eV) | Reversed (eV) | Their mean (eV) | Less that at rest (meV) | Valence edge's shift (meV) | Conduction edge's shift (meV) |
| --- | --- | --- | --- | --- | --- | --- |
| 1 | 0.8390 | 0.7123 | 0.7756 | −457.9 | +338.3 | −119.5 |
| 2 | 0.5655 | 1.0425 | 0.8040 | −429.5 | +310.8 | −118.8 |
| 3 | 0.9713 | 0.5064 | 0.7388 | −494.7 | +387.9 | −106.8 |

The mean shift of the gap is −460.7 meV, with a standard error of 18.9 meV over the 3 patterns.

#### Main supercell at 600 K

Pattern 1, forward: 61 cycles, energy −843.8002 eV, root mean square force 0.939 eV/Å.

```
 spin component 1
 k-point     1 :       0.2500    0.2500    0.2500
  band No.  band energies     occupation
    443       2.1557      1.00000
    444       2.2435      1.00000
    445       2.2802      1.00000
    446       2.3986      1.00000
    447       2.4468      1.00000
    448       2.5326      1.00000
    449       3.3807      0.00000
    450       3.4965      0.00000
    451       3.5199      0.00000
    452       3.6153      0.00000
    453       3.6471      0.00000
    454       3.8072      0.00000
 spin component 2
 k-point     3 :       0.0000    0.0000    0.0000
  band No.  band energies     occupation
    347       1.1652      1.00000
    348       1.1786      1.00000
    349       1.2486      1.00000
    350       1.2902      1.00000
    351       1.5153      1.00000
    352       1.7182      1.00000
    353       3.1169      0.00000
    354       3.1301      0.00000
    355       3.1607      0.00000
    356       3.1741      0.00000
    357       3.2018      0.00000
    358       3.2171      0.00000
```
The first 13 valence levels, from the gap outwards: 2.5326 2.4468 2.3986 2.2802 2.2435 2.1557 2.1268 2.0895 2.0212 2.0047 1.9831 1.9537 1.8676
The first 7 conduction levels, from the gap outwards: 3.1169 3.1301 3.1607 3.1741 3.2018 3.2171 3.2369

Pattern 1, reversed: 59 cycles, energy −842.1981 eV, root mean square force 1.118 eV/Å.

```
 spin component 1
 k-point     1 :       0.2500    0.2500    0.2500
  band No.  band energies     occupation
    443       2.0852      1.00000
    444       2.1169      1.00000
    445       2.2014      1.00000
    446       2.3217      1.00000
    447       2.5258      1.00000
    448       2.7933      1.00000
    449       3.0370      0.00000
    450       3.3560      0.00000
    451       3.4221      0.00000
    452       3.5384      0.00000
    453       3.5865      0.00000
    454       3.6215      0.00000
 spin component 2
 k-point     3 :       0.0000    0.0000    0.0000
  band No.  band energies     occupation
    347       1.1787      1.00000
    348       1.2901      1.00000
    349       1.3430      1.00000
    350       1.3684      1.00000
    351       1.4819      1.00000
    352       1.6864      1.00000
    353       3.1373      0.00000
    354       3.1879      0.00000
    355       3.2992      0.00000
    356       3.3074      0.00000
    357       3.3743      0.00000
    358       3.3974      0.00000
```
The first 13 valence levels, from the gap outwards: 2.7933 2.5258 2.3217 2.2014 2.1169 2.0852 2.0620 1.9991 1.9565 1.9255 1.8977 1.8777 1.8538
The first 7 conduction levels, from the gap outwards: 3.1373 3.1879 3.2992 3.3074 3.3743 3.3974 3.4005

Pattern 2, forward: 54 cycles, energy −841.9128 eV, root mean square force 1.246 eV/Å.

```
 spin component 1
 k-point     1 :       0.2500    0.2500    0.2500
  band No.  band energies     occupation
    443       2.4387      1.00000
    444       2.4799      1.00000
    445       2.5054      1.00000
    446       2.5243      1.00000
    447       2.5823      1.00000
    448       2.6450      1.00000
    449       3.1994      0.00000
    450       3.3858      0.00000
    451       3.5014      0.00000
    452       3.5155      0.00000
    453       3.7188      0.00000
    454       3.8989      0.00000
 spin component 2
 k-point     3 :       0.0000    0.0000    0.0000
  band No.  band energies     occupation
    347       1.1774      1.00000
    348       1.2079      1.00000
    349       1.2940      1.00000
    350       1.3547      1.00000
    351       1.5327      1.00000
    352       1.5966      1.00000
    353       2.8745      0.00000
    354       2.9706      0.00000
    355       3.0085      0.00000
    356       3.0554      0.00000
    357       3.1351      0.00000
    358       3.1741      0.00000
```
The first 13 valence levels, from the gap outwards: 2.6450 2.5823 2.5243 2.5054 2.4799 2.4387 2.2134 2.1627 2.1263 2.0892 2.0168 1.9624 1.9149
The first 7 conduction levels, from the gap outwards: 2.8745 2.9706 3.0085 3.0554 3.1351 3.1741 3.2149

Pattern 2, reversed: 94 cycles, energy −841.6794 eV, root mean square force 1.183 eV/Å.

```
 spin component 1
 k-point     1 :       0.2500    0.2500    0.2500
  band No.  band energies     occupation
    443       2.0812      1.00000
    444       2.1227      1.00000
    445       2.2128      1.00000
    446       2.2705      1.00000
    447       2.4710      1.00000
    448       2.5017      1.00000
    449       2.9779      0.00000
    450       3.1521      0.00000
    451       3.4712      0.00000
    452       3.5466      0.00000
    453       3.5582      0.00000
    454       3.6743      0.00000
 spin component 2
 k-point     3 :       0.0000    0.0000    0.0000
  band No.  band energies     occupation
    347       1.2187      1.00000
    348       1.2407      1.00000
    349       1.2927      1.00000
    350       1.3399      1.00000
    351       1.4349      1.00000
    352       1.4940      1.00000
    353       3.2693      0.00000
    354       3.3281      0.00000
    355       3.3861      0.00000
    356       3.3952      0.00000
    357       3.4286      0.00000
    358       3.4473      0.00000
```
The first 13 valence levels, from the gap outwards: 2.5017 2.4710 2.2705 2.2128 2.1227 2.0812 2.0428 2.0101 1.9828 1.9114 1.8739 1.8328 1.7931
The first 7 conduction levels, from the gap outwards: 3.2693 3.3281 3.3861 3.3952 3.4286 3.4473 3.4910

Pattern 3, forward: 55 cycles, energy −842.7933 eV, root mean square force 1.080 eV/Å.

```
 spin component 1
 k-point     1 :       0.2500    0.2500    0.2500
  band No.  band energies     occupation
    443       2.0855      1.00000
    444       2.1088      1.00000
    445       2.1660      1.00000
    446       2.2368      1.00000
    447       2.3628      1.00000
    448       2.5872      1.00000
    449       3.3203      0.00000
    450       3.3371      0.00000
    451       3.3684      0.00000
    452       3.4347      0.00000
    453       3.5427      0.00000
    454       3.6887      0.00000
 spin component 2
 k-point     3 :       0.0000    0.0000    0.0000
  band No.  band energies     occupation
    347       1.3250      1.00000
    348       1.3860      1.00000
    349       1.4001      1.00000
    350       1.4944      1.00000
    351       1.5373      1.00000
    352       1.8147      1.00000
    353       3.2284      0.00000
    354       3.3530      0.00000
    355       3.3592      0.00000
    356       3.3924      0.00000
    357       3.4360      0.00000
    358       3.4565      0.00000
```
The first 13 valence levels, from the gap outwards: 2.5872 2.3628 2.2368 2.1660 2.1088 2.0855 2.0501 2.0043 1.9636 1.9194 1.8959 1.8478 1.8318
The first 7 conduction levels, from the gap outwards: 3.2284 3.3530 3.3592 3.3924 3.4360 3.4565 3.4722

Pattern 3, reversed: 86 cycles, energy −841.7088 eV, root mean square force 1.278 eV/Å.

```
 spin component 1
 k-point     1 :       0.2500    0.2500    0.2500
  band No.  band energies     occupation
    443       2.1423      1.00000
    444       2.1993      1.00000
    445       2.2394      1.00000
    446       2.3512      1.00000
    447       2.4224      1.00000
    448       2.9253      1.00000
    449       3.0886      0.00000
    450       3.2418      0.00000
    451       3.3706      0.00000
    452       3.7680      0.00000
    453       3.7894      0.00000
    454       3.8411      0.00000
 spin component 2
 k-point     3 :       0.0000    0.0000    0.0000
  band No.  band energies     occupation
    347       1.1396      1.00000
    348       1.1596      1.00000
    349       1.1719      1.00000
    350       1.2189      1.00000
    351       1.2420      1.00000
    352       1.3754      1.00000
    353       2.9773      0.00000
    354       2.9903      0.00000
    355       3.0510      0.00000
    356       3.0617      0.00000
    357       3.0974      0.00000
    358       3.1942      0.00000
```
The first 13 valence levels, from the gap outwards: 2.9253 2.4224 2.3512 2.2394 2.1993 2.1423 2.1293 2.1150 2.0880 2.0499 2.0289 2.0111 1.9836
The first 7 conduction levels, from the gap outwards: 2.9773 2.9903 3.0510 3.0617 3.0974 3.1942 3.2151

| Pattern | Separation, forward (eV) | Reversed (eV) | Their mean (eV) | Less that at rest (meV) | Valence edge's shift (meV) | Conduction edge's shift (meV) |
| --- | --- | --- | --- | --- | --- | --- |
| 1 | 0.5909 | 0.3693 | 0.4801 | −753.4 | +580.1 | −173.3 |
| 2 | 0.2776 | 0.7970 | 0.5373 | −696.3 | +490.5 | −205.7 |
| 3 | 0.7035 | 0.0585 | 0.3810 | −852.5 | +673.4 | −179.1 |

The mean shift of the gap is −767.4 meV, with a standard error of 45.7 meV over the 3 patterns.

### The small supercell, of 44 atoms

At rest its 400 electrons fill 224 and 176 bands in the two spins. VASP's settings, its cycles and its levels round the gap were:

```
ENCUT = 500
EDIFF = 1.3199999999999999e-05
NBANDS = 264
ISMEAR = 0
SIGMA = 0.02
ISPIN = 2
NUPDOWN = 48
LDAU = True
LDAUL = -1 2 2 2
LDAUU = 0.0 1.5 1.7 2.5
METAGGA = R2SCAN
LUSE_VDW = True
BPARAM = 11.95
CPARAM = 0.0093
ISYM = -1
```

```
       N       E                     dE             d eps       ncg     rms          rms(c)
DAV:   1    -0.427216688556E+03   -0.42722E+03   -0.28874E-04  4730   0.125E-01    0.184E-02
DAV:   2    -0.427216687403E+03    0.11526E-05   -0.22295E-05  3310   0.432E-02    0.160E-02
DAV:   3    -0.427216681997E+03    0.54065E-05   -0.69079E-06  2720   0.468E-02    0.116E-02
DAV:   4    -0.427216680872E+03    0.11243E-05   -0.62948E-06  2580   0.296E-02    0.110E-02
DAV:   5    -0.427216680881E+03   -0.92696E-08   -0.48863E-06  2460   0.273E-02    0.110E-02
DAV:   6    -0.427216680173E+03    0.70869E-06   -0.41336E-06  2400   0.240E-02    0.108E-02
DAV:   7    -0.427216680258E+03   -0.85078E-07   -0.36501E-06  2250   0.220E-02    0.109E-02
DAV:   8    -0.427216680494E+03   -0.23571E-06   -0.29990E-06  2130   0.189E-02    0.108E-02
DAV:   9    -0.427216679715E+03    0.77897E-06   -0.27120E-06  2130   0.179E-02    0.110E-02
DAV:  10    -0.427216684748E+03   -0.50334E-05   -0.62231E-06  2170   0.244E-02    0.108E-02
DAV:  11    -0.427216690102E+03   -0.53540E-05   -0.52107E-06  2130   0.206E-02    0.108E-02
DAV:  12    -0.427216705315E+03   -0.15213E-04   -0.26314E-05  2370   0.370E-02    0.135E-02
DAV:  13    -0.427216694419E+03    0.10896E-04   -0.19176E-05  2370   0.448E-02
   1 F= -.42721669E+03 E0= -.42721669E+03  d E =-.322421E-29  mag=    48.0000
```

```
 spin component 1
 k-point     2 :       0.2500   -0.5000    0.0000
  band No.  band energies     occupation
    219       1.8417      1.00000
    220       1.8607      1.00000
    221       1.8793      1.00000
    222       1.9062      1.00000
    223       1.9423      1.00000
    224       2.0684      1.00000
    225       3.5111      0.00000
    226       3.5459      0.00000
    227       3.5731      0.00000
    228       3.6309      0.00000
    229       4.8555      0.00000
    230       4.8865      0.00000
 spin component 2
 k-point     3 :       0.0000    0.0000    0.0000
  band No.  band energies     occupation
    171       0.8231      1.00000
    172       0.8748      1.00000
    173       0.9042      1.00000
    174       0.9195      1.00000
    175       0.9544      1.00000
    176       1.0496      1.00000
    177       3.3144      0.00000
    178       3.3718      0.00000
    179       3.4246      0.00000
    180       3.4332      0.00000
    181       3.5003      0.00000
    182       3.5131      0.00000
```

In the supercell's zone the valence edge lies at (0.25, −0.5, 0) in spin 1, and the conduction edge at Γ in spin 2. The gap at rest is 3.3144 − 2.0684 = 1.2460 eV, the energy is −427.2167 eV, and the root mean square force 0.055 eV/Å.

Vibrations mix levels that are closer than a phonon's energy, which here reaches 38 meV. So each edge is followed as the mean of a group of levels, cut off at the widest spacing that starts within 38 meV of the edge and ends beyond 35 meV. That is one level for the valence edge, at 2.0684 eV, and one level for the conduction edge, at 3.3144 eV. Their separation at rest is 1.2460 eV, and its change is taken as the gap's shift.

#### Small supercell at 300 K

Pattern 1, forward: 51 cycles, energy −424.0559 eV, root mean square force 0.888 eV/Å.

```
 spin component 1
 k-point     2 :       0.2500   -0.5000    0.0000
  band No.  band energies     occupation
    219       1.9419      1.00000
    220       2.0311      1.00000
    221       2.0676      1.00000
    222       2.1656      1.00000
    223       2.2217      1.00000
    224       2.4395      1.00000
    225       3.4849      0.00000
    226       3.5426      0.00000
    227       3.7476      0.00000
    228       3.8799      0.00000
    229       4.8107      0.00000
    230       4.9933      0.00000
 spin component 2
 k-point     3 :       0.0000    0.0000    0.0000
  band No.  band energies     occupation
    171       0.9159      1.00000
    172       0.9517      1.00000
    173       0.9748      1.00000
    174       1.0705      1.00000
    175       1.1542      1.00000
    176       1.1952      1.00000
    177       3.1434      0.00000
    178       3.2010      0.00000
    179       3.2486      0.00000
    180       3.2658      0.00000
    181       3.2779      0.00000
    182       3.3519      0.00000
```

Pattern 1, reversed: 43 cycles, energy −424.5713 eV, root mean square force 0.594 eV/Å.

```
 spin component 1
 k-point     2 :       0.2500   -0.5000    0.0000
  band No.  band energies     occupation
    219       1.8305      1.00000
    220       1.8904      1.00000
    221       1.9325      1.00000
    222       1.9515      1.00000
    223       2.0376      1.00000
    224       2.1323      1.00000
    225       3.3604      0.00000
    226       3.4663      0.00000
    227       3.5718      0.00000
    228       3.6450      0.00000
    229       4.7085      0.00000
    230       4.9260      0.00000
 spin component 2
 k-point     3 :       0.0000    0.0000    0.0000
  band No.  band energies     occupation
    171       0.9594      1.00000
    172       0.9847      1.00000
    173       1.0545      1.00000
    174       1.1890      1.00000
    175       1.5294      1.00000
    176       1.6898      1.00000
    177       3.3865      0.00000
    178       3.4041      0.00000
    179       3.4561      0.00000
    180       3.5075      0.00000
    181       3.5710      0.00000
    182       3.6034      0.00000
```

Pattern 2, forward: 58 cycles, energy −424.6151 eV, root mean square force 0.667 eV/Å.

```
 spin component 1
 k-point     2 :       0.2500   -0.5000    0.0000
  band No.  band energies     occupation
    219       1.9361      1.00000
    220       2.0069      1.00000
    221       2.0349      1.00000
    222       2.1366      1.00000
    223       2.2035      1.00000
    224       2.4645      1.00000
    225       3.5483      0.00000
    226       3.5883      0.00000
    227       3.6375      0.00000
    228       4.0708      0.00000
    229       4.8674      0.00000
    230       4.9477      0.00000
 spin component 2
 k-point     3 :       0.0000    0.0000    0.0000
  band No.  band energies     occupation
    171       0.9248      1.00000
    172       1.0133      1.00000
    173       1.0935      1.00000
    174       1.1384      1.00000
    175       1.1618      1.00000
    176       1.2878      1.00000
    177       3.1522      0.00000
    178       3.1714      0.00000
    179       3.2485      0.00000
    180       3.3155      0.00000
    181       3.3648      0.00000
    182       3.4055      0.00000
```

Pattern 2, reversed: 38 cycles, energy −424.7204 eV, root mean square force 0.605 eV/Å.

```
 spin component 1
 k-point     2 :       0.2500   -0.5000    0.0000
  band No.  band energies     occupation
    219       1.8386      1.00000
    220       1.8674      1.00000
    221       1.9278      1.00000
    222       2.0388      1.00000
    223       2.2413      1.00000
    224       2.2910      1.00000
    225       3.1852      0.00000
    226       3.6152      0.00000
    227       3.6650      0.00000
    228       3.7338      0.00000
    229       4.5637      0.00000
    230       4.9741      0.00000
 spin component 2
 k-point     3 :       0.0000    0.0000    0.0000
  band No.  band energies     occupation
    171       0.9576      1.00000
    172       1.0188      1.00000
    173       1.0772      1.00000
    174       1.1861      1.00000
    175       1.2086      1.00000
    176       1.4670      1.00000
    177       3.1061      0.00000
    178       3.1932      0.00000
    179       3.2593      0.00000
    180       3.3522      0.00000
    181       3.3710      0.00000
    182       3.4242      0.00000
```

| Pattern | Separation, forward (eV) | Reversed (eV) | Their mean (eV) | Less that at rest (meV) | Valence edge's shift (meV) | Conduction edge's shift (meV) |
| --- | --- | --- | --- | --- | --- | --- |
| 1 | 0.7039 | 1.2542 | 0.9791 | −266.9 | +217.5 | −49.5 |
| 2 | 0.6877 | 0.8151 | 0.7514 | −494.6 | +309.3 | −185.2 |

The mean shift of the gap is −380.8 meV, with a standard error of 113.8 meV over the 2 patterns.

### Wider groups of levels

Displacements also make the edge's levels repel those a little further out. That narrows the gap in the real crystal too, but a supercell holds only a few of those levels, and one that happens to lie close can push far too hard. In a flat band the outermost level is also just that of the site which the displacements favour most. The mean of a wider group, cut off at the widest spacing between 0.15 and 0.35 eV from the edge, has none of these effects among its own levels, real or not, though it keeps those with deeper ones, and may take in other bands that move differently. Its difference from the edge's own shift is counted as an error. In the main supercell the wide groups have 13 and 7 of the valence and conduction levels, whose means lie 1.4592 eV apart at rest. In the small supercell the wide groups have 6 and 4 of the valence and conduction levels, whose means lie 1.4696 eV apart at rest.

| Supercell | T (K) | Pattern | Separation, forward (eV) | Reversed (eV) | Their mean less that at rest (meV) |
| --- | --- | --- | --- | --- | --- |
| Main | 0 | 1 | 1.3483 | 1.3981 | −86.0 |
| Main | 0 | 2 | 1.2295 | 1.4725 | −108.2 |
| Main | 0 | 3 | 1.4805 | 1.2724 | −82.8 |
| Main | 300 | 1 | 1.1820 | 1.3032 | −216.6 |
| Main | 300 | 2 | 1.0104 | 1.4079 | −250.1 |
| Main | 300 | 3 | 1.4107 | 1.0756 | −216.1 |
| Main | 600 | 1 | 1.0150 | 1.1762 | −363.6 |
| Main | 600 | 2 | 0.7802 | 1.3071 | −415.6 |
| Main | 600 | 3 | 1.3038 | 0.8773 | −368.7 |
| Small | 300 | 1 | 1.0701 | 1.4761 | −196.5 |
| Small | 300 | 2 | 1.0915 | 1.1936 | −327.0 |

### The amplitudes against DFT's forces

The displaced supercells also test the amplitudes. DFT's forces F do the work W = −F·u against the displacements u, which for harmonic motion is twice the energy E above rest. So 2E − W/2 is the quadratic part of DFT's energy, which should equal the potential's harmonic energy, and W/2 − E is the quartic part.

| T (K) | Pattern | Potential's harmonic energy (eV) | E, mean of the pair (eV) | W, mean of the pair (eV) | Quadratic part (eV) | Quartic part (eV) |
| --- | --- | --- | --- | --- | --- | --- |
| 0 | 1 | 1.317 | 1.833 | 3.721 | 1.806 | 0.027 |
| 0 | 2 | 1.317 | 2.048 | 4.260 | 1.965 | 0.082 |
| 0 | 3 | 1.317 | 1.881 | 3.858 | 1.834 | 0.047 |
| 300 | 1 | 3.446 | 5.698 | 11.711 | 5.541 | 0.157 |
| 300 | 2 | 3.446 | 6.276 | 12.992 | 6.057 | 0.220 |
| 300 | 3 | 3.446 | 5.915 | 12.468 | 5.595 | 0.319 |
| 600 | 1 | 6.591 | 11.279 | 23.844 | 10.636 | 0.643 |
| 600 | 2 | 6.591 | 12.482 | 26.810 | 11.559 | 0.923 |
| 600 | 3 | 6.591 | 12.027 | 26.294 | 10.908 | 1.120 |

The mean work over twice the potential's mean harmonic energy is r = 1.499 at 0 K, r = 1.798 at 300 K and r = 1.946 at 600 K. A ratio above 1, from either part, means that DFT's own amplitudes would be smaller. Their squares, and with them the shift, go as 1/√r at 0 K and nearer to 1/r when warm.

### Polar waves longer than the supercell

A periodic supercell holds no wave longer than itself, and so misses the long-range field of those longitudinal optical phonons, which binds a free electron and a free hole. That part is added by Fröhlich's model, to lowest order, over a sphere of wave vectors with the volume of the supercell's zone. Its radius is q = (6π²/2008)^(1/3) = 0.3090 Å⁻¹. A phonon of energy ħω and strength s moves an edge of mass m into the gap by s (e²k/π) [(n + 1) arctan(q/k) + (n/2) ln|(q − k)/(q + k)|], where k = √(2mω/ħ), n is its Bose occupation and e² = 14.400 eV Å. The second term, for absorption, works against the first, so this part need not grow on warming. Its singularity at q = k is rounded off over a tenth of k.

The phonons and strengths are the poles of the inverse of the direction-averaged permittivity, from this structure's Born charges, modes at Γ and electronic permittivity, ε∞ = 3.647. Those three are taken from the calculation of the permittivity and Born charges, by perturbation theory and finite displacements. The strengths add up to 0.1247, which is 1/ε∞ less the inverse of the static permittivity. The bands' curvatures are second differences of VASP's r²SCAN levels in the relaxed structure, at each edge and 0.05 Å⁻¹ to either side of it:

| Inverse mass (1/mₑ) | Along x | Along y | Along z |
| --- | --- | --- | --- |
| Holes | 0.084 | 0.299 | 0.010 |
| Electrons | 0.105 | 0.052 | 0.031 |

The masses are the inverses of these, and are capped at 50 electron masses. An inverse mass under 0.1 means that the level moves by under 1 meV over that step, or the wrong way, so it shows little more than that the band is flat there. The formula is averaged over 400 directions d, along each of which the inverse mass is the sum of d²/m over x, y and z. Those masses are from a run without a U that started from parallel spins, and the permittivity has its own calculation's spin order and U, so they need not be of the supercell's electronic state.

| Phonon (meV) | Strength s | Hole at 0 K (meV) | Electron at 0 K (meV) | Hole at 300 K (meV) | Electron at 300 K (meV) | Hole at 600 K (meV) | Electron at 600 K (meV) |
| --- | --- | --- | --- | --- | --- | --- | --- |
| 5.48 | 0.0002 | 0.1 | 0.1 | 0.4 | 0.4 | 0.7 | 0.7 |
| 10.93 | 0.0002 | 0.2 | 0.2 | 0.2 | 0.2 | 0.4 | 0.2 |
| 12.05 | 0.0001 | 0.1 | 0.1 | 0.1 | 0.1 | 0.2 | 0.1 |
| 12.32 | 0.0003 | 0.3 | 0.3 | 0.4 | 0.3 | 0.5 | 0.2 |
| 12.63 | 0.0003 | 0.2 | 0.3 | 0.3 | 0.2 | 0.4 | 0.1 |
| 14.01 | 0.0002 | 0.2 | 0.2 | 0.2 | 0.1 | 0.2 | 0.0 |
| 15.43 | 0.0003 | 0.2 | 0.3 | 0.3 | 0.1 | 0.3 | 0.0 |
| 15.72 | 0.0002 | 0.1 | 0.2 | 0.2 | 0.1 | 0.2 | 0.0 |
| 16.32 | 0.0012 | 1.1 | 1.2 | 1.1 | 0.6 | 1.3 | −0.2 |
| 16.66 | 0.0004 | 0.3 | 0.4 | 0.4 | 0.2 | 0.4 | −0.1 |
| 16.80 | 0.0024 | 2.2 | 2.5 | 2.3 | 1.2 | 2.5 | −0.5 |
| 18.41 | 0.0002 | 0.2 | 0.3 | 0.2 | 0.1 | 0.2 | −0.1 |
| 18.61 | 0.0005 | 0.5 | 0.5 | 0.5 | 0.3 | 0.5 | −0.1 |
| 18.88 | 0.0016 | 1.5 | 1.7 | 1.5 | 0.8 | 1.5 | −0.4 |
| 19.85 | 0.0016 | 1.5 | 1.7 | 1.5 | 0.9 | 1.4 | −0.4 |
| 20.33 | 0.0003 | 0.3 | 0.3 | 0.3 | 0.2 | 0.2 | −0.1 |
| 20.46 | 0.0008 | 0.8 | 0.9 | 0.7 | 0.4 | 0.7 | −0.2 |
| 20.58 | 0.0002 | 0.2 | 0.2 | 0.2 | 0.1 | 0.2 | 0.0 |
| 20.85 | 0.0003 | 0.3 | 0.3 | 0.3 | 0.2 | 0.3 | −0.1 |
| 21.49 | 0.0002 | 0.1 | 0.2 | 0.1 | 0.1 | 0.1 | 0.0 |
| 22.48 | 0.0005 | 0.5 | 0.6 | 0.5 | 0.3 | 0.4 | −0.1 |
| 22.64 | 0.0006 | 0.6 | 0.6 | 0.5 | 0.4 | 0.4 | −0.1 |
| 23.11 | 0.0004 | 0.4 | 0.5 | 0.4 | 0.3 | 0.3 | −0.1 |
| 23.53 | 0.0018 | 1.8 | 2.1 | 1.6 | 1.2 | 1.4 | −0.2 |
| 24.49 | 0.0001 | 0.1 | 0.2 | 0.1 | 0.1 | 0.1 | 0.0 |
| 24.76 | 0.0005 | 0.5 | 0.5 | 0.4 | 0.3 | 0.3 | 0.0 |
| 25.13 | 0.0001 | 0.1 | 0.1 | 0.1 | 0.1 | 0.1 | 0.0 |
| 25.20 | 0.0001 | 0.1 | 0.2 | 0.1 | 0.1 | 0.1 | 0.0 |
| 25.93 | 0.0003 | 0.3 | 0.3 | 0.2 | 0.2 | 0.2 | 0.0 |
| 26.10 | 0.0012 | 1.2 | 1.4 | 1.1 | 0.9 | 0.8 | 0.1 |
| 26.73 | 0.0012 | 1.2 | 1.4 | 1.1 | 0.9 | 0.8 | 0.1 |
| 27.09 | 0.0002 | 0.2 | 0.2 | 0.2 | 0.1 | 0.1 | 0.0 |
| 27.13 | 0.0008 | 0.9 | 1.0 | 0.8 | 0.6 | 0.6 | 0.1 |
| 27.30 | 0.0003 | 0.3 | 0.3 | 0.2 | 0.2 | 0.2 | 0.0 |
| 27.67 | 0.0004 | 0.4 | 0.4 | 0.3 | 0.3 | 0.2 | 0.0 |
| 27.94 | 0.0010 | 1.0 | 1.1 | 0.9 | 0.8 | 0.7 | 0.1 |
| 28.17 | 0.0008 | 0.8 | 0.9 | 0.7 | 0.6 | 0.5 | 0.1 |
| 28.39 | 0.0001 | 0.1 | 0.2 | 0.1 | 0.1 | 0.1 | 0.0 |
| 28.61 | 0.0004 | 0.4 | 0.5 | 0.4 | 0.3 | 0.3 | 0.1 |
| 28.87 | 0.0003 | 0.3 | 0.3 | 0.2 | 0.2 | 0.2 | 0.1 |
| 29.00 | 0.0006 | 0.6 | 0.7 | 0.5 | 0.5 | 0.4 | 0.1 |
| 29.10 | 0.0003 | 0.3 | 0.4 | 0.3 | 0.3 | 0.2 | 0.1 |
| 29.47 | 0.0002 | 0.2 | 0.3 | 0.2 | 0.2 | 0.1 | 0.1 |
| 29.88 | 0.0001 | 0.1 | 0.1 | 0.1 | 0.1 | 0.1 | 0.0 |
| 30.28 | 0.0004 | 0.4 | 0.5 | 0.4 | 0.3 | 0.3 | 0.1 |
| 30.85 | 0.0003 | 0.4 | 0.4 | 0.3 | 0.3 | 0.2 | 0.1 |
| 32.16 | 0.0010 | 1.0 | 1.1 | 0.9 | 0.9 | 0.6 | 0.4 |
| 32.55 | 0.0004 | 0.4 | 0.4 | 0.3 | 0.3 | 0.2 | 0.1 |
| 33.54 | 0.0034 | 3.6 | 4.1 | 3.2 | 3.2 | 2.3 | 1.5 |
| 33.79 | 0.0014 | 1.5 | 1.6 | 1.3 | 1.3 | 1.0 | 0.6 |
| 33.87 | 0.0001 | 0.1 | 0.2 | 0.1 | 0.1 | 0.1 | 0.1 |
| 34.06 | 0.0047 | 5.0 | 5.7 | 4.4 | 4.5 | 3.3 | 2.2 |
| 34.22 | 0.0025 | 2.7 | 3.0 | 2.3 | 2.4 | 1.7 | 1.2 |
| 34.44 | 0.0003 | 0.3 | 0.3 | 0.3 | 0.3 | 0.2 | 0.1 |
| 34.71 | 0.0036 | 3.8 | 4.3 | 3.4 | 3.5 | 2.5 | 1.8 |
| 34.77 | 0.0007 | 0.7 | 0.8 | 0.6 | 0.6 | 0.5 | 0.3 |
| 34.95 | 0.0002 | 0.2 | 0.2 | 0.2 | 0.2 | 0.1 | 0.1 |
| 35.21 | 0.0022 | 2.3 | 2.6 | 2.1 | 2.1 | 1.5 | 1.1 |
| 35.54 | 0.0002 | 0.2 | 0.2 | 0.1 | 0.2 | 0.1 | 0.1 |
| 35.87 | 0.0017 | 1.8 | 2.0 | 1.6 | 1.7 | 1.2 | 0.9 |
| 36.36 | 0.0017 | 1.8 | 2.1 | 1.6 | 1.7 | 1.2 | 1.0 |
| 36.96 | 0.0018 | 1.9 | 2.2 | 1.7 | 1.8 | 1.3 | 1.1 |
| 37.93 | 0.0030 | 3.3 | 3.6 | 2.9 | 3.1 | 2.2 | 1.9 |
| 38.25 | 0.0028 | 3.0 | 3.4 | 2.7 | 2.9 | 2.0 | 1.8 |
| 38.56 | 0.0020 | 2.2 | 2.5 | 2.0 | 2.1 | 1.5 | 1.4 |
| 39.05 | 0.0078 | 8.5 | 9.5 | 7.7 | 8.2 | 5.8 | 5.4 |
| 39.51 | 0.0001 | 0.1 | 0.2 | 0.1 | 0.1 | 0.1 | 0.1 |
| 39.69 | 0.0025 | 2.7 | 3.1 | 2.5 | 2.7 | 1.9 | 1.8 |
| 40.76 | 0.0006 | 0.7 | 0.8 | 0.6 | 0.7 | 0.5 | 0.5 |
| 41.75 | 0.0035 | 3.9 | 4.3 | 3.5 | 3.8 | 2.7 | 2.8 |
| 42.35 | 0.0025 | 2.8 | 3.1 | 2.6 | 2.8 | 2.0 | 2.0 |
| 42.63 | 0.0010 | 1.1 | 1.2 | 1.0 | 1.1 | 0.8 | 0.8 |
| 42.97 | 0.0020 | 2.2 | 2.5 | 2.0 | 2.2 | 1.6 | 1.7 |
| 44.03 | 0.0016 | 1.8 | 2.0 | 1.7 | 1.8 | 1.3 | 1.4 |
| 44.30 | 0.0021 | 2.4 | 2.6 | 2.2 | 2.4 | 1.7 | 1.8 |
| 45.44 | 0.0427 | 47.8 | 52.7 | 43.8 | 48.4 | 34.2 | 37.8 |
| Sum | 0.1247 | 133.5 | 149.2 | 122.2 | 123.2 | 97.2 | 73.6 |

Both edges move into the gap, so its shift is minus their sum. A band isn't parabolic over the whole sphere, so the sum is repeated with every mass halved and doubled, and the larger change is its error bar.

| T (K) | Shift of the gap (meV) | With the masses halved | Doubled | Error bar |
| --- | --- | --- | --- | --- |
| 0 | −282.7 | −247.8 | −309.6 | 34.9 |
| 300 | −245.3 | −236.4 | −270.9 | 25.6 |
| 600 | −170.8 | −205.8 | −199.2 | 35.0 |

Fröhlich's coupling constant, the sum of s e²k/2ħω averaged over directions, is 7.74 for holes and 10.17 for electrons with these masses. The carriers' calculation uses its own bands' thermally averaged masses and one effective phonon, so its constants differ.

### Thermal expansion

The supercells keep the static lattice. In the calculation of compression and biaxial strain, VASP's relaxations under pressure changed this polymorph's gap by dE/d ln V = 0.94 eV. The calculation of thermal expansion and heat capacity works to first order in the phonons' Grüneisen tensors, in the structure search's learned potential, which isn't PET-MAD. It gave the volume's expansion coefficient, in 10⁻⁶/K, as 49.8 at 100 K, 62.5 at 200 K, 66.1 at 300 K, 67.5 at 400 K and 68.5 at 600 K. That is joined by straight lines from zero at 0 K and integrated. This leaves out the expansion by zero-point motion, and takes the cell to swell in the shape in which it shrinks under pressure.

| T (K) | ΔV/V | Shift of the gap (meV) |
| --- | --- | --- |
| 300 | 0.01453 | 0.94 eV × 0.01453 = +13.7 |
| 600 | 0.03481 | 0.94 eV × 0.03481 = +32.9 |

### Error bars and the sum

The sampling error is the standard error over the patterns. The error from the choice of levels is the difference from the wide groups' mean shifts, of −92.3 meV at 0 K, −227.6 meV at 300 K and −382.6 meV at 600 K. The error from the size is the difference between the two supercells' wide groups at 300 K, |−227.6 − (−261.8)| = 34.2 meV, or that difference's standard error of 66.3 meV if it is more. It includes the smaller supercell's sampling noise and its coarser sum over the electrons' wave vectors, and tests no direction in which the two are equally long. At another temperature it is multiplied by the ratio of the wide groups' shifts, capped at 2. The error from the amplitudes is the shift times |1/√r − 1| at 0 K, and times |1/r − 1| above.

| T (K) | Sampling (meV) | Choice of levels (meV) | Supercell's size, by the wider groups (meV) | Amplitudes (meV) | In quadrature (meV) | DFT's restoring work over the harmonic one |
| --- | --- | --- | --- | --- | --- | --- |
| 0 | 24.2 | 77.9 | 26.9 | 31.2 | 91.4 | 1.50 |
| 300 | 18.9 | 233.1 | 66.3 | 204.4 | 317.6 | 1.80 |
| 600 | 45.7 | 384.8 | 111.4 | 373.0 | 549.3 | 1.95 |

The parts add up as follows, and their bars in quadrature.

| T (K) | In the supercell (meV) | By longer polar waves (meV) | By expansion (meV) | In all (meV) |
| --- | --- | --- | --- | --- |
| 0 | −170 ± 91 | −283 ± 35 | 0 | −453 ± 98 |
| 300, with strained bonds | −461 ± 318 | −245 ± 26 | +14 | −692 ± 319 |
| 600, with strained bonds | −767 ± 549 | −171 ± 35 | +33 | −905 ± 550 |

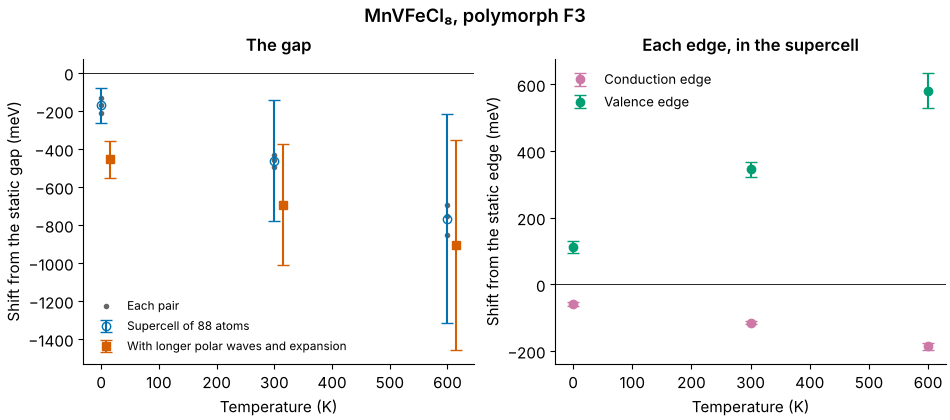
The gap's shift from its value with the atoms at rest, with its error bars (left), and each edge's shift in the main supercell, with its standard error (right). Points of one temperature are set a little apart. The harmonic points at 300 and 600 K have strained bonds.

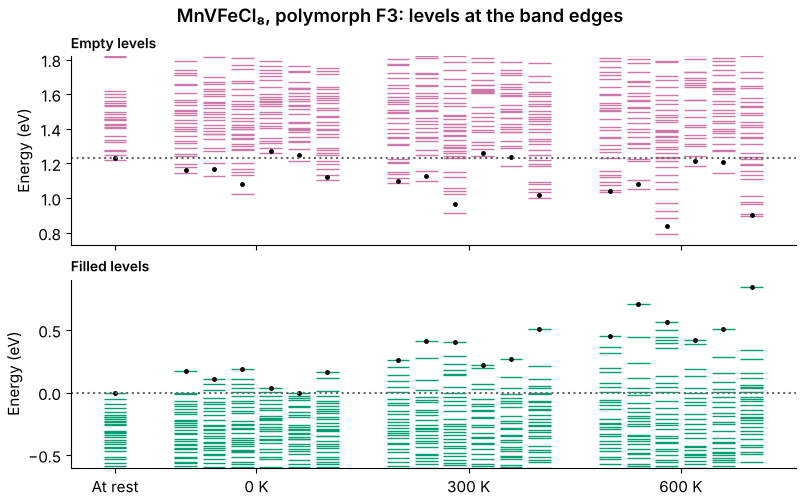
The levels at each band edge's wave vector in the main supercell, at rest and in each displaced arrangement that is used, measured from the highest filled level at rest. Black dots are the means that stand for the edges, and the dotted lines are those at rest.

### Limits

No bar covers the functional's error in the coupling, or the error of the expansion's part. Self-trapping, spin disorder and spin–orbit coupling are left out. Each edge is followed at one wave vector and in one spin, and another may pass it.

The valence edge lies among many close levels, so its outermost ones pick out whichever sites the displacements favour. Reversal doesn't cancel that, and it grows with the supercell. Its wider group moves by +58, +144 and +242 meV, which that edge's standard errors don't cover, and the error from the choice of levels is one-sided, towards a smaller shift.

The conduction edge lies among many close levels, so its outermost ones pick out whichever sites the displacements favour. Reversal doesn't cancel that, and it grows with the supercell. Its wider group moves by −34, −83 and −141 meV, which that edge's standard errors don't cover, and the error from the choice of levels is one-sided, towards a smaller shift.

10 of the supercell's 261 modes are imaginary or under 0.25 THz in the potential. They are given no amplitude, so their part of the harmonic shift is missing and no bar covers it.

The highest filled and the lowest empty level come within 0.15 eV of each other in 1 of 6 arrangements at 600 K. The least gap among them is 0.04 eV. So that row is beyond what frozen displacements can describe well.

The potential has no minimum at this structure, as relaxing moved its atoms by up to 0.40 Å. Its curvatures were taken at DFT's positions, where its forces reach 1.55 eV/Å, and no dynamics was run in it. It has no spins.

At 0, 300 and 600 K DFT's restoring work is over 1.25 times the harmonic one. The amplitudes' error is then one-sided, towards a smaller shift. Rows where it is over 1.5 times are marked as strained. At 600 K the most shortened contact, Cl–Mn, closes from 2.60 to 1.97 Å.

Fröhlich's coupling constant is 7.7 for holes and 10.2 for electrons, from the masses at the very edges and summed over all polar phonons (thermally averaged masses and one effective phonon, as used for mobility, give other values). The longer polar waves are taken only to lowest order, which no bar covers.

The longer polar waves' part is for a free electron and a free hole, and would be smaller for a bound pair. Its bar is from halving and doubling the masses. They come from a run without a U that started from parallel spins, so this state's own may lie outside that range.

The expansion by zero-point motion is left out.

### Wall time and hardware

Phonons by finite displacements in PET-MAD, supercells of 88 and 44 atoms: 58 s of wall time on 16 virtual x86-64 CPUs (AMD EPYC), loading included

## Molecular dynamics of MnVFeCl8, polymorph F3

Classical molecular dynamics in a learned interatomic potential, by velocity Verlet with stochastic rescaling of the velocities and of the cell, which sample the constant-temperature, constant-pressure ensemble. It asks whether the structure survives heat, where it melts, and how its atoms move. The nuclei are classical, which overstates the heat capacity and the expansion of light or stiffly bound atoms near room temperature, and understates their motion. The potential has no explicit electrons or spins. The runs last tens of picoseconds in small boxes, so surviving them shows that nothing happens quickly, and says nothing of slow decomposition.

Polymorph F3 has several orderings. Those run were F3-11 (64%) and F3-1 (36%), with the shares that they stand for at 300 K, by which the averages are weighted. No run is long enough for the orderings to come to equilibrium, so each keeps the one that it began with unless atoms are seen to move.

### Ordering F3-11

#### The box

Relaxed again in the learned potential, the cell has 44 atoms, with a = 6.791, b = 11.035 and c = 13.910 Å, α = 96.6°, β = 102.7° and γ = 95.6°. Its volume is 22.771 Å³ per atom, 0.2% less than in r²SCAN+rVV10. This is the smallest cell with its shortest edges, and all directions below refer to it.

| Atom | Element | x | y | z |
| --- | --- | --- | --- | --- |
| 1 | Cl | 0.7789 | 0.8889 | 0.6543 |
| 2 | Cl | 0.6932 | 0.0879 | 0.8438 |
| 3 | Cl | 0.3065 | 0.9118 | 0.1573 |
| 4 | Cl | 0.8246 | 0.8383 | 0.2186 |
| 5 | Cl | 0.4167 | 0.6548 | 0.5242 |
| 6 | Cl | 0.6614 | 0.1374 | 0.2868 |
| 7 | Cl | 0.3390 | 0.8632 | 0.7133 |
| 8 | Cl | 0.1800 | 0.1617 | 0.7819 |
| 9 | Cl | 0.5592 | 0.9045 | 0.4164 |
| 10 | Cl | 0.4418 | 0.0942 | 0.5802 |
| 11 | Cl | 0.4200 | 0.1442 | 0.0401 |
| 12 | Cl | 0.4638 | 0.6064 | 0.0995 |
| 13 | Cl | 0.2244 | 0.1111 | 0.3453 |
| 14 | Cl | 0.5888 | 0.3449 | 0.4768 |
| 15 | Cl | 0.5775 | 0.8546 | 0.9618 |
| 16 | Cl | 0.5328 | 0.3937 | 0.9006 |
| 17 | Cl | 0.2762 | 0.3881 | 0.6532 |
| 18 | Cl | 0.1918 | 0.5871 | 0.8430 |
| 19 | Cl | 0.8045 | 0.4113 | 0.1559 |
| 20 | Cl | 0.3247 | 0.3385 | 0.2196 |
| 21 | Cl | 0.9129 | 0.1544 | 0.5226 |
| 22 | Cl | 0.1601 | 0.6352 | 0.2862 |
| 23 | Cl | 0.8378 | 0.3613 | 0.7126 |
| 24 | Cl | 0.6797 | 0.6617 | 0.7823 |
| 25 | Cl | 0.0579 | 0.4047 | 0.4173 |
| 26 | Cl | 0.9428 | 0.5942 | 0.5817 |
| 27 | Cl | 0.9195 | 0.6436 | 0.0398 |
| 28 | Cl | 0.9658 | 0.1063 | 0.1002 |
| 29 | Cl | 0.7222 | 0.6114 | 0.3439 |
| 30 | Cl | 0.0874 | 0.8436 | 0.4760 |
| 31 | Cl | 0.0761 | 0.3541 | 0.9612 |
| 32 | Cl | 0.0342 | 0.8936 | 0.9012 |
| 33 | V | 0.3177 | 0.1238 | 0.1950 |
| 34 | V | 0.5702 | 0.1240 | 0.4409 |
| 35 | V | 0.8162 | 0.6232 | 0.1948 |
| 36 | V | 0.9330 | 0.3759 | 0.5578 |
| 37 | Mn | 0.5515 | 0.6243 | 0.9283 |
| 38 | Mn | 0.4415 | 0.3760 | 0.0702 |
| 39 | Mn | 0.0524 | 0.1237 | 0.9283 |
| 40 | Mn | 0.9441 | 0.8754 | 0.0701 |
| 41 | Fe | 0.6767 | 0.8744 | 0.8032 |
| 42 | Fe | 0.4365 | 0.8731 | 0.5582 |
| 43 | Fe | 0.1768 | 0.3743 | 0.8031 |
| 44 | Fe | 0.0701 | 0.6261 | 0.4402 |

It was repeated 3×2×1 times, which gives 264 atoms and a box 13.4 Å wide at its narrowest. The time step was 3 fs, set by the lightest atom.

#### Heating until it flows

Three independent runs began at 100 K and were heated at 20 K/ps at zero pressure, with the cell free to change size and shape. The first run's table has every element. Each row is a mean over 2 ps. An element's order is the projection of its 20 strongest Bragg amplitudes on those of the crystal at rest, Re Σ F(hkl) F₀(hkl)* / Σ |F₀(hkl)|². Vibration lowers it gently, and melting takes it to 0. Its move is the mean squared shift, in Å², of its atoms' mean positions since two rows before. The order counts as lost from where its mean over the atoms stays under 0.25, which sliding layers or turning groups can bring about too. The box flows from where every element's move stays over 1.5 Å².

| T (K) | Enthalpy (meV/atom) | V (Å³/atom) | Cl order | V order | Mn order | Fe order | Mean order | Cl move | V move | Mn move | Fe move |
| --- | --- | --- | --- | --- | --- | --- | --- | --- | --- | --- | --- |
| 120 | 0.0 | 22.929 | 0.97 | 0.99 | 0.99 | 0.98 | 0.97 | 0.00 | 0.00 | 0.00 | 0.00 |
| 160 | 10.6 | 22.891 | 0.95 | 0.99 | 0.98 | 0.98 | 0.96 | 0.00 | 0.00 | 0.00 | 0.00 |
| 199 | 19.4 | 23.049 | 0.95 | 0.98 | 0.98 | 0.97 | 0.96 | 0.00 | 0.00 | 0.00 | 0.00 |
| 239 | 28.7 | 23.148 | 0.93 | 0.98 | 0.97 | 0.97 | 0.95 | 0.00 | 0.00 | 0.00 | 0.00 |
| 279 | 40.9 | 23.236 | 0.92 | 0.97 | 0.96 | 0.96 | 0.93 | 0.00 | 0.00 | 0.00 | 0.00 |
| 319 | 53.2 | 23.274 | 0.90 | 0.96 | 0.96 | 0.95 | 0.92 | 0.00 | 0.00 | 0.00 | 0.00 |
| 358 | 61.6 | 23.367 | 0.89 | 0.96 | 0.95 | 0.95 | 0.91 | 0.00 | 0.00 | 0.00 | 0.00 |
| 398 | 74.2 | 23.484 | 0.88 | 0.96 | 0.95 | 0.94 | 0.90 | 0.00 | 0.00 | 0.00 | 0.00 |
| 438 | 87.5 | 23.448 | 0.87 | 0.95 | 0.95 | 0.94 | 0.89 | 0.00 | 0.00 | 0.00 | 0.00 |
| 478 | 96.3 | 23.448 | 0.88 | 0.95 | 0.94 | 0.94 | 0.90 | 0.00 | 0.00 | 0.01 | 0.00 |
| 518 | 103.7 | 23.678 | 0.87 | 0.96 | 0.94 | 0.94 | 0.89 | 0.00 | 0.00 | 0.01 | 0.00 |
| 557 | 115.8 | 23.580 | 0.86 | 0.95 | 0.94 | 0.93 | 0.88 | 0.00 | 0.00 | 0.00 | 0.00 |
| 597 | 126.4 | 23.755 | 0.86 | 0.95 | 0.93 | 0.93 | 0.88 | 0.00 | 0.00 | 0.00 | 0.00 |
| 637 | 139.0 | 23.610 | 0.85 | 0.94 | 0.92 | 0.93 | 0.87 | 0.00 | 0.00 | 0.00 | 0.00 |
| 677 | 147.2 | 23.884 | 0.84 | 0.94 | 0.93 | 0.92 | 0.86 | 0.00 | 0.00 | 0.00 | 0.00 |
| 716 | 161.0 | 24.240 | 0.81 | 0.93 | 0.91 | 0.91 | 0.84 | 0.01 | 0.00 | 0.01 | 0.01 |
| 756 | 175.7 | 24.257 | 0.80 | 0.92 | 0.91 | 0.88 | 0.83 | 0.01 | 0.00 | 0.01 | 0.01 |
| 796 | 187.5 | 24.438 | 0.80 | 0.92 | 0.91 | 0.90 | 0.83 | 0.00 | 0.00 | 0.01 | 0.01 |
| 836 | 196.5 | 24.298 | 0.81 | 0.93 | 0.91 | 0.90 | 0.84 | 0.01 | 0.00 | 0.01 | 0.01 |
| 876 | 205.8 | 24.163 | 0.80 | 0.92 | 0.89 | 0.90 | 0.83 | 0.01 | 0.00 | 0.01 | 0.01 |
| 915 | 222.1 | 24.651 | 0.77 | 0.91 | 0.89 | 0.88 | 0.80 | 0.01 | 0.00 | 0.01 | 0.01 |
| 955 | 227.8 | 24.923 | 0.75 | 0.90 | 0.87 | 0.87 | 0.78 | 0.01 | 0.01 | 0.02 | 0.01 |
| 995 | 236.7 | 24.939 | 0.74 | 0.89 | 0.87 | 0.85 | 0.77 | 0.01 | 0.01 | 0.02 | 0.01 |
| 1035 | 249.9 | 25.337 | 0.71 | 0.89 | 0.85 | 0.84 | 0.75 | 0.01 | 0.01 | 0.03 | 0.02 |
| 1074 | 264.0 | 25.535 | 0.70 | 0.88 | 0.84 | 0.85 | 0.74 | 0.01 | 0.01 | 0.02 | 0.02 |
| 1114 | 284.9 | 25.637 | 0.66 | 0.87 | 0.83 | 0.80 | 0.71 | 0.02 | 0.01 | 0.03 | 0.03 |
| 1154 | 286.5 | 25.688 | 0.67 | 0.87 | 0.82 | 0.81 | 0.71 | 0.03 | 0.01 | 0.04 | 0.03 |
| 1194 | 309.6 | 25.883 | 0.64 | 0.85 | 0.74 | 0.80 | 0.68 | 0.03 | 0.02 | 0.24 | 0.05 |
| 1234 | 344.7 | 26.646 | 0.53 | 0.80 | 0.68 | 0.69 | 0.59 | 0.13 | 0.07 | 1.00 | 0.26 |
| 1273 | 370.0 | 27.313 | 0.40 | 0.70 | 0.57 | 0.53 | 0.46 | 0.66 | 0.31 | 1.54 | 0.78 |
| 1313 | 394.1 | 28.989 | 0.25 | 0.53 | 0.48 | 0.41 | 0.31 | 1.64 | 1.15 | 1.63 | 0.87 |
| 1353 | 442.1 | 30.615 | 0.07 | 0.28 | 0.24 | 0.17 | 0.11 | 4.05 | 1.74 | 4.50 | 3.67 |
| 1393 | 487.4 | 33.202 | 0.00 | 0.03 | 0.08 | 0.04 | 0.01 | 10.48 | 4.58 | 12.98 | 7.71 |
| 1433 | 500.2 | 34.217 | -0.01 | 0.07 | 0.03 | -0.01 | 0.00 | 16.18 | 7.88 | 19.27 | 12.26 |
| 1472 | 508.0 | 35.593 | 0.00 | 0.01 | 0.04 | 0.00 | 0.00 | 20.23 | 12.28 | 14.43 | 16.89 |
| 1512 | 522.0 | 36.204 | 0.00 | 0.03 | 0.03 | -0.02 | 0.01 | 28.43 | 19.58 | 23.14 | 28.22 |
| 1552 | 519.1 | 37.094 | 0.01 | 0.04 | 0.00 | -0.03 | 0.01 | 25.31 | 20.27 | 20.14 | 22.12 |

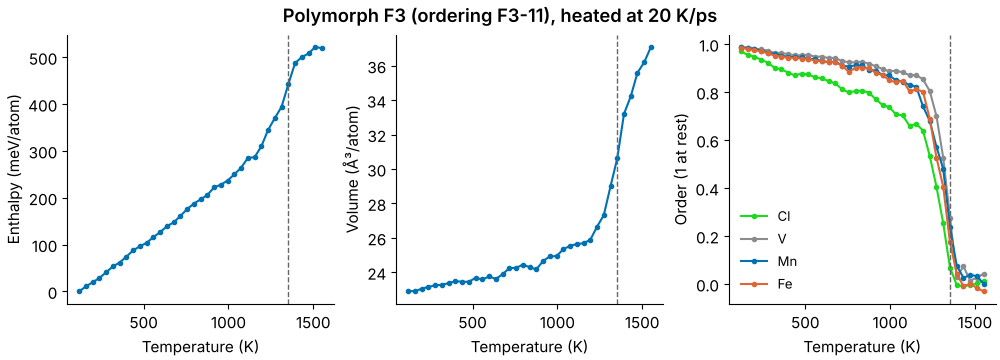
The enthalpy (from the first point), volume and each element's order as polymorph F3 (ordering F3-11) is heated at 20 K/ps in the learned potential. The dashed line, at 1353 K, is where the order's mean over the atoms falls under 0.25 for good.

Heated at 20 K/ps, the crystal lost its order at about 1353 K and flowed from there. A perfect crystal with no surface superheats at this rate, so it would melt below where it flowed.

Another run, with the order's mean over the atoms, and the least move among the elements:

| T (K) | Enthalpy (meV/atom) | V (Å³/atom) | Mean order | Move |
| --- | --- | --- | --- | --- |
| 120 | 0.0 | 22.960 | 0.98 | 0.00 |
| 160 | 9.6 | 23.038 | 0.97 | 0.00 |
| 199 | 19.6 | 23.091 | 0.96 | 0.00 |
| 239 | 30.9 | 23.087 | 0.95 | 0.00 |
| 279 | 41.0 | 23.174 | 0.95 | 0.00 |
| 319 | 50.0 | 23.218 | 0.94 | 0.00 |
| 358 | 61.2 | 23.291 | 0.93 | 0.00 |
| 398 | 70.8 | 23.388 | 0.92 | 0.00 |
| 438 | 83.7 | 23.530 | 0.92 | 0.00 |
| 478 | 96.9 | 23.636 | 0.91 | 0.00 |
| 518 | 106.6 | 23.846 | 0.89 | 0.00 |
| 557 | 120.6 | 24.008 | 0.89 | 0.00 |
| 597 | 129.0 | 23.789 | 0.88 | 0.00 |
| 637 | 143.1 | 24.288 | 0.87 | 0.00 |
| 677 | 151.7 | 24.431 | 0.86 | 0.00 |
| 716 | 158.6 | 24.212 | 0.84 | 0.00 |
| 756 | 178.8 | 24.546 | 0.84 | 0.00 |
| 796 | 186.2 | 24.844 | 0.83 | 0.00 |
| 836 | 197.3 | 24.929 | 0.82 | 0.00 |
| 876 | 210.9 | 24.837 | 0.80 | 0.00 |
| 915 | 224.1 | 24.743 | 0.80 | 0.01 |
| 955 | 236.8 | 25.029 | 0.78 | 0.01 |
| 995 | 234.5 | 25.280 | 0.78 | 0.01 |
| 1035 | 257.9 | 25.135 | 0.76 | 0.01 |
| 1074 | 266.1 | 25.104 | 0.75 | 0.01 |
| 1114 | 285.2 | 25.904 | 0.70 | 0.02 |
| 1154 | 298.1 | 26.076 | 0.70 | 0.02 |
| 1194 | 307.5 | 25.674 | 0.69 | 0.02 |
| 1234 | 321.7 | 26.021 | 0.67 | 0.03 |
| 1273 | 349.4 | 26.185 | 0.63 | 0.05 |
| 1313 | 387.4 | 27.588 | 0.45 | 0.34 |
| 1353 | 431.9 | 30.353 | 0.13 | 2.36 |
| 1393 | 462.4 | 33.744 | 0.01 | 5.41 |
| 1433 | 487.8 | 35.761 | 0.00 | 10.81 |
| 1472 | 517.1 | 38.033 | 0.00 | 12.30 |
| 1512 | 497.6 | 39.356 | 0.01 | 13.54 |
| 1552 | 538.7 | 39.113 | 0.00 | 12.99 |

Another run, with the order's mean over the atoms, and the least move among the elements:

| T (K) | Enthalpy (meV/atom) | V (Å³/atom) | Mean order | Move |
| --- | --- | --- | --- | --- |
| 120 | 0.0 | 22.931 | 0.98 | 0.00 |
| 160 | 10.0 | 23.044 | 0.97 | 0.00 |
| 199 | 22.9 | 23.188 | 0.96 | 0.00 |
| 239 | 31.6 | 23.080 | 0.95 | 0.00 |
| 279 | 40.3 | 23.074 | 0.94 | 0.00 |
| 319 | 47.2 | 23.038 | 0.94 | 0.00 |
| 358 | 59.6 | 23.302 | 0.93 | 0.00 |
| 398 | 73.1 | 23.276 | 0.92 | 0.00 |
| 438 | 79.7 | 23.535 | 0.91 | 0.00 |
| 478 | 96.1 | 23.575 | 0.90 | 0.00 |
| 518 | 103.2 | 23.623 | 0.89 | 0.00 |
| 557 | 114.9 | 23.676 | 0.89 | 0.00 |
| 597 | 131.5 | 24.090 | 0.88 | 0.00 |
| 637 | 142.7 | 24.054 | 0.86 | 0.00 |
| 677 | 155.3 | 23.693 | 0.86 | 0.00 |
| 716 | 159.7 | 24.058 | 0.86 | 0.00 |
| 756 | 169.9 | 24.086 | 0.85 | 0.00 |
| 796 | 183.7 | 23.910 | 0.84 | 0.00 |
| 836 | 197.0 | 23.911 | 0.81 | 0.00 |
| 876 | 209.8 | 24.565 | 0.80 | 0.01 |
| 915 | 209.0 | 24.469 | 0.80 | 0.01 |
| 955 | 235.3 | 25.191 | 0.77 | 0.01 |
| 995 | 249.7 | 25.170 | 0.76 | 0.01 |
| 1035 | 252.1 | 25.234 | 0.76 | 0.01 |
| 1074 | 260.5 | 25.071 | 0.77 | 0.01 |
| 1114 | 273.5 | 24.661 | 0.75 | 0.01 |
| 1154 | 303.1 | 25.345 | 0.71 | 0.01 |
| 1194 | 323.6 | 25.866 | 0.67 | 0.03 |
| 1234 | 325.0 | 26.026 | 0.65 | 0.03 |
| 1273 | 351.6 | 26.013 | 0.63 | 0.06 |
| 1313 | 358.4 | 26.264 | 0.63 | 0.05 |
| 1353 | 390.2 | 27.609 | 0.48 | 0.14 |
| 1393 | 442.1 | 29.933 | 0.23 | 0.97 |
| 1433 | 482.0 | 31.443 | 0.03 | 5.49 |
| 1472 | 487.3 | 33.665 | 0.00 | 10.35 |
| 1512 | 506.1 | 34.315 | 0.00 | 12.84 |
| 1552 | 520.5 | 35.488 | -0.01 | 12.55 |
| 1592 | 529.3 | 36.707 | 0.00 | 12.00 |

Read in the same way, the runs give:

| Run | Order lost (K) | Flows (K) |
| --- | --- | --- |
| 1 | 1353 | 1353 |
| 2 | 1353 | 1353 |
| 3 | 1393 | 1433 |

Over 3 independent heating runs the order was lost at 1366 ± 20 K. That error is the runs' scatter, and leaves out the potential's own. It is the standard error of the mean, or half the step between rows if that is larger.

#### The crystal beside its own melt

A second copy of the box was melted, and cooled to 960 K. That melt and the crystal were each followed there for 8 ps at zero pressure. The enthalpy is from the crystal at rest. Errors are from five blocks, and are doubled, since blocks so short are correlated.

|  | Enthalpy (meV/atom) | V (Å³/atom) |
| --- | --- | --- |
| Crystal | 269.5 ± 7.1 | 24.822 ± 0.228 |
| Melt | 390.1 ± 3.3 | 40.166 ± 1.127 |

So the difference in enthalpy at that temperature is 390.1 − 269.5 = 121 ± 8 meV per atom, and the volume changes by 40.166/24.822 − 1 = 62%. A melt that is thick at that temperature may not have had time to settle, which those errors leave out. So large a change suggests that the melt holds a gas, and the difference in enthalpy serves below only as a unit.

A surface takes away the barrier to melting, so such a melt was stacked on a slab of the crystal 40.5 Å thick, cut across the a axis where that leaves the least dipole. That gave 792 atoms, 75.1 Å long, with two interfaces of 325 Å². Copies settled for 4 ps at each temperature and then ran for 40 ps at zero pressure. Melting takes up heat and freezing gives it out, so the enthalpy shows which side grows. The table has it in meV per atom, from the mean of each run's first three values.

| Time (ps) | 780 K | 880 K | 970 K | 1070 K | 1170 K | 1270 K |
| --- | --- | --- | --- | --- | --- | --- |
| 1 | 6.2 | 1.6 | -0.1 | -1.1 | -11.0 | -9.1 |
| 3 | -1.5 | -3.6 | 1.2 | 0.8 | 3.7 | 1.3 |
| 5 | -4.7 | 2.0 | -1.1 | 0.4 | 7.3 | 7.9 |
| 7 | 0.6 | 2.1 | 2.3 | 3.3 | 8.5 | 7.4 |
| 9 | 0.5 | -1.3 | -1.9 | 10.3 | 16.1 | 19.8 |
| 11 | -3.2 | -2.0 | -4.9 | 7.6 | 18.4 | 23.3 |
| 13 | -6.1 | 0.0 | 2.1 | 4.5 | 31.6 | 30.8 |
| 15 | -4.7 | 0.0 | -0.5 | 14.1 | 34.2 | 42.6 |
| 17 | -5.7 | 4.1 | 0.3 | 11.4 | 36.5 | 45.4 |
| 19 | -3.7 | 8.3 | -1.9 | 14.9 | 42.0 | 44.1 |
| 21 | -2.0 | 6.8 | 1.9 | 14.4 | 47.9 | 37.6 |
| 23 | 1.4 | 5.8 | 8.1 | 19.4 | 49.6 | 34.9 |
| 25 | 0.5 | 9.2 | 1.9 | 26.4 | 59.9 | 42.8 |
| 27 | 0.3 | 5.6 | 1.8 | 26.5 | 52.2 | 41.3 |
| 29 | 3.6 | 6.3 | 8.2 | 34.0 | 56.4 | 44.2 |
| 31 | 3.5 | -0.5 | 1.9 | 39.3 | 50.3 | 40.2 |
| 33 | 1.1 | 0.7 | 9.3 | 43.3 | 53.3 | 43.5 |
| 35 | 2.1 | 6.3 | 3.3 | 49.4 | 57.8 | 34.1 |
| 37 | 0.5 | 5.5 | 2.0 | 43.9 | 54.1 | 44.7 |
| 39 | -4.6 | 3.4 | 7.8 | 46.7 | 52.5 | 45.7 |

The mean of the last three values, over the melt's excess enthalpy of 121 meV per atom, is the run's rise. It misses what melted sooner, so it can be small in a hot run whose slab has gone. Its error is from the scatter between successive values, taken 1.6 times since they are correlated. The table also gives the share of each element's atoms in the slab that ended within 1.5 Å of where they began, and the share of the melt's atoms within 0.7 Å of the crystal's lattice, carried on beyond its faces, at the start and at the end. A run melts if its rise is over 6% and over twice its error. If instead no element kept 30% of its places, its slab counts as gone, by melting while it settled, provided that a colder run melted. Otherwise it has only left its places, as sliding would do too. It grows if half the melt ends on the lattice, or if the enthalpy fell by 6% and the share on the lattice rose by 10 points, since a cold melt also gives out heat by relaxing.

| T (K) | Rise (%) | Cl kept (%) | V kept (%) | Mn kept (%) | Fe kept (%) | Melt on the lattice (%) | Verdict |
| --- | --- | --- | --- | --- | --- | --- | --- |
| 780 | -1 ± 2 | 96 | 100 | 98 | 94 | 6 to 4 | steady |
| 880 | 4 ± 3 | 82 | 90 | 85 | 83 | 5 to 2 | steady |
| 970 | 4 ± 4 | 68 | 73 | 62 | 67 | 3 to 6 | steady |
| 1070 | 39 ± 3 | 22 | 31 | 23 | 31 | 4 to 4 | melts |
| 1170 | 45 ± 4 | 0 | 2 | 0 | 0 | 2 to 1 | melts |
| 1270 | 34 ± 5 | 0 | 0 | 0 | 0 | 4 to 2 | melts |

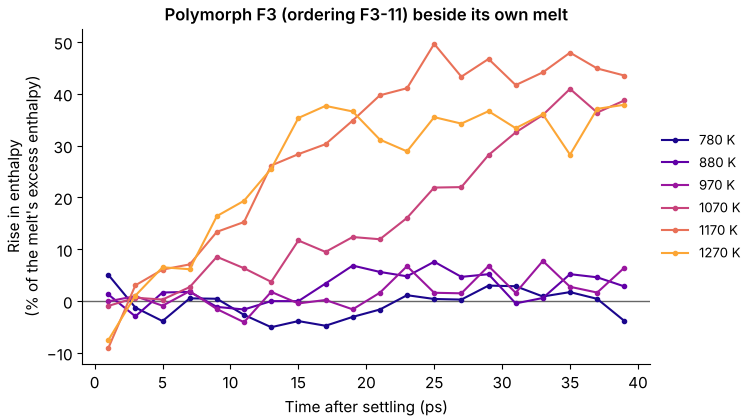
The enthalpy of a box of polymorph F3 (ordering F3-11) and its melt against time, at 6 temperatures, from each run's start and as a share of the melt's excess enthalpy. A rising line is melting, and a falling one is growth or a relaxing melt. A level line is a slab that neither melts nor grows, or one that has already gone.

Beside its own melt it melted from 1070 K, and at 970 K did not clearly melt in 40 ps. It was never seen to grow, so the melting point may be well below 1070 K, and below runs in which the slab stood. A complex crystal grows far more slowly than it melts, and a slab this thin can melt a little below the bulk. This is melting to a liquid of the same composition, and a real sample may first split into other compounds, which takes longer than any of these runs.

#### Runs at fixed temperatures

Independent runs began from the crystal at rest. Each settled for 10 ps and was measured for 20 ps at zero pressure, and then ran for 20 ps in its mean cell with a weak thermostat, so that the vibrations are undisturbed. The temperatures were chosen from the runs above. The enthalpy is measured from the crystal at rest, and errors are from five blocks.

| T set (K) | T found (K) | Enthalpy (meV/atom) | V (Å³/atom) | a (Å) | b (Å) | c (Å) | α (°) | β (°) | γ (°) |
| --- | --- | --- | --- | --- | --- | --- | --- | --- | --- |
| 300 | 297 | 77.8 ± 0.4 | 23.357 ± 0.029 | 6.920 ± 0.011 | 11.075 ± 0.011 | 13.969 ± 0.019 | 96.90 ± 0.23 | 102.32 ± 0.24 | 96.44 ± 0.17 |
| 475 | 475 | 125.7 ± 1.0 | 23.710 ± 0.047 | 6.879 ± 0.019 | 11.244 ± 0.041 | 14.061 ± 0.024 | 96.20 ± 0.15 | 102.85 ± 0.12 | 96.52 ± 0.20 |
| 650 | 647 | 173.2 ± 1.5 | 24.076 ± 0.039 | 6.909 ± 0.025 | 11.214 ± 0.030 | 14.293 ± 0.037 | 95.62 ± 0.12 | 103.85 ± 0.40 | 96.35 ± 0.26 |
| 800 | 810 | 219.2 ± 1.7 | 24.262 ± 0.054 | 7.029 ± 0.013 | 11.142 ± 0.030 | 14.237 ± 0.060 | 96.86 ± 0.26 | 103.07 ± 0.43 | 96.15 ± 0.24 |
| 975 | 973 | 269.4 ± 2.0 | 25.043 ± 0.048 | 7.073 ± 0.026 | 11.332 ± 0.083 | 14.383 ± 0.081 | 95.43 ± 0.19 | 103.67 ± 0.36 | 97.04 ± 0.25 |

A run that is still changing shows a drift. These are successive tenths of each measured stretch, as the enthalpy in meV per atom and V in Å³ per atom.

| Tenth | 300 K | 475 K | 650 K | 800 K | 975 K |
| --- | --- | --- | --- | --- | --- |
| 1 | 77.2, 23.275 | 127.5, 23.684 | 172.6, 23.902 | 219.7, 24.328 | 269.5, 24.928 |
| 2 | 75.7, 23.348 | 124.1, 23.751 | 173.1, 24.125 | 219.1, 24.486 | 267.8, 24.838 |
| 3 | 75.8, 23.465 | 124.2, 23.770 | 181.1, 24.185 | 220.7, 24.081 | 268.9, 25.207 |
| 4 | 79.6, 23.355 | 123.4, 23.959 | 175.4, 24.022 | 223.3, 24.070 | 263.0, 25.069 |
| 5 | 79.7, 23.297 | 124.9, 23.709 | 176.2, 24.192 | 222.4, 24.268 | 266.5, 24.978 |
| 6 | 76.8, 23.320 | 127.3, 23.539 | 166.8, 24.227 | 219.2, 24.210 | 262.5, 25.185 |
| 7 | 76.4, 23.331 | 124.6, 23.580 | 170.0, 24.047 | 223.9, 24.317 | 267.9, 25.389 |
| 8 | 79.1, 23.292 | 122.7, 23.629 | 179.0, 24.077 | 218.4, 24.306 | 279.9, 24.859 |
| 9 | 79.1, 23.392 | 128.2, 23.658 | 173.0, 24.110 | 210.5, 23.998 | 272.7, 24.775 |
| 10 | 78.6, 23.491 | 130.5, 23.826 | 165.2, 23.873 | 214.6, 24.556 | 275.3, 25.204 |

Straight lines were put through the runs at 300, 475, 650, 800 and 975 K. They take the two coldest runs, and further ones for as long as the framework stands, no element diffuses and the relaxed frame stays within 3 meV per atom of the coldest's (below). A line's slope is Σ (T − T̄) y / Σ (T − T̄)², where T is the temperature found and Σ (T − T̄)² = 284711 K². With y = ln V, the volume's expansion is 27.355/284711 = 96 ± 13 × 10⁻⁶/K. The same for a, b and c gives 38 ± 14, 22 ± 14 and 42 ± 9 × 10⁻⁶/K. With y the enthalpy in meV, the heat capacity is 80402/284711 = 0.2824 meV/K per atom, or 3.28 ± 0.05 k. The errors are from the blocks' errors, or from the points' scatter about the line where that is larger. These are means over that range with classical nuclei, and a classical harmonic crystal has exactly 3 k.

#### Whether it survives

The last frame of each run was relaxed at 0 K, cell and all. A crystal that only vibrated returns to its starting energy, one that gathered defects ends above it, and an end below it is a lower structure or distortion that this box can hold. The framework counts as standing if the order's mean over the atoms is over 0.2 and some element's is over 0.3.

| T (K) | Cl order | V order | Mn order | Fe order | Mean order | Relaxed energy (meV/atom) | Relaxed V (Å³/atom) | Atoms off their sites |
| --- | --- | --- | --- | --- | --- | --- | --- | --- |
| 300 | 0.94 | 0.98 | 0.97 | 0.97 | 0.95 | 0.0 | 22.771 | 0 |
| 475 | 0.88 | 0.95 | 0.94 | 0.94 | 0.90 | 0.0 | 22.773 | 0 |
| 650 | 0.84 | 0.94 | 0.92 | 0.92 | 0.86 | 0.0 | 22.778 | 0 |
| 800 | 0.82 | 0.93 | 0.91 | 0.91 | 0.84 | 0.0 | 22.775 | 0 |
| 975 | 0.73 | 0.89 | 0.87 | 0.84 | 0.77 | 0.0 | 22.770 | 0 |

The framework stood for 50 ps at 300, 475, 650, 800 and 975 K. Relaxed at 0 K, the last frame from 300, 475, 650, 800 and 975 K returned to the starting structure. No element's own diffusion was resolved while the framework stood.

#### Thermal motion

The atoms' paths were followed over the last 40 ps of each run.

The mean squared displacement of Cl, in Å²:

| Time (ps) | 300 K | 475 K | 650 K | 800 K | 975 K |
| --- | --- | --- | --- | --- | --- |
| 0.05 | 0.040 | 0.065 | 0.089 | 0.111 | 0.135 |
| 0.10 | 0.080 | 0.132 | 0.184 | 0.235 | 0.293 |
| 0.15 | 0.099 | 0.163 | 0.229 | 0.296 | 0.381 |
| 0.26 | 0.111 | 0.181 | 0.264 | 0.338 | 0.463 |
| 0.46 | 0.114 | 0.192 | 0.279 | 0.346 | 0.524 |
| 0.77 | 0.088 | 0.154 | 0.217 | 0.275 | 0.428 |
| 1.33 | 0.087 | 0.146 | 0.220 | 0.273 | 0.414 |
| 2.29 | 0.088 | 0.148 | 0.228 | 0.278 | 0.434 |
| 3.98 | 0.095 | 0.164 | 0.234 | 0.287 | 0.434 |
| 6.02 | 0.093 | 0.147 | 0.226 | 0.304 | 0.436 |
| 8.01 | 0.088 | 0.167 | 0.242 | 0.283 | 0.452 |
| 10.00 | 0.090 | 0.166 | 0.231 | 0.299 | 0.432 |
| 11.98 | 0.094 | 0.157 | 0.217 | 0.296 | 0.426 |
| 13.97 | 0.092 | 0.163 | 0.234 | 0.303 | 0.429 |
| 16.01 | 0.091 | 0.161 | 0.230 | 0.284 | 0.422 |

The mean squared displacement of V, in Å²:

| Time (ps) | 300 K | 475 K | 650 K | 800 K | 975 K |
| --- | --- | --- | --- | --- | --- |
| 0.05 | 0.024 | 0.039 | 0.053 | 0.068 | 0.083 |
| 0.10 | 0.046 | 0.075 | 0.104 | 0.134 | 0.167 |
| 0.15 | 0.069 | 0.111 | 0.152 | 0.195 | 0.246 |
| 0.26 | 0.084 | 0.135 | 0.193 | 0.245 | 0.333 |
| 0.46 | 0.084 | 0.144 | 0.202 | 0.248 | 0.384 |
| 0.77 | 0.062 | 0.114 | 0.157 | 0.198 | 0.308 |
| 1.33 | 0.061 | 0.102 | 0.150 | 0.185 | 0.289 |
| 2.29 | 0.061 | 0.104 | 0.160 | 0.186 | 0.307 |
| 3.98 | 0.065 | 0.119 | 0.166 | 0.199 | 0.299 |
| 6.02 | 0.064 | 0.104 | 0.157 | 0.211 | 0.304 |
| 8.01 | 0.060 | 0.114 | 0.171 | 0.196 | 0.315 |
| 10.00 | 0.060 | 0.121 | 0.154 | 0.217 | 0.308 |
| 11.98 | 0.068 | 0.108 | 0.140 | 0.216 | 0.285 |
| 13.97 | 0.062 | 0.116 | 0.170 | 0.212 | 0.278 |
| 16.01 | 0.063 | 0.123 | 0.161 | 0.205 | 0.290 |

The mean squared displacement of Mn, in Å²:

| Time (ps) | 300 K | 475 K | 650 K | 800 K | 975 K |
| --- | --- | --- | --- | --- | --- |
| 0.05 | 0.028 | 0.046 | 0.062 | 0.078 | 0.096 |
| 0.10 | 0.071 | 0.118 | 0.161 | 0.207 | 0.258 |
| 0.15 | 0.107 | 0.179 | 0.247 | 0.320 | 0.408 |
| 0.26 | 0.140 | 0.234 | 0.336 | 0.444 | 0.596 |
| 0.46 | 0.122 | 0.216 | 0.323 | 0.427 | 0.668 |
| 0.77 | 0.097 | 0.174 | 0.247 | 0.327 | 0.524 |
| 1.33 | 0.098 | 0.169 | 0.256 | 0.340 | 0.530 |
| 2.29 | 0.094 | 0.168 | 0.264 | 0.347 | 0.552 |
| 3.98 | 0.112 | 0.195 | 0.264 | 0.359 | 0.548 |
| 6.02 | 0.106 | 0.169 | 0.265 | 0.382 | 0.540 |
| 8.01 | 0.091 | 0.196 | 0.278 | 0.355 | 0.579 |
| 10.00 | 0.105 | 0.199 | 0.266 | 0.370 | 0.553 |
| 11.98 | 0.101 | 0.178 | 0.249 | 0.359 | 0.563 |
| 13.97 | 0.096 | 0.187 | 0.266 | 0.404 | 0.533 |
| 16.01 | 0.101 | 0.188 | 0.275 | 0.365 | 0.509 |

The mean squared displacement of Fe, in Å²:

| Time (ps) | 300 K | 475 K | 650 K | 800 K | 975 K |
| --- | --- | --- | --- | --- | --- |
| 0.05 | 0.026 | 0.041 | 0.057 | 0.072 | 0.087 |
| 0.10 | 0.060 | 0.094 | 0.133 | 0.171 | 0.213 |
| 0.15 | 0.088 | 0.138 | 0.198 | 0.258 | 0.329 |
| 0.26 | 0.112 | 0.174 | 0.262 | 0.342 | 0.466 |
| 0.46 | 0.102 | 0.163 | 0.247 | 0.324 | 0.515 |
| 0.77 | 0.079 | 0.136 | 0.196 | 0.262 | 0.425 |
| 1.33 | 0.078 | 0.127 | 0.201 | 0.257 | 0.407 |
| 2.29 | 0.079 | 0.125 | 0.203 | 0.261 | 0.432 |
| 3.98 | 0.084 | 0.143 | 0.213 | 0.276 | 0.444 |
| 6.02 | 0.083 | 0.130 | 0.210 | 0.291 | 0.434 |
| 8.01 | 0.078 | 0.147 | 0.215 | 0.267 | 0.441 |
| 10.00 | 0.072 | 0.137 | 0.220 | 0.269 | 0.418 |
| 11.98 | 0.086 | 0.135 | 0.203 | 0.273 | 0.444 |
| 13.97 | 0.085 | 0.142 | 0.212 | 0.302 | 0.462 |
| 16.01 | 0.085 | 0.137 | 0.207 | 0.271 | 0.405 |

U is the variance of an atom's position along one direction, for the atoms that kept to one site, with their mean position over each picosecond within 1 Å of it, and B = 8π²U is the thermal factor that diffraction would measure. Their errors are from the scatter among copies of one site, and from how far the run was off its temperature, and are doubled, since the copies don't move independently. The counts and the furthest move compare an atom's mean position in the last picosecond with that in the first, so they leave out vibration and fast turning. D is a sixth of the slope of the mean squared displacement, between a tenth and four tenths of the run. It is resolved if it's over three times its error, from resampling the atoms, and ten atoms went beyond 2 Å, or if it's over twice its error and five went beyond 6 Å. The element then diffuses if two went beyond 6 Å, and otherwise D is an upper limit. Short of that, it changes place if any atom went beyond 2 Å, and strays if over a quarter of its atoms didn't keep to one site. Otherwise it vibrates, off its site if half its atoms ended over 0.5 Å from any.

| T (K) | Element | Atoms | Kept one site | Median from a site (Å) | U (Å²) | B (Å²) | Over 2 Å | Over 6 Å | Furthest (Å) | D (cm²/s) | Verdict |
| --- | --- | --- | --- | --- | --- | --- | --- | --- | --- | --- | --- |
| 300 | Cl | 192 | 192 | 0.04 | 0.0156 ± 0.0004 | 1.23 ± 0.03 | 0 | 0 | 0.1 | not resolved | vibrates |
| 300 | V | 24 | 24 | 0.03 | 0.0110 ± 0.0005 | 0.87 ± 0.04 | 0 | 0 | 0.1 | not resolved | vibrates |
| 300 | Mn | 24 | 24 | 0.03 | 0.0173 ± 0.0007 | 1.37 ± 0.06 | 0 | 0 | 0.1 | not resolved | vibrates |
| 300 | Fe | 24 | 24 | 0.03 | 0.0141 ± 0.0005 | 1.12 ± 0.04 | 0 | 0 | 0.1 | not resolved | vibrates |
| 475 | Cl | 192 | 192 | 0.06 | 0.0262 ± 0.0002 | 2.07 ± 0.02 | 0 | 0 | 0.2 | not resolved | vibrates |
| 475 | V | 24 | 24 | 0.06 | 0.0187 ± 0.0005 | 1.48 ± 0.04 | 0 | 0 | 0.1 | not resolved | vibrates |
| 475 | Mn | 24 | 24 | 0.06 | 0.0303 ± 0.0008 | 2.39 ± 0.06 | 0 | 0 | 0.1 | not resolved | vibrates |
| 475 | Fe | 24 | 24 | 0.05 | 0.0229 ± 0.0006 | 1.81 ± 0.05 | 0 | 0 | 0.1 | not resolved | vibrates |
| 650 | Cl | 192 | 192 | 0.08 | 0.0381 ± 0.0005 | 3.01 ± 0.04 | 0 | 0 | 0.2 | not resolved | vibrates |
| 650 | V | 24 | 24 | 0.06 | 0.0266 ± 0.0008 | 2.10 ± 0.06 | 0 | 0 | 0.1 | not resolved | vibrates |
| 650 | Mn | 24 | 24 | 0.07 | 0.0443 ± 0.0019 | 3.50 ± 0.15 | 0 | 0 | 0.2 | not resolved | vibrates |
| 650 | Fe | 24 | 24 | 0.07 | 0.0344 ± 0.0009 | 2.72 ± 0.07 | 0 | 0 | 0.2 | not resolved | vibrates |
| 800 | Cl | 192 | 192 | 0.08 | 0.0483 ± 0.0013 | 3.82 ± 0.10 | 0 | 0 | 0.3 | not resolved | vibrates |
| 800 | V | 24 | 24 | 0.06 | 0.0335 ± 0.0011 | 2.64 ± 0.08 | 0 | 0 | 0.2 | not resolved | vibrates |
| 800 | Mn | 24 | 23 | 0.08 | 0.0584 ± 0.0022 | 4.61 ± 0.17 | 1 | 0 | 2.3 | not resolved | changes place |
| 800 | Fe | 24 | 24 | 0.09 | 0.0456 ± 0.0016 | 3.60 ± 0.13 | 0 | 0 | 0.4 | not resolved | vibrates |
| 975 | Cl | 192 | 192 | 0.12 | 0.0712 ± 0.0006 | 5.62 ± 0.05 | 0 | 0 | 0.3 | not resolved | vibrates |
| 975 | V | 24 | 24 | 0.09 | 0.0501 ± 0.0007 | 3.96 ± 0.05 | 0 | 0 | 0.2 | not resolved | vibrates |
| 975 | Mn | 24 | 23 | 0.11 | 0.0868 ± 0.0044 | 6.85 ± 0.34 | 0 | 0 | 0.3 | not resolved | vibrates |
| 975 | Fe | 24 | 24 | 0.10 | 0.0699 ± 0.0020 | 5.52 ± 0.16 | 0 | 0 | 0.3 | not resolved | vibrates |

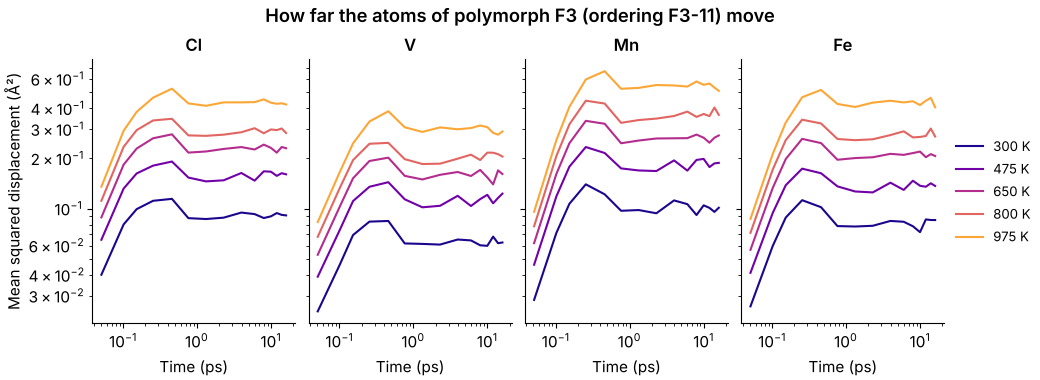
Each element's mean squared displacement against time in polymorph F3 (ordering F3-11), with no defects put in. A level line is bounded motion, such as vibration or a group's turning, and one that keeps rising is hopping, diffusion or the sliding of layers or chains.

#### Radial distributions

g(r) is the density of one element's atoms at a distance r from another's, over their mean density. It was gathered in the mean cell in steps of 0.05 Å, and is printed in steps of 0.1 Å from the first that isn't empty.

At 300 K:

| r (Å) | Cl–Cl | Cl–V | Cl–Mn | Cl–Fe | V–V | V–Mn | V–Fe | Mn–Mn | Mn–Fe | Fe–Fe |
| --- | --- | --- | --- | --- | --- | --- | --- | --- | --- | --- |
| 2.15 | 0 | 0.11 | 0 | 0.16 | 0 | 0 | 0 | 0 | 0 | 0 |
| 2.25 | 0 | 3.73 | 0.16 | 4.30 | 0 | 0 | 0 | 0 | 0 | 0 |
| 2.35 | 0 | 12.45 | 2.83 | 11.12 | 0 | 0 | 0 | 0 | 0 | 0 |
| 2.45 | 0 | 8.60 | 7.91 | 7.43 | 0 | 0 | 0 | 0 | 0 | 0 |
| 2.55 | 0 | 1.85 | 7.35 | 2.87 | 0 | 0 | 0 | 0 | 0 | 0 |
| 2.65 | 0 | 0.19 | 3.64 | 0.65 | 0 | 0 | 0 | 0 | 0 | 0 |
| 2.75 | 0 | 0.02 | 1.48 | 0.17 | 0 | 0 | 0 | 0 | 0 | 0 |
| 2.85 | 0 | 0 | 0.41 | 0.03 | 0 | 0 | 0 | 0 | 0 | 0 |
| 2.95 | 0.01 | 0 | 0.16 | 0.01 | 0 | 0 | 0 | 0 | 0 | 0 |
| 3.05 | 0.18 | 0 | 0.02 | 0 | 0 | 0 | 0 | 0 | 0 | 0 |
| 3.15 | 0.91 | 0 | 0 | 0 | 0 | 0 | 0.02 | 0 | 0 | 0.07 |
| 3.25 | 2.37 | 0 | 0 | 0 | 0.16 | 0.05 | 0.41 | 0.03 | 0.06 | 0.42 |
| 3.35 | 3.64 | 0 | 0 | 0 | 1.60 | 0.82 | 1.99 | 0.15 | 0.54 | 2.65 |
| 3.45 | 3.84 | 0 | 0 | 0 | 5.39 | 3.38 | 5.87 | 1.33 | 3.12 | 5.75 |
| 3.55 | 3.58 | 0 | 0 | 0 | 6.69 | 6.10 | 5.70 | 4.89 | 6.16 | 5.82 |
| 3.65 | 3.28 | 0 | 0 | 0 | 2.39 | 5.77 | 2.39 | 8.92 | 5.70 | 1.83 |
| 3.75 | 2.67 | 0 | 0 | 0 | 0.30 | 3.65 | 0.26 | 9.14 | 3.81 | 0.20 |
| 3.85 | 1.88 | 0 | 0.02 | 0.01 | 0.02 | 2.41 | 0.04 | 4.03 | 2.26 | 0.05 |
| 3.95 | 1.09 | 0.04 | 0.11 | 0.05 | 0 | 0.86 | 0 | 1.19 | 1.10 | 0 |
| 4.05 | 0.52 | 0.24 | 0.38 | 0.28 | 0 | 0.09 | 0 | 0.19 | 0.27 | 0 |
| 4.15 | 0.19 | 0.72 | 1.08 | 0.75 | 0 | 0.04 | 0 | 0.02 | 0.05 | 0 |
| 4.25 | 0.06 | 1.42 | 1.90 | 1.34 | 0 | 0.01 | 0 | 0 | 0 | 0 |
| 4.35 | 0.01 | 1.90 | 2.18 | 1.68 | 0 | 0 | 0 | 0 | 0 | 0 |
| 4.45 | 0.01 | 1.74 | 1.65 | 1.64 | 0 | 0 | 0 | 0 | 0 | 0 |
| 4.55 | 0.11 | 1.25 | 0.96 | 1.30 | 0 | 0 | 0 | 0 | 0 | 0 |
| 4.65 | 0.40 | 0.88 | 0.73 | 1.05 | 0 | 0 | 0 | 0 | 0 | 0 |
| 4.75 | 0.69 | 0.84 | 1.01 | 1.01 | 0 | 0 | 0 | 0 | 0 | 0 |
| 4.85 | 0.73 | 1.27 | 1.21 | 1.25 | 0 | 0 | 0 | 0 | 0 | 0 |
| 4.95 | 0.77 | 1.44 | 1.21 | 1.32 | 0 | 0 | 0 | 0 | 0 | 0 |
| 5.05 | 0.88 | 1.25 | 1.01 | 1.18 | 0 | 0 | 0 | 0 | 0 | 0 |
| 5.15 | 0.86 | 0.87 | 0.71 | 0.88 | 0 | 0 | 0 | 0 | 0 | 0 |
| 5.25 | 0.71 | 0.66 | 0.64 | 0.79 | 0 | 0.01 | 0 | 0.02 | 0.01 | 0 |
| 5.35 | 0.47 | 1.02 | 1.06 | 1.06 | 0 | 0.04 | 0 | 0.08 | 0.05 | 0.02 |
| 5.45 | 0.30 | 1.50 | 1.45 | 1.42 | 0 | 0.08 | 0 | 0.16 | 0.08 | 0.11 |
| 5.55 | 0.22 | 1.82 | 1.61 | 1.74 | 0.12 | 0.25 | 0.01 | 0.35 | 0.23 | 0.14 |
| 5.65 | 0.31 | 1.97 | 1.73 | 1.99 | 0.39 | 0.42 | 0.03 | 0.76 | 0.45 | 0.40 |
| 5.75 | 0.64 | 1.91 | 1.82 | 1.86 | 0.93 | 0.66 | 0.16 | 0.96 | 0.67 | 0.84 |
| 5.85 | 1.14 | 1.62 | 1.55 | 1.62 | 1.29 | 0.94 | 0.83 | 1.41 | 0.92 | 1.57 |
| 5.95 | 1.70 | 1.24 | 1.14 | 1.24 | 2.28 | 1.54 | 1.73 | 1.22 | 1.45 | 2.51 |

At 475 K:

| r (Å) | Cl–Cl | Cl–V | Cl–Mn | Cl–Fe | V–V | V–Mn | V–Fe | Mn–Mn | Mn–Fe | Fe–Fe |
| --- | --- | --- | --- | --- | --- | --- | --- | --- | --- | --- |
| 2.05 | 0 | 0 | 0 | 0.01 | 0 | 0 | 0 | 0 | 0 | 0 |
| 2.15 | 0 | 0.42 | 0.03 | 0.61 | 0 | 0 | 0 | 0 | 0 | 0 |
| 2.25 | 0 | 4.69 | 0.55 | 5.09 | 0 | 0 | 0 | 0 | 0 | 0 |
| 2.35 | 0 | 10.64 | 3.47 | 9.20 | 0 | 0 | 0 | 0 | 0 | 0 |
| 2.45 | 0 | 7.83 | 6.86 | 7.29 | 0 | 0 | 0 | 0 | 0 | 0 |
| 2.55 | 0 | 2.87 | 6.10 | 3.13 | 0 | 0 | 0 | 0 | 0 | 0 |
| 2.65 | 0 | 0.68 | 3.90 | 1.14 | 0 | 0 | 0 | 0 | 0 | 0 |
| 2.75 | 0 | 0.08 | 1.85 | 0.35 | 0 | 0 | 0 | 0 | 0 | 0 |
| 2.85 | 0.01 | 0.02 | 0.76 | 0.10 | 0 | 0 | 0 | 0 | 0 | 0 |
| 2.95 | 0.05 | 0 | 0.37 | 0.05 | 0 | 0 | 0 | 0 | 0 | 0 |
| 3.05 | 0.35 | 0 | 0.12 | 0.02 | 0 | 0 | 0.02 | 0 | 0 | 0 |
| 3.15 | 1.21 | 0 | 0.06 | 0.01 | 0 | 0 | 0.11 | 0 | 0.05 | 0.07 |
| 3.25 | 2.37 | 0 | 0.01 | 0 | 0.36 | 0.17 | 0.55 | 0.03 | 0.13 | 0.53 |
| 3.35 | 3.31 | 0 | 0.01 | 0 | 2.26 | 0.95 | 2.30 | 0.63 | 1.08 | 2.03 |
| 3.45 | 3.59 | 0 | 0 | 0 | 4.65 | 3.11 | 4.53 | 1.69 | 3.08 | 4.82 |
| 3.55 | 3.33 | 0 | 0 | 0 | 5.21 | 5.02 | 5.50 | 4.38 | 4.93 | 5.16 |
| 3.65 | 2.97 | 0 | 0.01 | 0 | 3.00 | 5.34 | 2.70 | 6.06 | 5.58 | 2.77 |
| 3.75 | 2.41 | 0 | 0.02 | 0.01 | 1.14 | 4.22 | 0.92 | 6.95 | 4.15 | 1.03 |
| 3.85 | 1.89 | 0.02 | 0.07 | 0.04 | 0.10 | 2.50 | 0.16 | 5.46 | 2.30 | 0.29 |
| 3.95 | 1.30 | 0.10 | 0.23 | 0.14 | 0 | 1.17 | 0.02 | 2.99 | 1.00 | 0 |
| 4.05 | 0.81 | 0.32 | 0.55 | 0.32 | 0 | 0.52 | 0 | 1.26 | 0.63 | 0.02 |
| 4.15 | 0.43 | 0.78 | 1.01 | 0.74 | 0 | 0.17 | 0 | 0.23 | 0.26 | 0 |
| 4.25 | 0.21 | 1.23 | 1.48 | 1.20 | 0 | 0.04 | 0 | 0.10 | 0.06 | 0 |
| 4.35 | 0.08 | 1.54 | 1.80 | 1.40 | 0 | 0 | 0 | 0 | 0.01 | 0 |
| 4.45 | 0.07 | 1.55 | 1.60 | 1.50 | 0 | 0.02 | 0 | 0 | 0 | 0 |
| 4.55 | 0.16 | 1.30 | 1.29 | 1.35 | 0 | 0 | 0 | 0 | 0 | 0 |
| 4.65 | 0.43 | 1.08 | 1.05 | 1.18 | 0 | 0 | 0 | 0 | 0 | 0 |
| 4.75 | 0.65 | 1.06 | 1.04 | 1.07 | 0 | 0 | 0 | 0 | 0 | 0 |
| 4.85 | 0.71 | 1.11 | 1.00 | 1.14 | 0 | 0 | 0 | 0 | 0 | 0 |
| 4.95 | 0.73 | 1.20 | 0.95 | 1.19 | 0 | 0 | 0 | 0.01 | 0 | 0 |
| 5.05 | 0.73 | 1.16 | 0.90 | 1.14 | 0 | 0 | 0 | 0.01 | 0 | 0 |
| 5.15 | 0.73 | 1.06 | 0.85 | 1.07 | 0 | 0.01 | 0 | 0.04 | 0.03 | 0.01 |
| 5.25 | 0.67 | 0.96 | 0.89 | 1.01 | 0 | 0.03 | 0 | 0.08 | 0.06 | 0 |
| 5.35 | 0.53 | 1.15 | 1.10 | 1.16 | 0.05 | 0.06 | 0 | 0.04 | 0.04 | 0.07 |
| 5.45 | 0.42 | 1.44 | 1.42 | 1.48 | 0.05 | 0.11 | 0 | 0.26 | 0.18 | 0.11 |
| 5.55 | 0.39 | 1.66 | 1.64 | 1.60 | 0.16 | 0.19 | 0.03 | 0.45 | 0.28 | 0.15 |
| 5.65 | 0.46 | 1.67 | 1.57 | 1.67 | 0.41 | 0.48 | 0.09 | 0.61 | 0.39 | 0.46 |
| 5.75 | 0.70 | 1.74 | 1.62 | 1.67 | 0.74 | 0.66 | 0.31 | 0.81 | 0.67 | 0.76 |
| 5.85 | 1.08 | 1.58 | 1.46 | 1.55 | 1.37 | 0.93 | 0.76 | 1.05 | 0.97 | 1.35 |
| 5.95 | 1.52 | 1.35 | 1.24 | 1.30 | 2.04 | 1.35 | 1.50 | 1.25 | 1.14 | 2.21 |

At 650 K:

| r (Å) | Cl–Cl | Cl–V | Cl–Mn | Cl–Fe | V–V | V–Mn | V–Fe | Mn–Mn | Mn–Fe | Fe–Fe |
| --- | --- | --- | --- | --- | --- | --- | --- | --- | --- | --- |
| 2.05 | 0 | 0.03 | 0 | 0.03 | 0 | 0 | 0 | 0 | 0 | 0 |
| 2.15 | 0 | 0.79 | 0.05 | 1.09 | 0 | 0 | 0 | 0 | 0 | 0 |
| 2.25 | 0 | 5.31 | 0.97 | 5.60 | 0 | 0 | 0 | 0 | 0 | 0 |
| 2.35 | 0 | 9.51 | 3.90 | 8.27 | 0 | 0 | 0 | 0 | 0 | 0 |
| 2.45 | 0 | 7.27 | 6.06 | 6.31 | 0 | 0 | 0 | 0 | 0 | 0 |
| 2.55 | 0 | 3.31 | 5.73 | 3.48 | 0 | 0 | 0 | 0 | 0 | 0 |
| 2.65 | 0 | 0.99 | 3.60 | 1.43 | 0 | 0 | 0 | 0 | 0 | 0 |
| 2.75 | 0 | 0.28 | 1.92 | 0.56 | 0 | 0 | 0 | 0 | 0 | 0 |
| 2.85 | 0.02 | 0.05 | 1.03 | 0.26 | 0 | 0 | 0 | 0 | 0 | 0 |
| 2.95 | 0.12 | 0.02 | 0.49 | 0.11 | 0 | 0 | 0.02 | 0 | 0 | 0 |
| 3.05 | 0.54 | 0.01 | 0.24 | 0.05 | 0 | 0.02 | 0 | 0 | 0.04 | 0.04 |
| 3.15 | 1.32 | 0 | 0.14 | 0.03 | 0.07 | 0.05 | 0.07 | 0 | 0.11 | 0.18 |
| 3.25 | 2.40 | 0 | 0.08 | 0.01 | 0.60 | 0.36 | 0.85 | 0.27 | 0.34 | 0.81 |
| 3.35 | 3.10 | 0 | 0.03 | 0.01 | 1.78 | 1.19 | 2.04 | 0.67 | 1.40 | 2.36 |
| 3.45 | 3.25 | 0 | 0.03 | 0 | 4.22 | 2.91 | 4.17 | 2.04 | 2.84 | 3.82 |
| 3.55 | 3.15 | 0 | 0.01 | 0.01 | 5.29 | 4.17 | 4.46 | 4.03 | 4.07 | 4.47 |
| 3.65 | 2.72 | 0 | 0.03 | 0 | 3.16 | 4.73 | 3.47 | 5.43 | 4.63 | 2.96 |
| 3.75 | 2.38 | 0.01 | 0.05 | 0.03 | 1.44 | 4.07 | 1.31 | 5.89 | 3.95 | 1.51 |
| 3.85 | 1.85 | 0.04 | 0.15 | 0.08 | 0.29 | 2.68 | 0.42 | 4.93 | 2.81 | 0.66 |
| 3.95 | 1.39 | 0.16 | 0.32 | 0.16 | 0.02 | 1.61 | 0.09 | 3.49 | 1.74 | 0.09 |
| 4.05 | 0.95 | 0.37 | 0.59 | 0.36 | 0 | 0.92 | 0.01 | 1.94 | 0.80 | 0 |
| 4.15 | 0.63 | 0.75 | 0.99 | 0.69 | 0 | 0.39 | 0 | 0.73 | 0.35 | 0 |
| 4.25 | 0.36 | 1.09 | 1.31 | 1.07 | 0 | 0.14 | 0 | 0.36 | 0.20 | 0 |
| 4.35 | 0.21 | 1.43 | 1.50 | 1.29 | 0 | 0.04 | 0 | 0.08 | 0.07 | 0 |
| 4.45 | 0.15 | 1.36 | 1.53 | 1.41 | 0 | 0.04 | 0 | 0.02 | 0.02 | 0 |
| 4.55 | 0.25 | 1.35 | 1.34 | 1.32 | 0 | 0.01 | 0 | 0 | 0.01 | 0 |
| 4.65 | 0.42 | 1.17 | 1.11 | 1.25 | 0 | 0 | 0 | 0 | 0 | 0 |
| 4.75 | 0.60 | 1.03 | 1.06 | 1.10 | 0 | 0 | 0 | 0.02 | 0 | 0 |
| 4.85 | 0.69 | 1.05 | 0.94 | 1.03 | 0 | 0 | 0 | 0 | 0 | 0 |
| 4.95 | 0.66 | 1.06 | 0.94 | 1.08 | 0 | 0 | 0 | 0.01 | 0.01 | 0 |
| 5.05 | 0.69 | 1.13 | 0.84 | 1.10 | 0 | 0.01 | 0 | 0.04 | 0 | 0 |
| 5.15 | 0.66 | 1.08 | 0.91 | 1.03 | 0 | 0.02 | 0 | 0.01 | 0.03 | 0.04 |
| 5.25 | 0.62 | 1.16 | 1.06 | 1.17 | 0 | 0.03 | 0 | 0.09 | 0.09 | 0.05 |
| 5.35 | 0.53 | 1.32 | 1.19 | 1.31 | 0.04 | 0.09 | 0.01 | 0.11 | 0.11 | 0.09 |
| 5.45 | 0.49 | 1.48 | 1.39 | 1.48 | 0.08 | 0.16 | 0.01 | 0.27 | 0.10 | 0.11 |
| 5.55 | 0.48 | 1.57 | 1.54 | 1.59 | 0.14 | 0.28 | 0.03 | 0.33 | 0.26 | 0.24 |
| 5.65 | 0.56 | 1.64 | 1.57 | 1.58 | 0.37 | 0.47 | 0.11 | 0.50 | 0.41 | 0.49 |
| 5.75 | 0.76 | 1.55 | 1.53 | 1.60 | 0.81 | 0.59 | 0.41 | 0.75 | 0.54 | 0.77 |
| 5.85 | 1.05 | 1.43 | 1.39 | 1.47 | 1.08 | 0.81 | 0.85 | 0.94 | 0.80 | 1.30 |
| 5.95 | 1.38 | 1.33 | 1.18 | 1.30 | 2.00 | 1.25 | 1.52 | 1.33 | 1.09 | 1.81 |

At 800 K:

| r (Å) | Cl–Cl | Cl–V | Cl–Mn | Cl–Fe | V–V | V–Mn | V–Fe | Mn–Mn | Mn–Fe | Fe–Fe |
| --- | --- | --- | --- | --- | --- | --- | --- | --- | --- | --- |
| 2.05 | 0 | 0.04 | 0 | 0.11 | 0 | 0 | 0 | 0 | 0 | 0 |
| 2.15 | 0 | 1.10 | 0.14 | 1.62 | 0 | 0 | 0 | 0 | 0 | 0 |
| 2.25 | 0 | 5.52 | 1.33 | 5.39 | 0 | 0 | 0 | 0 | 0 | 0 |
| 2.35 | 0 | 8.64 | 4.16 | 7.48 | 0 | 0 | 0 | 0 | 0 | 0 |
| 2.45 | 0 | 6.95 | 5.68 | 5.97 | 0 | 0 | 0 | 0 | 0 | 0 |
| 2.55 | 0 | 3.48 | 4.93 | 3.42 | 0 | 0 | 0 | 0 | 0 | 0 |
| 2.65 | 0 | 1.25 | 3.29 | 1.64 | 0 | 0 | 0 | 0 | 0 | 0 |
| 2.75 | 0 | 0.46 | 2.09 | 0.86 | 0 | 0 | 0 | 0 | 0 | 0 |
| 2.85 | 0.05 | 0.14 | 1.11 | 0.40 | 0 | 0 | 0 | 0 | 0 | 0 |
| 2.95 | 0.20 | 0.05 | 0.67 | 0.17 | 0 | 0 | 0.02 | 0 | 0.02 | 0 |
| 3.05 | 0.67 | 0.01 | 0.36 | 0.09 | 0 | 0.06 | 0.08 | 0.04 | 0 | 0.08 |
| 3.15 | 1.44 | 0 | 0.21 | 0.03 | 0.25 | 0.16 | 0.27 | 0.11 | 0.16 | 0.29 |
| 3.25 | 2.35 | 0 | 0.13 | 0.03 | 0.68 | 0.44 | 0.70 | 0.31 | 0.70 | 1.16 |
| 3.35 | 2.91 | 0 | 0.11 | 0.02 | 1.86 | 1.43 | 2.18 | 0.86 | 1.48 | 1.79 |
| 3.45 | 3.10 | 0 | 0.05 | 0.01 | 4.02 | 2.59 | 3.41 | 1.81 | 2.83 | 4.03 |
| 3.55 | 3.00 | 0 | 0.04 | 0.02 | 4.50 | 4.08 | 3.91 | 3.26 | 3.61 | 3.61 |
| 3.65 | 2.70 | 0.01 | 0.05 | 0.02 | 3.63 | 4.52 | 3.26 | 4.74 | 3.93 | 3.14 |
| 3.75 | 2.24 | 0.04 | 0.12 | 0.04 | 1.36 | 3.58 | 1.92 | 5.31 | 3.54 | 1.64 |
| 3.85 | 1.82 | 0.08 | 0.20 | 0.10 | 0.49 | 2.77 | 0.77 | 4.39 | 2.87 | 0.74 |
| 3.95 | 1.40 | 0.19 | 0.38 | 0.24 | 0.09 | 1.52 | 0.22 | 4.01 | 1.80 | 0.33 |
| 4.05 | 1.00 | 0.40 | 0.63 | 0.48 | 0.02 | 1.20 | 0.09 | 2.11 | 1.20 | 0.04 |
| 4.15 | 0.70 | 0.73 | 0.95 | 0.69 | 0.02 | 0.54 | 0.02 | 1.26 | 0.61 | 0.04 |
| 4.25 | 0.46 | 0.99 | 1.20 | 0.91 | 0 | 0.32 | 0 | 0.72 | 0.30 | 0.02 |
| 4.35 | 0.30 | 1.27 | 1.47 | 1.12 | 0 | 0.12 | 0 | 0.38 | 0.13 | 0 |
| 4.45 | 0.26 | 1.38 | 1.36 | 1.30 | 0 | 0.03 | 0 | 0.20 | 0.07 | 0 |
| 4.55 | 0.30 | 1.28 | 1.32 | 1.35 | 0 | 0.02 | 0 | 0.07 | 0.04 | 0 |
| 4.65 | 0.47 | 1.25 | 1.22 | 1.23 | 0 | 0.01 | 0 | 0.05 | 0.03 | 0 |
| 4.75 | 0.59 | 1.12 | 1.05 | 1.18 | 0 | 0.02 | 0 | 0.03 | 0 | 0 |
| 4.85 | 0.66 | 1.06 | 0.90 | 1.13 | 0 | 0.01 | 0 | 0.05 | 0 | 0 |
| 4.95 | 0.66 | 1.08 | 0.90 | 1.04 | 0 | 0 | 0 | 0.01 | 0.01 | 0 |
| 5.05 | 0.64 | 1.11 | 0.89 | 1.08 | 0.01 | 0.04 | 0 | 0.09 | 0.01 | 0 |
| 5.15 | 0.62 | 1.05 | 0.91 | 1.10 | 0.03 | 0.03 | 0 | 0.19 | 0.06 | 0.01 |
| 5.25 | 0.57 | 1.21 | 1.03 | 1.19 | 0.01 | 0.05 | 0.01 | 0.09 | 0.07 | 0.09 |
| 5.35 | 0.55 | 1.29 | 1.24 | 1.27 | 0.03 | 0.13 | 0.01 | 0.14 | 0.11 | 0.09 |
| 5.45 | 0.52 | 1.49 | 1.37 | 1.51 | 0.05 | 0.18 | 0.02 | 0.24 | 0.22 | 0.16 |
| 5.55 | 0.56 | 1.53 | 1.46 | 1.58 | 0.25 | 0.30 | 0.06 | 0.36 | 0.32 | 0.23 |
| 5.65 | 0.66 | 1.68 | 1.48 | 1.53 | 0.50 | 0.43 | 0.16 | 0.55 | 0.45 | 0.55 |
| 5.75 | 0.80 | 1.58 | 1.46 | 1.51 | 0.68 | 0.51 | 0.48 | 0.81 | 0.60 | 0.80 |
| 5.85 | 1.06 | 1.42 | 1.35 | 1.43 | 1.25 | 0.95 | 0.83 | 0.95 | 0.90 | 1.16 |
| 5.95 | 1.29 | 1.30 | 1.26 | 1.26 | 1.62 | 0.94 | 1.17 | 1.43 | 1.01 | 1.47 |

At 975 K:

| r (Å) | Cl–Cl | Cl–V | Cl–Mn | Cl–Fe | V–V | V–Mn | V–Fe | Mn–Mn | Mn–Fe | Fe–Fe |
| --- | --- | --- | --- | --- | --- | --- | --- | --- | --- | --- |
| 1.95 | 0 | 0.01 | 0 | 0.01 | 0 | 0 | 0 | 0 | 0 | 0 |
| 2.05 | 0 | 0.08 | 0.01 | 0.25 | 0 | 0 | 0 | 0 | 0 | 0 |
| 2.15 | 0 | 1.55 | 0.31 | 2.18 | 0 | 0 | 0 | 0 | 0 | 0 |
| 2.25 | 0 | 5.64 | 1.70 | 5.51 | 0 | 0 | 0 | 0 | 0 | 0 |
| 2.35 | 0 | 8.24 | 4.23 | 7.12 | 0 | 0 | 0 | 0 | 0 | 0 |
| 2.45 | 0 | 6.72 | 5.21 | 5.66 | 0 | 0 | 0 | 0 | 0 | 0 |
| 2.55 | 0 | 3.52 | 4.56 | 3.13 | 0 | 0 | 0 | 0 | 0 | 0 |
| 2.65 | 0 | 1.52 | 3.32 | 1.79 | 0 | 0 | 0 | 0 | 0 | 0 |
| 2.75 | 0.02 | 0.65 | 2.04 | 0.88 | 0 | 0 | 0 | 0 | 0 | 0 |
| 2.85 | 0.08 | 0.27 | 1.26 | 0.54 | 0 | 0 | 0 | 0 | 0 | 0.05 |
| 2.95 | 0.29 | 0.10 | 0.81 | 0.26 | 0 | 0 | 0.04 | 0 | 0.02 | 0 |
| 3.05 | 0.81 | 0.05 | 0.56 | 0.19 | 0.04 | 0.04 | 0.08 | 0.08 | 0.14 | 0.08 |
| 3.15 | 1.57 | 0.02 | 0.28 | 0.11 | 0.11 | 0.22 | 0.26 | 0.11 | 0.24 | 0.11 |
| 3.25 | 2.28 | 0.02 | 0.20 | 0.10 | 0.92 | 0.67 | 1.11 | 0.49 | 0.60 | 1.23 |
| 3.35 | 2.75 | 0 | 0.15 | 0.06 | 2.05 | 1.29 | 2.00 | 1.06 | 1.41 | 2.06 |
| 3.45 | 2.87 | 0.01 | 0.08 | 0.03 | 3.22 | 2.55 | 3.40 | 2.19 | 2.54 | 2.91 |
| 3.55 | 2.69 | 0.01 | 0.10 | 0.04 | 3.52 | 3.41 | 3.85 | 3.31 | 3.30 | 3.79 |
| 3.65 | 2.44 | 0.02 | 0.11 | 0.06 | 3.38 | 3.87 | 3.08 | 3.97 | 3.73 | 2.64 |
| 3.75 | 2.11 | 0.05 | 0.17 | 0.07 | 2.45 | 3.61 | 1.86 | 4.48 | 3.38 | 2.07 |
| 3.85 | 1.75 | 0.12 | 0.21 | 0.17 | 1.11 | 2.82 | 0.87 | 4.00 | 2.90 | 0.86 |
| 3.95 | 1.45 | 0.20 | 0.43 | 0.24 | 0.29 | 2.03 | 0.43 | 3.30 | 2.15 | 0.72 |
| 4.05 | 1.10 | 0.45 | 0.64 | 0.38 | 0.05 | 1.32 | 0.18 | 2.94 | 1.32 | 0.36 |
| 4.15 | 0.84 | 0.66 | 0.88 | 0.71 | 0.02 | 0.83 | 0.10 | 1.89 | 0.77 | 0.13 |
| 4.25 | 0.65 | 0.98 | 1.13 | 0.85 | 0.02 | 0.48 | 0.03 | 1.22 | 0.47 | 0.06 |
| 4.35 | 0.50 | 1.18 | 1.23 | 1.11 | 0.02 | 0.27 | 0 | 0.63 | 0.36 | 0.02 |
| 4.45 | 0.43 | 1.27 | 1.30 | 1.18 | 0 | 0.13 | 0 | 0.21 | 0.18 | 0.04 |
| 4.55 | 0.47 | 1.25 | 1.27 | 1.16 | 0 | 0.07 | 0.02 | 0.20 | 0.06 | 0 |
| 4.65 | 0.53 | 1.15 | 1.14 | 1.24 | 0 | 0.03 | 0 | 0.05 | 0.06 | 0 |
| 4.75 | 0.60 | 1.08 | 1.02 | 1.03 | 0 | 0.02 | 0 | 0.03 | 0.05 | 0 |
| 4.85 | 0.61 | 0.97 | 0.92 | 1.05 | 0 | 0.06 | 0 | 0.10 | 0.03 | 0.02 |
| 4.95 | 0.61 | 0.94 | 0.86 | 0.97 | 0 | 0.03 | 0 | 0.08 | 0.03 | 0 |
| 5.05 | 0.58 | 0.95 | 0.86 | 1.01 | 0 | 0.01 | 0 | 0.22 | 0.04 | 0.06 |
| 5.15 | 0.55 | 1.06 | 0.93 | 1.10 | 0.01 | 0.02 | 0 | 0.14 | 0.08 | 0.04 |
| 5.25 | 0.52 | 1.18 | 1.04 | 1.23 | 0.03 | 0.07 | 0.02 | 0.15 | 0.11 | 0.09 |
| 5.35 | 0.53 | 1.38 | 1.23 | 1.34 | 0.01 | 0.10 | 0.01 | 0.26 | 0.11 | 0.10 |
| 5.45 | 0.57 | 1.55 | 1.41 | 1.52 | 0.11 | 0.17 | 0.04 | 0.31 | 0.20 | 0.11 |
| 5.55 | 0.61 | 1.70 | 1.45 | 1.58 | 0.18 | 0.25 | 0.11 | 0.39 | 0.20 | 0.38 |
| 5.65 | 0.71 | 1.61 | 1.49 | 1.60 | 0.48 | 0.37 | 0.28 | 0.44 | 0.39 | 0.44 |
| 5.75 | 0.83 | 1.46 | 1.47 | 1.46 | 0.60 | 0.55 | 0.41 | 0.68 | 0.60 | 0.53 |
| 5.85 | 1.03 | 1.45 | 1.33 | 1.39 | 0.96 | 0.70 | 0.84 | 0.77 | 0.64 | 1.21 |
| 5.95 | 1.23 | 1.24 | 1.23 | 1.23 | 1.50 | 0.88 | 1.18 | 1.29 | 0.79 | 1.34 |

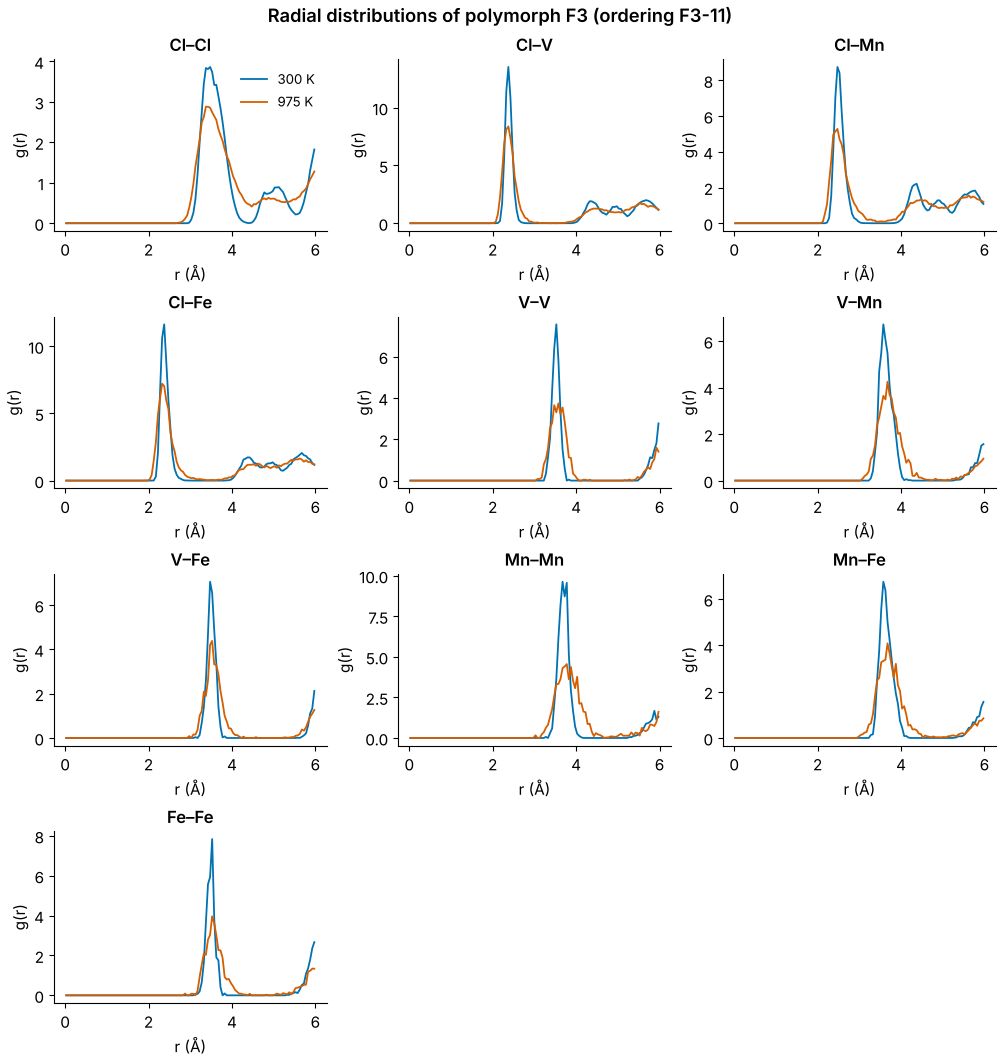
The radial distribution of each pair of elements in polymorph F3 (ordering F3-11), at 300 and 975 K.

The number of neighbours is the integral of 4πr²ρ g(r) out to the minimum after the first peak, on the finer steps. A peak under 0.8 doesn't count, and a pair is left out unless g(r), smoothed, then falls to under 1 and under 0.6 of the peak within the range gathered.

| T (K) | Pair | Peak (Å) | Height | Minimum (Å) | Of the second round the first | Of the first round the second |
| --- | --- | --- | --- | --- | --- | --- |
| 300 | Cl–Cl | 3.48 | 3.9 | 4.40 | 12.00 | 12.00 |
| 475 | Cl–Cl | 3.48 | 3.6 | 4.45 | 11.99 | 11.99 |
| 650 | Cl–Cl | 3.38 | 3.3 | 4.45 | 11.95 | 11.95 |
| 800 | Cl–Cl | 3.48 | 3.1 | 4.50 | 12.00 | 12.00 |
| 975 | Cl–Cl | 3.38 | 2.9 | 4.50 | 11.77 | 11.77 |
| 300 | Cl–V | 2.38 | 13.5 | 2.95 | 0.75 | 6.00 |
| 475 | Cl–V | 2.38 | 11.4 | 3.30 | 0.75 | 6.00 |
| 650 | Cl–V | 2.38 | 10.1 | 3.25 | 0.75 | 6.00 |
| 800 | Cl–V | 2.38 | 8.7 | 3.35 | 0.75 | 6.00 |
| 975 | Cl–V | 2.38 | 8.4 | 3.50 | 0.75 | 6.00 |
| 300 | Cl–Mn | 2.48 | 8.7 | 3.40 | 0.75 | 6.00 |
| 475 | Cl–Mn | 2.48 | 7.2 | 3.50 | 0.75 | 6.00 |
| 650 | Cl–Mn | 2.43 | 6.1 | 3.60 | 0.75 | 6.00 |
| 800 | Cl–Mn | 2.43 | 5.9 | 3.55 | 0.75 | 5.99 |
| 975 | Cl–Mn | 2.48 | 5.3 | 3.55 | 0.75 | 5.97 |
| 300 | Cl–Fe | 2.38 | 11.6 | 3.20 | 0.75 | 6.00 |
| 475 | Cl–Fe | 2.38 | 9.4 | 3.35 | 0.75 | 6.00 |
| 650 | Cl–Fe | 2.38 | 8.3 | 3.45 | 0.75 | 6.00 |
| 800 | Cl–Fe | 2.33 | 7.5 | 3.50 | 0.75 | 5.99 |
| 975 | Cl–Fe | 2.33 | 7.2 | 3.50 | 0.75 | 5.96 |
| 300 | V–V | 3.53 | 7.6 | 4.00 | 1.00 | 1.00 |
| 475 | V–V | 3.53 | 5.3 | 4.00 | 1.00 | 1.00 |
| 650 | V–V | 3.58 | 5.6 | 4.15 | 1.00 | 1.00 |
| 800 | V–V | 3.48 | 5.0 | 4.30 | 1.00 | 1.00 |
| 975 | V–V | 3.58 | 3.7 | 4.50 | 1.00 | 1.00 |
| 300 | V–Mn | 3.58 | 6.7 | 4.40 | 1.50 | 1.50 |
| 475 | V–Mn | 3.58 | 5.5 | 4.65 | 1.50 | 1.50 |
| 650 | V–Mn | 3.68 | 5.0 | 4.70 | 1.50 | 1.50 |
| 800 | V–Mn | 3.62 | 4.8 | 4.90 | 1.50 | 1.50 |
| 975 | V–Mn | 3.68 | 4.3 | 5.10 | 1.51 | 1.51 |
| 300 | V–Fe | 3.48 | 7.1 | 4.00 | 1.00 | 1.00 |
| 475 | V–Fe | 3.53 | 5.9 | 4.15 | 1.00 | 1.00 |
| 650 | V–Fe | 3.53 | 4.9 | 4.20 | 1.00 | 1.00 |
| 800 | V–Fe | 3.53 | 4.0 | 4.35 | 1.00 | 1.00 |
| 975 | V–Fe | 3.53 | 4.4 | 4.45 | 1.00 | 1.00 |
| 300 | Mn–Mn | 3.68 | 9.6 | 4.30 | 2.00 | 2.00 |
| 475 | Mn–Mn | 3.78 | 7.0 | 4.45 | 2.00 | 2.00 |
| 650 | Mn–Mn | 3.78 | 5.9 | 4.65 | 2.00 | 2.00 |
| 800 | Mn–Mn | 3.78 | 5.5 | 4.75 | 2.01 | 2.01 |
| 975 | Mn–Mn | 3.78 | 4.6 | 4.75 | 2.00 | 2.00 |
| 300 | Mn–Fe | 3.58 | 6.7 | 4.35 | 1.50 | 1.50 |
| 475 | Mn–Fe | 3.62 | 5.9 | 4.50 | 1.50 | 1.50 |
| 650 | Mn–Fe | 3.62 | 4.7 | 4.70 | 1.50 | 1.50 |
| 800 | Mn–Fe | 3.68 | 4.3 | 4.85 | 1.50 | 1.50 |
| 975 | Mn–Fe | 3.68 | 4.1 | 4.95 | 1.51 | 1.51 |
| 300 | Fe–Fe | 3.53 | 7.8 | 4.00 | 1.00 | 1.00 |
| 475 | Fe–Fe | 3.53 | 5.6 | 4.20 | 1.00 | 1.00 |
| 650 | Fe–Fe | 3.53 | 4.6 | 4.15 | 1.00 | 1.00 |
| 800 | Fe–Fe | 3.48 | 4.6 | 4.45 | 1.00 | 1.00 |
| 975 | Fe–Fe | 3.53 | 4.0 | 4.60 | 1.00 | 1.00 |

#### Vibrational spectra

Each element's spectrum is the power of the Fourier transform of its velocities, in overlapping windows of 4 ps, with the frequencies corrected for the time step. For comparison the 792 harmonic modes of the same box were found at 0 K by finite displacements, up to 11.2 THz, and none is imaginary beyond 0.3i THz. The difference between the two is from expansion and anharmonic motion.

The spectrum of Cl in 1/THz, smoothed by a Gaussian of σ = 0.15 THz, up to 12.9 THz and without the empty rows:

| THz | Harmonic | 300 K | 475 K | 650 K | 800 K | 975 K |
| --- | --- | --- | --- | --- | --- | --- |
| 0.12 | 0.006 | 0.000 | 0.000 | 0.000 | 0.000 | 0.001 |
| 0.38 | 0.001 | 0.001 | 0.003 | 0.003 | 0.003 | 0.008 |
| 0.62 | 0.004 | 0.009 | 0.014 | 0.012 | 0.013 | 0.024 |
| 0.88 | 0.022 | 0.025 | 0.029 | 0.029 | 0.030 | 0.048 |
| 1.12 | 0.035 | 0.047 | 0.047 | 0.056 | 0.055 | 0.075 |
| 1.38 | 0.070 | 0.068 | 0.068 | 0.079 | 0.077 | 0.086 |
| 1.62 | 0.083 | 0.073 | 0.074 | 0.080 | 0.082 | 0.081 |
| 1.88 | 0.075 | 0.066 | 0.069 | 0.071 | 0.082 | 0.083 |
| 2.12 | 0.068 | 0.063 | 0.067 | 0.072 | 0.087 | 0.095 |
| 2.38 | 0.072 | 0.073 | 0.078 | 0.091 | 0.102 | 0.113 |
| 2.62 | 0.097 | 0.099 | 0.114 | 0.120 | 0.129 | 0.131 |
| 2.88 | 0.138 | 0.131 | 0.153 | 0.146 | 0.150 | 0.145 |
| 3.12 | 0.148 | 0.148 | 0.158 | 0.152 | 0.150 | 0.146 |
| 3.38 | 0.137 | 0.140 | 0.138 | 0.145 | 0.139 | 0.140 |
| 3.62 | 0.126 | 0.122 | 0.124 | 0.134 | 0.135 | 0.135 |
| 3.88 | 0.106 | 0.118 | 0.126 | 0.130 | 0.135 | 0.131 |
| 4.12 | 0.120 | 0.126 | 0.129 | 0.130 | 0.131 | 0.128 |
| 4.38 | 0.111 | 0.128 | 0.125 | 0.128 | 0.129 | 0.128 |
| 4.62 | 0.109 | 0.132 | 0.128 | 0.132 | 0.135 | 0.133 |
| 4.88 | 0.143 | 0.142 | 0.141 | 0.137 | 0.139 | 0.133 |
| 5.12 | 0.151 | 0.141 | 0.140 | 0.131 | 0.132 | 0.126 |
| 5.38 | 0.129 | 0.129 | 0.124 | 0.120 | 0.120 | 0.119 |
| 5.62 | 0.098 | 0.117 | 0.110 | 0.117 | 0.114 | 0.115 |
| 5.88 | 0.105 | 0.107 | 0.109 | 0.122 | 0.115 | 0.114 |
| 6.12 | 0.117 | 0.106 | 0.116 | 0.127 | 0.119 | 0.117 |
| 6.38 | 0.104 | 0.119 | 0.127 | 0.131 | 0.125 | 0.117 |
| 6.62 | 0.121 | 0.134 | 0.134 | 0.132 | 0.128 | 0.114 |
| 6.88 | 0.165 | 0.141 | 0.134 | 0.129 | 0.125 | 0.111 |
| 7.12 | 0.158 | 0.142 | 0.127 | 0.120 | 0.115 | 0.105 |
| 7.38 | 0.133 | 0.135 | 0.117 | 0.108 | 0.104 | 0.100 |
| 7.62 | 0.120 | 0.122 | 0.108 | 0.099 | 0.097 | 0.097 |
| 7.88 | 0.093 | 0.107 | 0.102 | 0.097 | 0.097 | 0.096 |
| 8.12 | 0.086 | 0.106 | 0.109 | 0.100 | 0.096 | 0.093 |
| 8.38 | 0.125 | 0.118 | 0.113 | 0.099 | 0.088 | 0.084 |
| 8.62 | 0.157 | 0.113 | 0.098 | 0.087 | 0.077 | 0.072 |
| 8.88 | 0.114 | 0.083 | 0.074 | 0.070 | 0.066 | 0.062 |
| 9.12 | 0.058 | 0.059 | 0.059 | 0.057 | 0.056 | 0.055 |
| 9.38 | 0.053 | 0.054 | 0.051 | 0.050 | 0.048 | 0.048 |
| 9.62 | 0.057 | 0.049 | 0.046 | 0.045 | 0.043 | 0.043 |
| 9.88 | 0.034 | 0.045 | 0.042 | 0.039 | 0.039 | 0.037 |
| 10.12 | 0.032 | 0.042 | 0.037 | 0.032 | 0.033 | 0.032 |
| 10.38 | 0.038 | 0.034 | 0.030 | 0.025 | 0.027 | 0.027 |
| 10.62 | 0.040 | 0.023 | 0.021 | 0.019 | 0.020 | 0.022 |
| 10.88 | 0.021 | 0.014 | 0.014 | 0.014 | 0.015 | 0.017 |
| 11.12 | 0.009 | 0.008 | 0.009 | 0.011 | 0.012 | 0.014 |
| 11.38 | 0.004 | 0.006 | 0.007 | 0.008 | 0.010 | 0.011 |
| 11.62 | 0.000 | 0.004 | 0.006 | 0.007 | 0.008 | 0.010 |
| 11.88 | 0.000 | 0.003 | 0.005 | 0.006 | 0.007 | 0.008 |
| 12.12 | 0.000 | 0.003 | 0.004 | 0.005 | 0.006 | 0.007 |
| 12.38 | 0.000 | 0.002 | 0.003 | 0.004 | 0.005 | 0.006 |
| 12.62 | 0.000 | 0.002 | 0.003 | 0.004 | 0.005 | 0.005 |
| 12.88 | 0.000 | 0.002 | 0.003 | 0.003 | 0.004 | 0.005 |

The spectrum of V in 1/THz, smoothed by a Gaussian of σ = 0.15 THz, up to 12.9 THz and without the empty rows:

| THz | Harmonic | 300 K | 475 K | 650 K | 800 K | 975 K |
| --- | --- | --- | --- | --- | --- | --- |
| 0.12 | 0.009 | 0.000 | 0.000 | 0.000 | 0.000 | 0.001 |
| 0.38 | 0.001 | 0.001 | 0.003 | 0.004 | 0.003 | 0.009 |
| 0.62 | 0.005 | 0.011 | 0.019 | 0.016 | 0.017 | 0.030 |
| 0.88 | 0.030 | 0.032 | 0.039 | 0.037 | 0.038 | 0.059 |
| 1.12 | 0.046 | 0.058 | 0.058 | 0.067 | 0.066 | 0.090 |
| 1.38 | 0.084 | 0.080 | 0.080 | 0.089 | 0.090 | 0.100 |
| 1.62 | 0.096 | 0.081 | 0.085 | 0.089 | 0.096 | 0.090 |
| 1.88 | 0.082 | 0.072 | 0.076 | 0.083 | 0.098 | 0.087 |
| 2.12 | 0.078 | 0.074 | 0.076 | 0.087 | 0.099 | 0.092 |
| 2.38 | 0.088 | 0.086 | 0.086 | 0.092 | 0.096 | 0.099 |
| 2.62 | 0.105 | 0.091 | 0.092 | 0.091 | 0.093 | 0.102 |
| 2.88 | 0.090 | 0.093 | 0.101 | 0.098 | 0.104 | 0.107 |
| 3.12 | 0.097 | 0.119 | 0.123 | 0.117 | 0.118 | 0.106 |
| 3.38 | 0.144 | 0.132 | 0.127 | 0.118 | 0.109 | 0.093 |
| 3.62 | 0.119 | 0.097 | 0.096 | 0.094 | 0.090 | 0.083 |
| 3.88 | 0.067 | 0.066 | 0.072 | 0.079 | 0.081 | 0.083 |
| 4.12 | 0.077 | 0.069 | 0.074 | 0.080 | 0.081 | 0.086 |
| 4.38 | 0.079 | 0.084 | 0.086 | 0.088 | 0.090 | 0.091 |
| 4.62 | 0.081 | 0.104 | 0.101 | 0.102 | 0.108 | 0.100 |
| 4.88 | 0.123 | 0.121 | 0.117 | 0.119 | 0.122 | 0.110 |
| 5.12 | 0.136 | 0.118 | 0.116 | 0.115 | 0.114 | 0.107 |
| 5.38 | 0.106 | 0.087 | 0.091 | 0.089 | 0.093 | 0.091 |
| 5.62 | 0.049 | 0.052 | 0.060 | 0.065 | 0.070 | 0.071 |
| 5.88 | 0.020 | 0.034 | 0.042 | 0.050 | 0.052 | 0.054 |
| 6.12 | 0.022 | 0.028 | 0.036 | 0.043 | 0.044 | 0.048 |
| 6.38 | 0.017 | 0.030 | 0.036 | 0.042 | 0.042 | 0.046 |
| 6.62 | 0.022 | 0.035 | 0.038 | 0.044 | 0.043 | 0.047 |
| 6.88 | 0.033 | 0.040 | 0.042 | 0.047 | 0.047 | 0.050 |
| 7.12 | 0.036 | 0.044 | 0.046 | 0.048 | 0.049 | 0.054 |
| 7.38 | 0.037 | 0.044 | 0.048 | 0.052 | 0.052 | 0.061 |
| 7.62 | 0.050 | 0.042 | 0.052 | 0.058 | 0.059 | 0.068 |
| 7.88 | 0.035 | 0.044 | 0.057 | 0.066 | 0.070 | 0.074 |
| 8.12 | 0.034 | 0.057 | 0.067 | 0.078 | 0.079 | 0.081 |
| 8.38 | 0.053 | 0.076 | 0.081 | 0.091 | 0.083 | 0.087 |
| 8.62 | 0.066 | 0.090 | 0.087 | 0.102 | 0.091 | 0.094 |
| 8.88 | 0.084 | 0.091 | 0.096 | 0.111 | 0.100 | 0.105 |
| 9.12 | 0.100 | 0.099 | 0.115 | 0.126 | 0.114 | 0.119 |
| 9.38 | 0.092 | 0.133 | 0.143 | 0.147 | 0.136 | 0.129 |
| 9.62 | 0.122 | 0.177 | 0.182 | 0.168 | 0.155 | 0.136 |
| 9.88 | 0.162 | 0.231 | 0.213 | 0.174 | 0.163 | 0.136 |
| 10.12 | 0.226 | 0.276 | 0.218 | 0.164 | 0.159 | 0.126 |
| 10.38 | 0.311 | 0.249 | 0.194 | 0.137 | 0.136 | 0.109 |
| 10.62 | 0.355 | 0.169 | 0.135 | 0.102 | 0.096 | 0.087 |
| 10.88 | 0.200 | 0.094 | 0.075 | 0.070 | 0.063 | 0.066 |
| 11.12 | 0.087 | 0.049 | 0.042 | 0.047 | 0.045 | 0.051 |
| 11.38 | 0.036 | 0.027 | 0.028 | 0.032 | 0.035 | 0.039 |
| 11.62 | 0.002 | 0.016 | 0.021 | 0.024 | 0.027 | 0.032 |
| 11.88 | 0.000 | 0.012 | 0.017 | 0.018 | 0.022 | 0.027 |
| 12.12 | 0.000 | 0.010 | 0.013 | 0.014 | 0.019 | 0.022 |
| 12.38 | 0.000 | 0.008 | 0.010 | 0.012 | 0.016 | 0.018 |
| 12.62 | 0.000 | 0.006 | 0.008 | 0.011 | 0.013 | 0.015 |
| 12.88 | 0.000 | 0.005 | 0.007 | 0.009 | 0.011 | 0.013 |

The spectrum of Mn in 1/THz, smoothed by a Gaussian of σ = 0.15 THz, up to 12.9 THz and without the empty rows:

| THz | Harmonic | 300 K | 475 K | 650 K | 800 K | 975 K |
| --- | --- | --- | --- | --- | --- | --- |
| 0.12 | 0.010 | 0.000 | 0.001 | 0.001 | 0.001 | 0.003 |
| 0.38 | 0.001 | 0.002 | 0.006 | 0.006 | 0.006 | 0.018 |
| 0.62 | 0.008 | 0.016 | 0.027 | 0.025 | 0.028 | 0.052 |
| 0.88 | 0.039 | 0.048 | 0.060 | 0.064 | 0.069 | 0.111 |
| 1.12 | 0.067 | 0.100 | 0.108 | 0.130 | 0.138 | 0.185 |
| 1.38 | 0.155 | 0.157 | 0.164 | 0.195 | 0.201 | 0.220 |
| 1.62 | 0.201 | 0.187 | 0.191 | 0.217 | 0.212 | 0.212 |
| 1.88 | 0.219 | 0.194 | 0.190 | 0.197 | 0.213 | 0.198 |
| 2.12 | 0.190 | 0.175 | 0.167 | 0.171 | 0.204 | 0.181 |
| 2.38 | 0.129 | 0.159 | 0.161 | 0.172 | 0.184 | 0.171 |
| 2.62 | 0.155 | 0.171 | 0.181 | 0.190 | 0.184 | 0.170 |
| 2.88 | 0.181 | 0.180 | 0.188 | 0.190 | 0.180 | 0.168 |
| 3.12 | 0.165 | 0.161 | 0.175 | 0.161 | 0.154 | 0.156 |
| 3.38 | 0.136 | 0.132 | 0.147 | 0.136 | 0.133 | 0.143 |
| 3.62 | 0.124 | 0.122 | 0.136 | 0.137 | 0.138 | 0.144 |
| 3.88 | 0.125 | 0.136 | 0.155 | 0.155 | 0.148 | 0.147 |
| 4.12 | 0.175 | 0.166 | 0.166 | 0.158 | 0.142 | 0.138 |
| 4.38 | 0.172 | 0.162 | 0.146 | 0.131 | 0.126 | 0.120 |
| 4.62 | 0.131 | 0.122 | 0.111 | 0.103 | 0.109 | 0.099 |
| 4.88 | 0.094 | 0.090 | 0.088 | 0.085 | 0.093 | 0.079 |
| 5.12 | 0.075 | 0.074 | 0.078 | 0.070 | 0.076 | 0.065 |
| 5.38 | 0.053 | 0.064 | 0.066 | 0.059 | 0.061 | 0.056 |
| 5.62 | 0.043 | 0.055 | 0.054 | 0.055 | 0.054 | 0.053 |
| 5.88 | 0.041 | 0.050 | 0.054 | 0.058 | 0.055 | 0.055 |
| 6.12 | 0.048 | 0.054 | 0.065 | 0.066 | 0.061 | 0.059 |
| 6.38 | 0.065 | 0.071 | 0.076 | 0.076 | 0.069 | 0.063 |
| 6.62 | 0.092 | 0.090 | 0.087 | 0.082 | 0.077 | 0.066 |
| 6.88 | 0.109 | 0.103 | 0.098 | 0.087 | 0.082 | 0.070 |
| 7.12 | 0.115 | 0.114 | 0.099 | 0.089 | 0.084 | 0.074 |
| 7.38 | 0.142 | 0.126 | 0.098 | 0.089 | 0.081 | 0.076 |
| 7.62 | 0.144 | 0.132 | 0.096 | 0.088 | 0.077 | 0.073 |
| 7.88 | 0.138 | 0.117 | 0.086 | 0.078 | 0.073 | 0.067 |
| 8.12 | 0.111 | 0.090 | 0.073 | 0.067 | 0.066 | 0.061 |
| 8.38 | 0.108 | 0.067 | 0.059 | 0.056 | 0.056 | 0.056 |
| 8.62 | 0.055 | 0.049 | 0.049 | 0.047 | 0.047 | 0.051 |
| 8.88 | 0.026 | 0.038 | 0.042 | 0.042 | 0.042 | 0.045 |
| 9.12 | 0.026 | 0.035 | 0.038 | 0.038 | 0.039 | 0.039 |
| 9.38 | 0.031 | 0.035 | 0.034 | 0.035 | 0.032 | 0.033 |
| 9.62 | 0.032 | 0.030 | 0.030 | 0.031 | 0.029 | 0.029 |
| 9.88 | 0.016 | 0.023 | 0.026 | 0.026 | 0.027 | 0.026 |
| 10.12 | 0.009 | 0.020 | 0.023 | 0.022 | 0.023 | 0.023 |
| 10.38 | 0.012 | 0.017 | 0.020 | 0.018 | 0.019 | 0.019 |
| 10.62 | 0.013 | 0.013 | 0.015 | 0.014 | 0.014 | 0.016 |
| 10.88 | 0.007 | 0.009 | 0.010 | 0.010 | 0.011 | 0.013 |
| 11.12 | 0.002 | 0.006 | 0.007 | 0.008 | 0.009 | 0.011 |
| 11.38 | 0.001 | 0.004 | 0.006 | 0.007 | 0.008 | 0.009 |
| 11.62 | 0.000 | 0.003 | 0.005 | 0.006 | 0.007 | 0.008 |
| 11.88 | 0.000 | 0.003 | 0.004 | 0.005 | 0.006 | 0.007 |
| 12.12 | 0.000 | 0.002 | 0.004 | 0.004 | 0.005 | 0.006 |
| 12.38 | 0.000 | 0.002 | 0.003 | 0.004 | 0.005 | 0.005 |
| 12.62 | 0.000 | 0.002 | 0.003 | 0.004 | 0.004 | 0.004 |
| 12.88 | 0.000 | 0.002 | 0.002 | 0.003 | 0.004 | 0.004 |

The spectrum of Fe in 1/THz, smoothed by a Gaussian of σ = 0.15 THz, up to 12.9 THz and without the empty rows:

| THz | Harmonic | 300 K | 475 K | 650 K | 800 K | 975 K |
| --- | --- | --- | --- | --- | --- | --- |
| 0.12 | 0.010 | 0.000 | 0.000 | 0.001 | 0.001 | 0.002 |
| 0.38 | 0.001 | 0.002 | 0.004 | 0.005 | 0.005 | 0.014 |
| 0.62 | 0.006 | 0.015 | 0.023 | 0.020 | 0.024 | 0.043 |
| 0.88 | 0.036 | 0.045 | 0.049 | 0.052 | 0.054 | 0.085 |
| 1.12 | 0.057 | 0.082 | 0.079 | 0.098 | 0.098 | 0.131 |
| 1.38 | 0.107 | 0.121 | 0.115 | 0.137 | 0.142 | 0.153 |
| 1.62 | 0.132 | 0.136 | 0.133 | 0.148 | 0.159 | 0.152 |
| 1.88 | 0.134 | 0.130 | 0.137 | 0.139 | 0.156 | 0.152 |
| 2.12 | 0.137 | 0.130 | 0.142 | 0.138 | 0.153 | 0.160 |
| 2.38 | 0.154 | 0.147 | 0.152 | 0.144 | 0.150 | 0.162 |
| 2.62 | 0.162 | 0.153 | 0.168 | 0.146 | 0.148 | 0.152 |
| 2.88 | 0.153 | 0.153 | 0.176 | 0.149 | 0.147 | 0.140 |
| 3.12 | 0.165 | 0.150 | 0.155 | 0.145 | 0.135 | 0.123 |
| 3.38 | 0.126 | 0.121 | 0.113 | 0.123 | 0.115 | 0.111 |
| 3.62 | 0.089 | 0.092 | 0.086 | 0.098 | 0.104 | 0.106 |
| 3.88 | 0.074 | 0.087 | 0.088 | 0.098 | 0.110 | 0.109 |
| 4.12 | 0.098 | 0.101 | 0.103 | 0.116 | 0.119 | 0.116 |
| 4.38 | 0.108 | 0.124 | 0.122 | 0.134 | 0.124 | 0.122 |
| 4.62 | 0.138 | 0.149 | 0.143 | 0.146 | 0.138 | 0.128 |
| 4.88 | 0.176 | 0.168 | 0.156 | 0.144 | 0.151 | 0.125 |
| 5.12 | 0.191 | 0.151 | 0.139 | 0.124 | 0.128 | 0.104 |
| 5.38 | 0.112 | 0.094 | 0.093 | 0.090 | 0.087 | 0.080 |
| 5.62 | 0.047 | 0.053 | 0.057 | 0.060 | 0.059 | 0.061 |
| 5.88 | 0.026 | 0.040 | 0.046 | 0.047 | 0.048 | 0.050 |
| 6.12 | 0.034 | 0.035 | 0.043 | 0.044 | 0.045 | 0.046 |
| 6.38 | 0.031 | 0.036 | 0.043 | 0.046 | 0.046 | 0.045 |
| 6.62 | 0.031 | 0.044 | 0.049 | 0.052 | 0.050 | 0.045 |
| 6.88 | 0.048 | 0.053 | 0.057 | 0.060 | 0.055 | 0.048 |
| 7.12 | 0.054 | 0.064 | 0.062 | 0.065 | 0.058 | 0.052 |
| 7.38 | 0.060 | 0.071 | 0.065 | 0.067 | 0.058 | 0.055 |
| 7.62 | 0.066 | 0.074 | 0.071 | 0.068 | 0.061 | 0.060 |
| 7.88 | 0.054 | 0.079 | 0.076 | 0.069 | 0.064 | 0.067 |
| 8.12 | 0.086 | 0.081 | 0.079 | 0.077 | 0.067 | 0.070 |
| 8.38 | 0.115 | 0.077 | 0.082 | 0.084 | 0.073 | 0.072 |
| 8.62 | 0.088 | 0.083 | 0.088 | 0.090 | 0.084 | 0.077 |
| 8.88 | 0.084 | 0.100 | 0.103 | 0.096 | 0.095 | 0.083 |
| 9.12 | 0.121 | 0.126 | 0.119 | 0.103 | 0.101 | 0.086 |
| 9.38 | 0.187 | 0.146 | 0.120 | 0.103 | 0.093 | 0.084 |
| 9.62 | 0.212 | 0.133 | 0.103 | 0.094 | 0.082 | 0.078 |
| 9.88 | 0.101 | 0.098 | 0.079 | 0.077 | 0.072 | 0.072 |
| 10.12 | 0.068 | 0.069 | 0.060 | 0.057 | 0.060 | 0.063 |
| 10.38 | 0.051 | 0.049 | 0.047 | 0.042 | 0.047 | 0.052 |
| 10.62 | 0.038 | 0.031 | 0.034 | 0.033 | 0.036 | 0.041 |
| 10.88 | 0.013 | 0.019 | 0.023 | 0.026 | 0.027 | 0.032 |
| 11.12 | 0.006 | 0.013 | 0.017 | 0.021 | 0.022 | 0.025 |
| 11.38 | 0.003 | 0.010 | 0.013 | 0.016 | 0.018 | 0.020 |
| 11.62 | 0.000 | 0.008 | 0.010 | 0.013 | 0.015 | 0.017 |
| 11.88 | 0.000 | 0.007 | 0.008 | 0.011 | 0.013 | 0.014 |
| 12.12 | 0.000 | 0.006 | 0.007 | 0.009 | 0.011 | 0.012 |
| 12.38 | 0.000 | 0.005 | 0.006 | 0.007 | 0.009 | 0.010 |
| 12.62 | 0.000 | 0.004 | 0.005 | 0.007 | 0.008 | 0.009 |
| 12.88 | 0.000 | 0.003 | 0.004 | 0.006 | 0.007 | 0.008 |

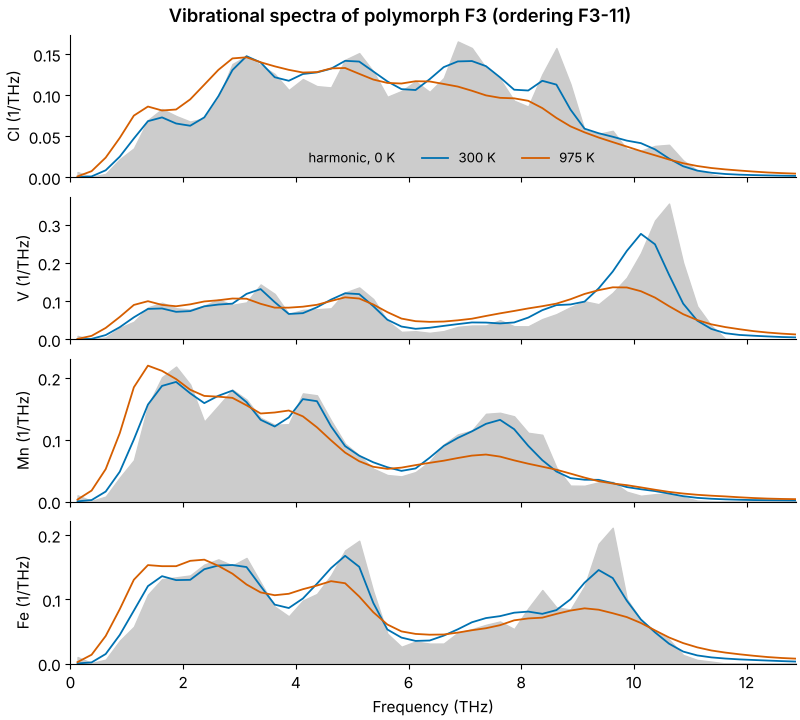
Each element's vibrational spectrum in polymorph F3 (ordering F3-11), from its velocities at 300 and 975 K, over the harmonic spectrum of the same box at 0 K (grey). Each curve has an area of 1.

Each element's mean frequency is the first moment of its spectrum before smoothing, from 0.2 THz to a quarter above the highest harmonic mode. Broad tails count in it, so it can rise while the peaks fall. The table has it in THz, with the error from the scatter between parts of the run, and its change from the harmonic one.

| Element | Harmonic | 300 K | 475 K | 650 K | 800 K | 975 K |
| --- | --- | --- | --- | --- | --- | --- |
| Cl | 5.65 | 5.63 ± 0.01 (−0.4%) | 5.53 ± 0.01 (−2.3%) | 5.43 ± 0.02 (−4.0%) | 5.38 ± 0.02 (−4.9%) | 5.29 ± 0.02 (−6.5%) |
| V | 6.85 | 6.82 ± 0.07 (−0.5%) | 6.65 ± 0.07 (−2.9%) | 6.51 ± 0.07 (−5.1%) | 6.42 ± 0.04 (−6.3%) | 6.32 ± 0.07 (−7.8%) |
| Mn | 4.59 | 4.60 ± 0.02 (+0.2%) | 4.49 ± 0.03 (−2.3%) | 4.39 ± 0.05 (−4.5%) | 4.33 ± 0.04 (−5.8%) | 4.22 ± 0.06 (−8.2%) |
| Fe | 5.44 | 5.41 ± 0.04 (−0.6%) | 5.33 ± 0.06 (−2.1%) | 5.27 ± 0.02 (−3.1%) | 5.20 ± 0.04 (−4.4%) | 5.10 ± 0.04 (−6.4%) |

In the runs beside the melt the potential warned, for 4% of the configurations, that its answers are less reliable.

### Ordering F3-1

#### The box

Relaxed again in the learned potential, the cell has 22 atoms, with a = 6.189, b = 6.748 and c = 13.916 Å, α = 90.9°, β = 102.8° and γ = 116.7°. Its volume is 22.814 Å³ per atom, the same as in r²SCAN+rVV10. This is the smallest cell with its shortest edges, and all directions below refer to it.

| Atom | Element | x | y | z |
| --- | --- | --- | --- | --- |
| 1 | Cl | 0.3342 | 0.1110 | 0.3438 |
| 2 | Cl | 0.2192 | 0.3959 | 0.1555 |
| 3 | Cl | 0.7808 | 0.6041 | 0.8445 |
| 4 | Cl | 0.3373 | 0.0151 | 0.7820 |
| 5 | Cl | 0.9269 | 0.2405 | 0.4757 |
| 6 | Cl | 0.2034 | 0.4765 | 0.7140 |
| 7 | Cl | 0.7966 | 0.5235 | 0.2860 |
| 8 | Cl | 0.6627 | 0.9849 | 0.2180 |
| 9 | Cl | 0.5351 | 0.3470 | 0.5820 |
| 10 | Cl | 0.4649 | 0.6530 | 0.4180 |
| 11 | Cl | 0.4359 | 0.7241 | 0.9604 |
| 12 | Cl | 0.9280 | 0.1411 | 0.9004 |
| 13 | Cl | 0.6658 | 0.8890 | 0.6562 |
| 14 | Cl | 0.0731 | 0.7595 | 0.5243 |
| 15 | Cl | 0.5641 | 0.2759 | 0.0396 |
| 16 | Cl | 0.0720 | 0.8589 | 0.0996 |
| 17 | V | 0.5594 | 0.8065 | 0.8045 |
| 18 | V | 0.4406 | 0.1935 | 0.1955 |
| 19 | Mn | 0.8223 | 0.0708 | 0.0707 |
| 20 | Mn | 0.1777 | 0.9292 | 0.9293 |
| 21 | Fe | 0.6958 | 0.4476 | 0.4402 |
| 22 | Fe | 0.3042 | 0.5524 | 0.5598 |

It was repeated 3×3×2 times, which gives 396 atoms and a box 16.0 Å wide at its narrowest. The time step was 3 fs, set by the lightest atom.

#### Heating until it flows

Three independent runs began at 100 K and were heated at 20 K/ps at zero pressure, with the cell free to change size and shape. The first run's table has every element. Each row is a mean over 2 ps. An element's order is the projection of its 20 strongest Bragg amplitudes on those of the crystal at rest, Re Σ F(hkl) F₀(hkl)* / Σ |F₀(hkl)|². Vibration lowers it gently, and melting takes it to 0. Its move is the mean squared shift, in Å², of its atoms' mean positions since two rows before. The order counts as lost from where its mean over the atoms stays under 0.25, which sliding layers or turning groups can bring about too. The box flows from where every element's move stays over 1.5 Å².

| T (K) | Enthalpy (meV/atom) | V (Å³/atom) | Cl order | V order | Mn order | Fe order | Mean order | Cl move | V move | Mn move | Fe move |
| --- | --- | --- | --- | --- | --- | --- | --- | --- | --- | --- | --- |
| 120 | 0.0 | 22.947 | 0.97 | 0.99 | 0.99 | 0.99 | 0.97 | 0.00 | 0.00 | 0.00 | 0.00 |
| 160 | 10.5 | 23.144 | 0.96 | 0.99 | 0.98 | 0.98 | 0.96 | 0.00 | 0.00 | 0.00 | 0.00 |
| 199 | 21.2 | 23.138 | 0.95 | 0.99 | 0.98 | 0.98 | 0.96 | 0.00 | 0.00 | 0.00 | 0.00 |
| 239 | 29.7 | 23.155 | 0.94 | 0.98 | 0.98 | 0.97 | 0.95 | 0.00 | 0.00 | 0.00 | 0.00 |
| 279 | 42.2 | 23.172 | 0.92 | 0.98 | 0.97 | 0.97 | 0.94 | 0.00 | 0.00 | 0.00 | 0.00 |
| 319 | 53.3 | 23.310 | 0.93 | 0.98 | 0.97 | 0.97 | 0.94 | 0.00 | 0.00 | 0.00 | 0.00 |
| 358 | 66.7 | 23.473 | 0.91 | 0.98 | 0.96 | 0.96 | 0.93 | 0.00 | 0.00 | 0.00 | 0.00 |
| 398 | 74.3 | 23.382 | 0.91 | 0.97 | 0.96 | 0.96 | 0.92 | 0.00 | 0.00 | 0.00 | 0.00 |
| 438 | 84.3 | 23.586 | 0.90 | 0.97 | 0.95 | 0.96 | 0.92 | 0.00 | 0.00 | 0.00 | 0.00 |
| 478 | 95.6 | 23.825 | 0.89 | 0.97 | 0.95 | 0.95 | 0.91 | 0.00 | 0.00 | 0.00 | 0.00 |
| 518 | 108.6 | 23.782 | 0.88 | 0.97 | 0.94 | 0.96 | 0.90 | 0.00 | 0.00 | 0.00 | 0.00 |
| 557 | 116.8 | 23.821 | 0.87 | 0.96 | 0.94 | 0.95 | 0.89 | 0.00 | 0.00 | 0.00 | 0.00 |
| 597 | 130.1 | 23.958 | 0.86 | 0.96 | 0.93 | 0.94 | 0.88 | 0.00 | 0.00 | 0.00 | 0.00 |
| 637 | 137.4 | 24.215 | 0.85 | 0.96 | 0.93 | 0.94 | 0.87 | 0.00 | 0.00 | 0.00 | 0.00 |
| 677 | 147.6 | 24.118 | 0.84 | 0.96 | 0.93 | 0.94 | 0.87 | 0.00 | 0.00 | 0.00 | 0.00 |
| 716 | 154.8 | 24.092 | 0.83 | 0.95 | 0.92 | 0.93 | 0.86 | 0.00 | 0.00 | 0.00 | 0.00 |
| 756 | 175.3 | 24.203 | 0.80 | 0.94 | 0.91 | 0.91 | 0.83 | 0.00 | 0.00 | 0.01 | 0.01 |
| 796 | 187.0 | 24.401 | 0.80 | 0.94 | 0.91 | 0.91 | 0.83 | 0.01 | 0.01 | 0.01 | 0.01 |
| 836 | 196.3 | 24.412 | 0.78 | 0.94 | 0.90 | 0.91 | 0.82 | 0.01 | 0.01 | 0.01 | 0.01 |
| 876 | 203.2 | 24.556 | 0.78 | 0.94 | 0.89 | 0.90 | 0.82 | 0.01 | 0.01 | 0.01 | 0.02 |
| 915 | 217.2 | 24.531 | 0.77 | 0.93 | 0.88 | 0.90 | 0.81 | 0.01 | 0.01 | 0.01 | 0.01 |
| 955 | 229.1 | 24.381 | 0.75 | 0.93 | 0.88 | 0.89 | 0.79 | 0.01 | 0.00 | 0.01 | 0.01 |
| 995 | 236.0 | 24.578 | 0.75 | 0.92 | 0.88 | 0.88 | 0.79 | 0.01 | 0.01 | 0.01 | 0.02 |
| 1035 | 253.2 | 24.849 | 0.71 | 0.92 | 0.85 | 0.87 | 0.76 | 0.01 | 0.01 | 0.02 | 0.02 |
| 1074 | 271.2 | 25.192 | 0.67 | 0.89 | 0.82 | 0.83 | 0.72 | 0.02 | 0.02 | 0.16 | 0.03 |
| 1114 | 284.9 | 25.339 | 0.67 | 0.90 | 0.84 | 0.83 | 0.72 | 0.02 | 0.02 | 0.03 | 0.03 |
| 1154 | 297.8 | 25.687 | 0.65 | 0.90 | 0.82 | 0.82 | 0.70 | 0.04 | 0.03 | 0.31 | 0.07 |
| 1194 | 300.5 | 25.519 | 0.61 | 0.88 | 0.80 | 0.79 | 0.67 | 0.04 | 0.04 | 0.27 | 0.04 |
| 1234 | 316.6 | 25.963 | 0.57 | 0.85 | 0.75 | 0.73 | 0.63 | 0.07 | 0.06 | 0.21 | 0.29 |
| 1273 | 335.8 | 26.131 | 0.57 | 0.86 | 0.74 | 0.75 | 0.63 | 0.05 | 0.05 | 0.13 | 0.17 |
| 1313 | 357.9 | 26.388 | 0.49 | 0.80 | 0.68 | 0.69 | 0.56 | 0.11 | 0.10 | 0.32 | 0.83 |
| 1353 | 378.2 | 27.130 | 0.44 | 0.78 | 0.61 | 0.66 | 0.50 | 0.16 | 0.15 | 0.99 | 0.71 |
| 1393 | 415.5 | 28.695 | 0.25 | 0.63 | 0.42 | 0.40 | 0.31 | 0.94 | 0.72 | 1.93 | 1.66 |
| 1433 | 481.7 | 30.957 | 0.08 | 0.35 | 0.19 | 0.13 | 0.12 | 6.19 | 3.04 | 4.69 | 7.35 |
| 1472 | 491.9 | 33.129 | 0.01 | 0.04 | 0.07 | 0.05 | 0.02 | 15.06 | 10.21 | 11.16 | 14.46 |
| 1512 | 511.5 | 34.621 | 0.00 | 0.00 | 0.02 | 0.01 | 0.00 | 19.99 | 15.27 | 17.10 | 15.98 |
| 1552 | 521.5 | 36.009 | 0.00 | -0.02 | 0.03 | 0.03 | 0.00 | 21.01 | 13.85 | 15.69 | 14.58 |
| 1592 | 543.6 | 38.087 | 0.00 | 0.01 | 0.03 | 0.00 | 0.00 | 24.01 | 22.11 | 19.26 | 15.62 |
| 1631 | 571.5 | 40.182 | 0.00 | -0.02 | 0.01 | 0.01 | 0.00 | 29.49 | 29.52 | 23.00 | 18.39 |

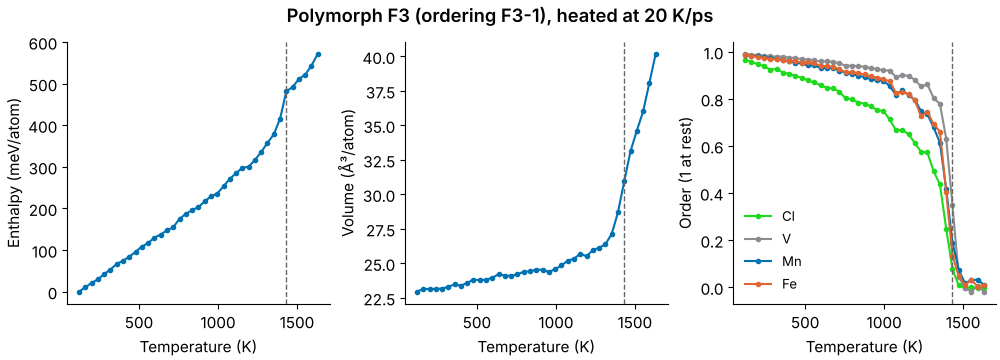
The enthalpy (from the first point), volume and each element's order as polymorph F3 (ordering F3-1) is heated at 20 K/ps in the learned potential. The dashed line, at 1433 K, is where the order's mean over the atoms falls under 0.25 for good.

Heated at 20 K/ps, the crystal lost its order at about 1433 K and flowed from there. A perfect crystal with no surface superheats at this rate, so it would melt below where it flowed.

Another run, with the order's mean over the atoms, and the least move among the elements:

| T (K) | Enthalpy (meV/atom) | V (Å³/atom) | Mean order | Move |
| --- | --- | --- | --- | --- |
| 120 | 0.0 | 22.916 | 0.98 | 0.00 |
| 160 | 10.4 | 23.004 | 0.97 | 0.00 |
| 199 | 21.5 | 23.167 | 0.96 | 0.00 |
| 239 | 32.0 | 23.114 | 0.95 | 0.00 |
| 279 | 41.8 | 23.168 | 0.95 | 0.00 |
| 319 | 52.0 | 23.198 | 0.94 | 0.00 |
| 358 | 60.8 | 23.323 | 0.93 | 0.00 |
| 398 | 75.4 | 23.488 | 0.91 | 0.00 |
| 438 | 82.8 | 23.613 | 0.91 | 0.00 |
| 478 | 96.0 | 23.583 | 0.90 | 0.00 |
| 518 | 101.0 | 23.726 | 0.89 | 0.00 |
| 557 | 113.1 | 23.840 | 0.88 | 0.00 |
| 597 | 121.2 | 23.773 | 0.88 | 0.00 |
| 637 | 140.1 | 23.870 | 0.87 | 0.00 |
| 677 | 148.8 | 24.076 | 0.86 | 0.00 |
| 716 | 162.8 | 24.255 | 0.85 | 0.00 |
| 756 | 170.5 | 24.188 | 0.85 | 0.00 |
| 796 | 185.0 | 24.240 | 0.83 | 0.00 |
| 836 | 199.4 | 24.451 | 0.82 | 0.00 |
| 876 | 204.1 | 24.689 | 0.81 | 0.01 |
| 915 | 218.4 | 24.644 | 0.80 | 0.01 |
| 955 | 227.2 | 24.820 | 0.79 | 0.01 |
| 995 | 247.5 | 24.839 | 0.76 | 0.01 |
| 1035 | 262.7 | 24.927 | 0.74 | 0.01 |
| 1074 | 273.8 | 25.299 | 0.71 | 0.04 |
| 1114 | 286.6 | 26.029 | 0.69 | 0.03 |
| 1154 | 312.0 | 26.065 | 0.66 | 0.03 |
| 1194 | 318.4 | 25.817 | 0.67 | 0.03 |
| 1234 | 342.6 | 26.076 | 0.60 | 0.11 |
| 1273 | 367.0 | 26.915 | 0.51 | 0.14 |
| 1313 | 413.3 | 28.704 | 0.30 | 1.12 |
| 1353 | 441.2 | 31.367 | 0.08 | 3.16 |
| 1393 | 469.7 | 32.551 | 0.03 | 6.29 |
| 1433 | 488.1 | 33.551 | 0.00 | 10.04 |
| 1472 | 497.9 | 34.550 | 0.00 | 12.58 |
| 1512 | 523.0 | 36.524 | 0.01 | 15.92 |
| 1552 | 527.8 | 36.889 | 0.00 | 21.62 |

Another run, with the order's mean over the atoms, and the least move among the elements:

| T (K) | Enthalpy (meV/atom) | V (Å³/atom) | Mean order | Move |
| --- | --- | --- | --- | --- |
| 120 | 0.0 | 22.994 | 0.97 | 0.00 |
| 160 | 10.7 | 23.101 | 0.96 | 0.00 |
| 199 | 20.2 | 23.250 | 0.96 | 0.00 |
| 239 | 29.9 | 23.284 | 0.95 | 0.00 |
| 279 | 42.0 | 23.462 | 0.95 | 0.00 |
| 319 | 50.9 | 23.402 | 0.94 | 0.00 |
| 358 | 62.7 | 23.500 | 0.93 | 0.00 |
| 398 | 76.5 | 23.642 | 0.91 | 0.00 |
| 438 | 85.8 | 23.597 | 0.91 | 0.00 |
| 478 | 93.9 | 23.662 | 0.90 | 0.00 |
| 518 | 103.1 | 23.676 | 0.90 | 0.00 |
| 557 | 116.3 | 23.725 | 0.89 | 0.00 |
| 597 | 126.7 | 23.926 | 0.88 | 0.00 |
| 637 | 142.6 | 24.067 | 0.85 | 0.00 |
| 677 | 147.2 | 23.891 | 0.85 | 0.00 |
| 716 | 156.8 | 24.031 | 0.84 | 0.00 |
| 756 | 170.8 | 24.046 | 0.82 | 0.00 |
| 796 | 183.9 | 23.936 | 0.83 | 0.00 |
| 836 | 187.3 | 24.450 | 0.81 | 0.01 |
| 876 | 201.6 | 24.330 | 0.82 | 0.01 |
| 915 | 221.9 | 24.921 | 0.78 | 0.01 |
| 955 | 241.7 | 25.010 | 0.75 | 0.01 |
| 995 | 240.8 | 25.390 | 0.74 | 0.02 |
| 1035 | 256.8 | 25.868 | 0.75 | 0.01 |
| 1074 | 274.3 | 25.883 | 0.72 | 0.02 |
| 1114 | 283.2 | 25.565 | 0.72 | 0.02 |
| 1154 | 295.4 | 25.559 | 0.71 | 0.02 |
| 1194 | 312.2 | 25.609 | 0.69 | 0.03 |
| 1234 | 323.4 | 25.944 | 0.67 | 0.03 |
| 1273 | 336.1 | 26.437 | 0.64 | 0.03 |
| 1313 | 362.1 | 27.026 | 0.49 | 0.17 |
| 1353 | 382.9 | 27.731 | 0.39 | 0.46 |
| 1393 | 418.7 | 28.727 | 0.24 | 0.97 |
| 1433 | 463.4 | 30.513 | 0.10 | 2.48 |
| 1472 | 507.3 | 32.643 | 0.02 | 7.27 |
| 1512 | 508.7 | 34.823 | 0.01 | 10.99 |
| 1552 | 519.0 | 36.019 | 0.01 | 16.71 |
| 1592 | 525.5 | 37.308 | 0.01 | 13.00 |
| 1631 | 545.8 | 38.564 | 0.01 | 18.16 |

Read in the same way, the runs give:

| Run | Order lost (K) | Flows (K) |
| --- | --- | --- |
| 1 | 1433 | 1433 |
| 2 | 1353 | 1353 |
| 3 | 1393 | 1433 |

Over 3 independent heating runs the order was lost at 1393 ± 23 K. That error is the runs' scatter, and leaves out the potential's own. It is the standard error of the mean, or half the step between rows if that is larger.

#### The crystal beside its own melt

A second copy of the box was melted, and cooled to 1030 K. That melt and the crystal were each followed there for 8 ps at zero pressure. The enthalpy is from the crystal at rest. Errors are from five blocks, and are doubled, since blocks so short are correlated.

|  | Enthalpy (meV/atom) | V (Å³/atom) |
| --- | --- | --- |
| Crystal | 279.1 ± 6.0 | 24.736 ± 0.359 |
| Melt | 414.4 ± 3.7 | 40.404 ± 0.607 |

So the difference in enthalpy at that temperature is 414.4 − 279.1 = 135 ± 7 meV per atom, and the volume changes by 40.404/24.736 − 1 = 63%. A melt that is thick at that temperature may not have had time to settle, which those errors leave out. So large a change suggests that the melt holds a gas, and the difference in enthalpy serves below only as a unit.

A surface takes away the barrier to melting, so such a melt was stacked on a slab of the crystal 55.5 Å thick, cut across the c axis where that leaves the least dipole. That gave 1188 atoms, 103.6 Å long, with two interfaces of 355 Å². Copies settled for 4 ps at each temperature and then ran for 40 ps at zero pressure. Melting takes up heat and freezing gives it out, so the enthalpy shows which side grows. The table has it in meV per atom, from the mean of each run's first three values.

| Time (ps) | 820 K | 930 K | 1030 K | 1130 K | 1240 K | 1340 K |
| --- | --- | --- | --- | --- | --- | --- |
| 1 | -2.3 | -1.5 | -0.2 | -1.8 | -2.4 | -6.8 |
| 3 | 3.5 | 1.4 | -2.6 | 0.1 | -1.2 | 1.1 |
| 5 | -1.1 | 0.2 | 2.8 | 1.7 | 3.6 | 5.7 |
| 7 | 0.7 | 4.0 | 3.3 | 5.3 | 1.7 | 16.3 |
| 9 | -3.0 | 1.7 | 1.6 | 9.9 | 3.1 | 19.8 |
| 11 | -0.4 | 2.0 | 4.7 | 5.3 | 13.9 | 31.1 |
| 13 | -3.4 | -0.5 | 4.8 | 9.5 | 17.6 | 36.6 |
| 15 | -5.1 | 5.8 | 6.4 | 11.8 | 26.5 | 28.9 |
| 17 | -3.1 | 1.4 | 8.9 | 11.0 | 33.5 | 32.9 |
| 19 | -0.7 | 0.5 | 10.3 | 15.2 | 37.3 | 31.4 |
| 21 | -2.0 | 2.7 | 11.9 | 17.9 | 39.7 | 23.1 |
| 23 | -1.0 | 8.8 | 10.1 | 18.3 | 37.8 | 29.1 |
| 25 | -2.5 | 12.3 | 13.7 | 20.5 | 45.6 | 39.1 |
| 27 | -3.1 | 5.1 | 11.0 | 20.7 | 38.5 | 38.4 |
| 29 | 1.1 | 8.9 | 15.5 | 25.4 | 46.2 | 25.9 |
| 31 | -2.3 | 10.0 | 11.2 | 23.8 | 42.8 | 33.5 |
| 33 | -5.0 | 13.8 | 13.8 | 36.9 | 43.7 | 37.6 |
| 35 | -3.1 | 16.7 | 12.6 | 31.7 | 43.4 | 43.7 |
| 37 | -1.9 | 16.2 | 12.5 | 31.6 | 45.7 | 43.0 |
| 39 | -2.2 | 17.0 | 14.4 | 29.9 | 46.2 | 33.9 |

The mean of the last three values, over the melt's excess enthalpy of 135 meV per atom, is the run's rise. It misses what melted sooner, so it can be small in a hot run whose slab has gone. Its error is from the scatter between successive values, taken 1.6 times since they are correlated. The table also gives the share of each element's atoms in the slab that ended within 1.5 Å of where they began, and the share of the melt's atoms within 0.7 Å of the crystal's lattice, carried on beyond its faces, at the start and at the end. A run melts if its rise is over 6% and over twice its error. If instead no element kept 30% of its places, its slab counts as gone, by melting while it settled, provided that a colder run melted. Otherwise it has only left its places, as sliding would do too. It grows if half the melt ends on the lattice, or if the enthalpy fell by 6% and the share on the lattice rose by 10 points, since a cold melt also gives out heat by relaxing.

| T (K) | Rise (%) | Cl kept (%) | V kept (%) | Mn kept (%) | Fe kept (%) | Melt on the lattice (%) | Verdict |
| --- | --- | --- | --- | --- | --- | --- | --- |
| 820 | -2 ± 2 | 88 | 88 | 78 | 89 | 3 to 3 | steady |
| 930 | 12 ± 2 | 62 | 64 | 64 | 61 | 5 to 3 | melts |
| 1030 | 10 ± 2 | 49 | 57 | 43 | 54 | 2 to 2 | melts |
| 1130 | 23 ± 3 | 20 | 26 | 21 | 17 | 3 to 3 | melts |
| 1240 | 33 ± 3 | 1 | 1 | 1 | 0 | 3 to 4 | melts |
| 1340 | 30 ± 5 | 0 | 0 | 0 | 0 | 3 to 2 | melts |

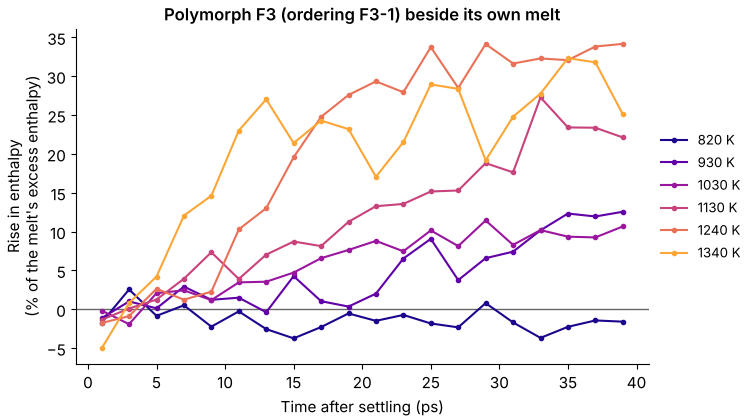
The enthalpy of a box of polymorph F3 (ordering F3-1) and its melt against time, at 6 temperatures, from each run's start and as a share of the melt's excess enthalpy. A rising line is melting, and a falling one is growth or a relaxing melt. A level line is a slab that neither melts nor grows, or one that has already gone.

Beside its own melt it melted from 930 K, and at 820 K did not clearly melt in 40 ps. It was never seen to grow, so the melting point may be well below 930 K, and below runs in which the slab stood. A complex crystal grows far more slowly than it melts, and a slab this thin can melt a little below the bulk. This is melting to a liquid of the same composition, and a real sample may first split into other compounds, which takes longer than any of these runs.

#### Runs at fixed temperatures

Independent runs began from the crystal at rest. Each settled for 10 ps and was measured for 20 ps at zero pressure, and then ran for 20 ps in its mean cell with a weak thermostat, so that the vibrations are undisturbed. The temperatures were chosen from the runs above. The enthalpy is measured from the crystal at rest, and errors are from five blocks.

| T set (K) | T found (K) | Enthalpy (meV/atom) | V (Å³/atom) | a (Å) | b (Å) | c (Å) | α (°) | β (°) | γ (°) |
| --- | --- | --- | --- | --- | --- | --- | --- | --- | --- |
| 300 | 300 | 78.4 ± 0.4 | 23.429 ± 0.054 | 6.210 ± 0.007 | 6.853 ± 0.014 | 14.052 ± 0.018 | 91.37 ± 0.12 | 102.97 ± 0.11 | 116.65 ± 0.08 |
| 450 | 457 | 120.4 ± 1.3 | 23.629 ± 0.062 | 6.242 ± 0.003 | 6.883 ± 0.022 | 14.023 ± 0.009 | 90.60 ± 0.16 | 103.18 ± 0.12 | 116.64 ± 0.16 |
| 575 | 577 | 153.1 ± 1.5 | 23.847 ± 0.054 | 6.266 ± 0.007 | 6.897 ± 0.015 | 14.080 ± 0.018 | 90.98 ± 0.18 | 103.02 ± 0.14 | 116.69 ± 0.26 |
| 700 | 696 | 187.7 ± 1.8 | 24.310 ± 0.076 | 6.283 ± 0.010 | 6.956 ± 0.024 | 14.259 ± 0.037 | 92.14 ± 0.24 | 102.84 ± 0.17 | 116.90 ± 0.29 |
| 850 | 853 | 233.7 ± 1.6 | 24.674 ± 0.055 | 6.311 ± 0.012 | 7.016 ± 0.022 | 14.078 ± 0.017 | 90.19 ± 0.21 | 104.09 ± 0.17 | 115.20 ± 0.25 |

A run that is still changing shows a drift. These are successive tenths of each measured stretch, as the enthalpy in meV per atom and V in Å³ per atom.

| Tenth | 300 K | 450 K | 575 K | 700 K | 850 K |
| --- | --- | --- | --- | --- | --- |
| 1 | 78.3, 23.379 | 118.9, 23.637 | 157.0, 23.763 | 187.8, 23.983 | 234.4, 24.692 |
| 2 | 78.4, 23.406 | 119.9, 23.672 | 152.0, 23.800 | 187.3, 24.148 | 236.8, 24.822 |
| 3 | 77.6, 23.415 | 118.5, 23.406 | 152.0, 23.871 | 192.9, 24.570 | 237.3, 24.737 |
| 4 | 79.8, 23.478 | 118.8, 23.528 | 154.7, 23.848 | 189.2, 24.303 | 236.2, 24.694 |
| 5 | 80.2, 23.613 | 118.1, 23.570 | 152.3, 23.934 | 183.0, 24.452 | 232.7, 24.938 |
| 6 | 79.7, 23.489 | 117.9, 23.508 | 158.5, 24.141 | 180.4, 24.484 | 228.0, 24.678 |
| 7 | 78.1, 23.530 | 118.8, 23.584 | 156.4, 23.938 | 189.7, 24.383 | 238.5, 24.613 |
| 8 | 77.9, 23.492 | 122.3, 23.720 | 153.3, 23.739 | 182.7, 24.025 | 233.8, 24.460 |
| 9 | 76.5, 23.301 | 123.7, 23.784 | 145.6, 23.597 | 188.9, 24.290 | 231.6, 24.538 |
| 10 | 78.0, 23.182 | 126.7, 23.876 | 149.0, 23.836 | 195.1, 24.467 | 227.2, 24.567 |

Straight lines were put through the runs at 300, 450, 575, 700 and 850 K. They take the two coldest runs, and further ones for as long as the framework stands, no element diffuses and the relaxed frame stays within 3 meV per atom of the coldest's (below). A line's slope is Σ (T − T̄) y / Σ (T − T̄)², where T is the temperature found and Σ (T − T̄)² = 181465 K². With y = ln V, the volume's expansion is 17.717/181465 = 98 ± 11 × 10⁻⁶/K. The same for a, b and c gives 29 ± 4, 43 ± 7 and 14 ± 16 × 10⁻⁶/K. With y the enthalpy in meV, the heat capacity is 50964/181465 = 0.2808 meV/K per atom, or 3.26 ± 0.04 k. The errors are from the blocks' errors, or from the points' scatter about the line where that is larger. These are means over that range with classical nuclei, and a classical harmonic crystal has exactly 3 k.

#### Whether it survives

The last frame of each run was relaxed at 0 K, cell and all. A crystal that only vibrated returns to its starting energy, one that gathered defects ends above it, and an end below it is a lower structure or distortion that this box can hold. The framework counts as standing if the order's mean over the atoms is over 0.2 and some element's is over 0.3.

| T (K) | Cl order | V order | Mn order | Fe order | Mean order | Relaxed energy (meV/atom) | Relaxed V (Å³/atom) | Atoms off their sites |
| --- | --- | --- | --- | --- | --- | --- | --- | --- |
| 300 | 0.93 | 0.98 | 0.97 | 0.97 | 0.94 | 0.1 | 22.824 | 0 |
| 450 | 0.89 | 0.97 | 0.95 | 0.96 | 0.91 | 0.1 | 22.823 | 0 |
| 575 | 0.85 | 0.96 | 0.93 | 0.94 | 0.88 | 0.1 | 22.814 | 0 |
| 700 | 0.81 | 0.94 | 0.91 | 0.92 | 0.84 | 0.1 | 22.813 | 0 |
| 850 | 0.77 | 0.93 | 0.89 | 0.91 | 0.81 | 0.2 | 22.811 | 0 |

The framework stood for 50 ps at 300, 450, 575, 700 and 850 K. Relaxed at 0 K, the last frame from 300, 450, 575, 700 and 850 K returned to the starting structure. No element's own diffusion was resolved while the framework stood.

#### Thermal motion

The atoms' paths were followed over the last 40 ps of each run.

The mean squared displacement of Cl, in Å²:

| Time (ps) | 300 K | 450 K | 575 K | 700 K | 850 K |
| --- | --- | --- | --- | --- | --- |
| 0.05 | 0.040 | 0.062 | 0.079 | 0.096 | 0.118 |
| 0.10 | 0.081 | 0.127 | 0.162 | 0.202 | 0.252 |
| 0.15 | 0.100 | 0.158 | 0.203 | 0.255 | 0.321 |
| 0.26 | 0.113 | 0.181 | 0.233 | 0.301 | 0.381 |
| 0.46 | 0.129 | 0.194 | 0.250 | 0.335 | 0.428 |
| 0.77 | 0.115 | 0.148 | 0.220 | 0.297 | 0.398 |
| 1.33 | 0.103 | 0.155 | 0.205 | 0.290 | 0.387 |
| 2.29 | 0.114 | 0.157 | 0.231 | 0.285 | 0.375 |
| 3.98 | 0.110 | 0.150 | 0.210 | 0.266 | 0.358 |
| 6.02 | 0.115 | 0.168 | 0.229 | 0.287 | 0.341 |
| 8.01 | 0.111 | 0.160 | 0.217 | 0.282 | 0.366 |
| 10.00 | 0.116 | 0.163 | 0.211 | 0.304 | 0.363 |
| 11.98 | 0.109 | 0.164 | 0.211 | 0.286 | 0.376 |
| 13.97 | 0.099 | 0.156 | 0.203 | 0.288 | 0.379 |
| 16.01 | 0.106 | 0.163 | 0.222 | 0.288 | 0.382 |

The mean squared displacement of V, in Å²:

| Time (ps) | 300 K | 450 K | 575 K | 700 K | 850 K |
| --- | --- | --- | --- | --- | --- |
| 0.05 | 0.024 | 0.037 | 0.047 | 0.058 | 0.070 |
| 0.10 | 0.046 | 0.072 | 0.091 | 0.113 | 0.137 |
| 0.15 | 0.071 | 0.112 | 0.140 | 0.173 | 0.209 |
| 0.26 | 0.088 | 0.142 | 0.180 | 0.230 | 0.284 |
| 0.46 | 0.097 | 0.143 | 0.182 | 0.244 | 0.308 |
| 0.77 | 0.088 | 0.112 | 0.169 | 0.229 | 0.308 |
| 1.33 | 0.073 | 0.110 | 0.144 | 0.210 | 0.282 |
| 2.29 | 0.084 | 0.114 | 0.172 | 0.210 | 0.272 |
| 3.98 | 0.081 | 0.105 | 0.153 | 0.188 | 0.259 |
| 6.02 | 0.083 | 0.124 | 0.168 | 0.210 | 0.242 |
| 8.01 | 0.082 | 0.116 | 0.159 | 0.199 | 0.272 |
| 10.00 | 0.084 | 0.122 | 0.148 | 0.222 | 0.255 |
| 11.98 | 0.084 | 0.123 | 0.157 | 0.211 | 0.262 |
| 13.97 | 0.072 | 0.112 | 0.148 | 0.216 | 0.268 |
| 16.01 | 0.084 | 0.115 | 0.159 | 0.219 | 0.277 |

The mean squared displacement of Mn, in Å²:

| Time (ps) | 300 K | 450 K | 575 K | 700 K | 850 K |
| --- | --- | --- | --- | --- | --- |
| 0.05 | 0.029 | 0.044 | 0.056 | 0.068 | 0.083 |
| 0.10 | 0.073 | 0.112 | 0.145 | 0.178 | 0.220 |
| 0.15 | 0.107 | 0.168 | 0.219 | 0.271 | 0.341 |
| 0.26 | 0.139 | 0.222 | 0.291 | 0.368 | 0.472 |
| 0.46 | 0.137 | 0.215 | 0.277 | 0.377 | 0.494 |
| 0.77 | 0.118 | 0.165 | 0.244 | 0.323 | 0.432 |
| 1.33 | 0.114 | 0.177 | 0.231 | 0.321 | 0.441 |
| 2.29 | 0.115 | 0.172 | 0.252 | 0.310 | 0.427 |
| 3.98 | 0.114 | 0.168 | 0.231 | 0.305 | 0.404 |
| 6.02 | 0.123 | 0.191 | 0.266 | 0.327 | 0.379 |
| 8.01 | 0.116 | 0.186 | 0.249 | 0.307 | 0.408 |
| 10.00 | 0.126 | 0.184 | 0.244 | 0.335 | 0.413 |
| 11.98 | 0.120 | 0.189 | 0.252 | 0.323 | 0.433 |
| 13.97 | 0.111 | 0.175 | 0.235 | 0.313 | 0.408 |
| 16.01 | 0.116 | 0.173 | 0.248 | 0.316 | 0.408 |

The mean squared displacement of Fe, in Å²:

| Time (ps) | 300 K | 450 K | 575 K | 700 K | 850 K |
| --- | --- | --- | --- | --- | --- |
| 0.05 | 0.026 | 0.040 | 0.051 | 0.063 | 0.075 |
| 0.10 | 0.060 | 0.096 | 0.122 | 0.155 | 0.185 |
| 0.15 | 0.088 | 0.140 | 0.179 | 0.231 | 0.279 |
| 0.26 | 0.109 | 0.175 | 0.227 | 0.303 | 0.374 |
| 0.46 | 0.120 | 0.171 | 0.229 | 0.321 | 0.420 |
| 0.77 | 0.109 | 0.128 | 0.203 | 0.287 | 0.391 |
| 1.33 | 0.098 | 0.142 | 0.192 | 0.287 | 0.373 |
| 2.29 | 0.112 | 0.141 | 0.217 | 0.279 | 0.376 |
| 3.98 | 0.109 | 0.135 | 0.202 | 0.255 | 0.356 |
| 6.02 | 0.111 | 0.145 | 0.212 | 0.274 | 0.341 |
| 8.01 | 0.107 | 0.139 | 0.198 | 0.282 | 0.357 |
| 10.00 | 0.112 | 0.143 | 0.198 | 0.304 | 0.354 |
| 11.98 | 0.094 | 0.144 | 0.190 | 0.279 | 0.355 |
| 13.97 | 0.090 | 0.139 | 0.186 | 0.281 | 0.374 |
| 16.01 | 0.087 | 0.144 | 0.207 | 0.275 | 0.381 |

U is the variance of an atom's position along one direction, for the atoms that kept to one site, with their mean position over each picosecond within 1 Å of it, and B = 8π²U is the thermal factor that diffraction would measure. Their errors are from the scatter among copies of one site, and from how far the run was off its temperature, and are doubled, since the copies don't move independently. The counts and the furthest move compare an atom's mean position in the last picosecond with that in the first, so they leave out vibration and fast turning. D is a sixth of the slope of the mean squared displacement, between a tenth and four tenths of the run. It is resolved if it's over three times its error, from resampling the atoms, and ten atoms went beyond 2 Å, or if it's over twice its error and five went beyond 6 Å. The element then diffuses if two went beyond 6 Å, and otherwise D is an upper limit. Short of that, it changes place if any atom went beyond 2 Å, and strays if over a quarter of its atoms didn't keep to one site. Otherwise it vibrates, off its site if half its atoms ended over 0.5 Å from any.

| T (K) | Element | Atoms | Kept one site | Median from a site (Å) | U (Å²) | B (Å²) | Over 2 Å | Over 6 Å | Furthest (Å) | D (cm²/s) | Verdict |
| --- | --- | --- | --- | --- | --- | --- | --- | --- | --- | --- | --- |
| 300 | Cl | 288 | 288 | 0.06 | 0.0179 ± 0.0002 | 1.41 ± 0.01 | 0 | 0 | 0.1 | not resolved | vibrates |
| 300 | V | 36 | 36 | 0.05 | 0.0132 ± 0.0005 | 1.04 ± 0.04 | 0 | 0 | 0.1 | not resolved | vibrates |
| 300 | Mn | 36 | 36 | 0.06 | 0.0193 ± 0.0006 | 1.52 ± 0.05 | 0 | 0 | 0.1 | not resolved | vibrates |
| 300 | Fe | 36 | 36 | 0.07 | 0.0168 ± 0.0003 | 1.32 ± 0.03 | 0 | 0 | 0.1 | not resolved | vibrates |
| 450 | Cl | 288 | 288 | 0.06 | 0.0263 ± 0.0008 | 2.07 ± 0.06 | 0 | 0 | 0.1 | not resolved | vibrates |
| 450 | V | 36 | 36 | 0.06 | 0.0192 ± 0.0007 | 1.51 ± 0.05 | 0 | 0 | 0.1 | not resolved | vibrates |
| 450 | Mn | 36 | 36 | 0.05 | 0.0294 ± 0.0013 | 2.32 ± 0.10 | 0 | 0 | 0.1 | not resolved | vibrates |
| 450 | Fe | 36 | 36 | 0.07 | 0.0235 ± 0.0009 | 1.86 ± 0.07 | 0 | 0 | 0.2 | not resolved | vibrates |
| 575 | Cl | 288 | 288 | 0.08 | 0.0355 ± 0.0003 | 2.80 ± 0.02 | 0 | 0 | 0.3 | not resolved | vibrates |
| 575 | V | 36 | 36 | 0.07 | 0.0258 ± 0.0004 | 2.04 ± 0.03 | 0 | 0 | 0.2 | not resolved | vibrates |
| 575 | Mn | 36 | 36 | 0.08 | 0.0398 ± 0.0008 | 3.15 ± 0.07 | 0 | 0 | 0.3 | not resolved | vibrates |
| 575 | Fe | 36 | 36 | 0.08 | 0.0329 ± 0.0006 | 2.59 ± 0.05 | 0 | 0 | 0.2 | not resolved | vibrates |
| 700 | Cl | 288 | 288 | 0.09 | 0.0473 ± 0.0006 | 3.73 ± 0.05 | 0 | 0 | 0.3 | not resolved | vibrates |
| 700 | V | 36 | 36 | 0.09 | 0.0345 ± 0.0007 | 2.73 ± 0.06 | 0 | 0 | 0.2 | not resolved | vibrates |
| 700 | Mn | 36 | 36 | 0.08 | 0.0528 ± 0.0014 | 4.17 ± 0.11 | 0 | 0 | 0.3 | not resolved | vibrates |
| 700 | Fe | 36 | 36 | 0.08 | 0.0458 ± 0.0011 | 3.62 ± 0.08 | 0 | 0 | 0.2 | not resolved | vibrates |
| 850 | Cl | 288 | 288 | 0.12 | 0.0619 ± 0.0006 | 4.89 ± 0.05 | 0 | 0 | 0.4 | not resolved | vibrates |
| 850 | V | 36 | 36 | 0.11 | 0.0449 ± 0.0010 | 3.54 ± 0.08 | 0 | 0 | 0.3 | not resolved | vibrates |
| 850 | Mn | 36 | 36 | 0.14 | 0.0704 ± 0.0014 | 5.56 ± 0.11 | 0 | 0 | 0.3 | not resolved | vibrates |
| 850 | Fe | 36 | 36 | 0.09 | 0.0603 ± 0.0014 | 4.76 ± 0.11 | 0 | 0 | 0.3 | not resolved | vibrates |

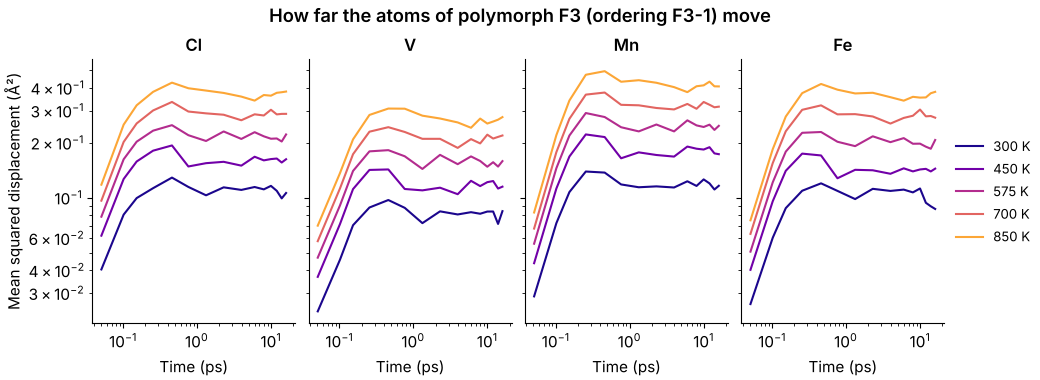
Each element's mean squared displacement against time in polymorph F3 (ordering F3-1), with no defects put in. A level line is bounded motion, such as vibration or a group's turning, and one that keeps rising is hopping, diffusion or the sliding of layers or chains.

#### Radial distributions

g(r) is the density of one element's atoms at a distance r from another's, over their mean density. It was gathered in the mean cell in steps of 0.05 Å, and is printed in steps of 0.1 Å from the first that isn't empty.

At 300 K:

| r (Å) | Cl–Cl | Cl–V | Cl–Mn | Cl–Fe | V–V | V–Mn | V–Fe | Mn–Mn | Mn–Fe | Fe–Fe |
| --- | --- | --- | --- | --- | --- | --- | --- | --- | --- | --- |
| 2.15 | 0 | 0.17 | 0 | 0.14 | 0 | 0 | 0 | 0 | 0 | 0 |
| 2.25 | 0 | 4.84 | 0.19 | 3.59 | 0 | 0 | 0 | 0 | 0 | 0 |
| 2.35 | 0 | 11.56 | 2.87 | 11.56 | 0 | 0 | 0 | 0 | 0 | 0 |
| 2.45 | 0 | 7.65 | 7.96 | 8.37 | 0 | 0 | 0 | 0 | 0 | 0 |
| 2.55 | 0 | 2.39 | 7.07 | 2.55 | 0 | 0 | 0 | 0 | 0 | 0 |
| 2.65 | 0 | 0.41 | 3.78 | 0.53 | 0 | 0 | 0 | 0 | 0 | 0 |
| 2.75 | 0 | 0.03 | 1.55 | 0.06 | 0 | 0 | 0 | 0 | 0 | 0 |
| 2.85 | 0 | 0 | 0.43 | 0.01 | 0 | 0 | 0 | 0 | 0 | 0 |
| 2.95 | 0.01 | 0 | 0.11 | 0.01 | 0 | 0 | 0 | 0 | 0 | 0 |
| 3.05 | 0.16 | 0 | 0.03 | 0 | 0 | 0 | 0 | 0 | 0 | 0 |
| 3.15 | 0.95 | 0 | 0.02 | 0 | 0 | 0 | 0 | 0 | 0 | 0.02 |
| 3.25 | 2.40 | 0 | 0 | 0 | 0 | 0.11 | 0.35 | 0 | 0 | 0.22 |
| 3.35 | 3.59 | 0 | 0 | 0 | 0 | 1.60 | 2.39 | 0.10 | 0 | 2.51 |
| 3.45 | 3.83 | 0 | 0 | 0 | 0 | 6.22 | 6.72 | 1.17 | 0 | 9.89 |
| 3.55 | 3.51 | 0 | 0 | 0 | 0 | 12.53 | 5.83 | 4.39 | 0 | 13.80 |
| 3.65 | 3.16 | 0 | 0 | 0 | 0 | 11.29 | 1.48 | 9.06 | 0 | 5.58 |
| 3.75 | 2.70 | 0 | 0 | 0 | 0 | 8.35 | 0.11 | 8.34 | 0 | 0.83 |
| 3.85 | 1.95 | 0 | 0.02 | 0 | 0 | 4.27 | 0 | 5.01 | 0 | 0.13 |
| 3.95 | 1.15 | 0.02 | 0.11 | 0.06 | 0 | 1.64 | 0 | 1.53 | 0 | 0 |
| 4.05 | 0.56 | 0.16 | 0.42 | 0.30 | 0 | 0.39 | 0 | 0.18 | 0 | 0 |
| 4.15 | 0.22 | 0.49 | 1.12 | 0.93 | 0 | 0.06 | 0 | 0.04 | 0 | 0 |
| 4.25 | 0.06 | 0.99 | 1.92 | 1.68 | 0 | 0 | 0 | 0 | 0 | 0 |
| 4.35 | 0.01 | 1.42 | 2.19 | 2.07 | 0 | 0 | 0 | 0.01 | 0 | 0 |
| 4.45 | 0.01 | 1.67 | 1.61 | 1.69 | 0 | 0 | 0 | 0 | 0 | 0 |
| 4.55 | 0.09 | 1.61 | 0.95 | 1.07 | 0 | 0 | 0 | 0 | 0 | 0 |
| 4.65 | 0.40 | 1.18 | 0.74 | 0.71 | 0 | 0 | 0 | 0 | 0 | 0 |
| 4.75 | 0.67 | 0.99 | 0.94 | 0.85 | 0 | 0 | 0 | 0 | 0 | 0 |
| 4.85 | 0.73 | 1.17 | 1.18 | 1.19 | 0 | 0 | 0 | 0 | 0 | 0 |
| 4.95 | 0.74 | 1.51 | 1.20 | 1.36 | 0 | 0 | 0 | 0 | 0 | 0 |
| 5.05 | 0.86 | 1.36 | 1.00 | 1.21 | 0 | 0 | 0 | 0 | 0 | 0 |
| 5.15 | 0.91 | 1.02 | 0.72 | 0.85 | 0 | 0 | 0 | 0 | 0 | 0 |
| 5.25 | 0.72 | 0.78 | 0.71 | 0.72 | 0 | 0.03 | 0 | 0.02 | 0 | 0 |
| 5.35 | 0.49 | 0.79 | 1.10 | 1.19 | 0 | 0.07 | 0 | 0.06 | 0 | 0.02 |
| 5.45 | 0.29 | 0.95 | 1.52 | 1.93 | 0 | 0.17 | 0 | 0.12 | 0 | 0.11 |
| 5.55 | 0.21 | 1.39 | 1.60 | 2.07 | 0 | 0.43 | 0.01 | 0.35 | 0 | 0.34 |
| 5.65 | 0.31 | 2.11 | 1.72 | 1.73 | 0 | 0.72 | 0.07 | 0.65 | 0.03 | 0.71 |
| 5.75 | 0.60 | 2.34 | 1.79 | 1.46 | 0 | 1.17 | 0.38 | 0.95 | 0.19 | 1.12 |
| 5.85 | 1.09 | 1.85 | 1.47 | 1.27 | 0.03 | 1.23 | 1.51 | 1.22 | 0.71 | 1.32 |
| 5.95 | 1.68 | 1.34 | 1.15 | 1.22 | 0.54 | 1.01 | 3.22 | 1.39 | 1.87 | 1.55 |

At 450 K:

| r (Å) | Cl–Cl | Cl–V | Cl–Mn | Cl–Fe | V–V | V–Mn | V–Fe | Mn–Mn | Mn–Fe | Fe–Fe |
| --- | --- | --- | --- | --- | --- | --- | --- | --- | --- | --- |
| 2.05 | 0 | 0 | 0 | 0.01 | 0 | 0 | 0 | 0 | 0 | 0 |
| 2.15 | 0 | 0.44 | 0.01 | 0.41 | 0 | 0 | 0 | 0 | 0 | 0 |
| 2.25 | 0 | 5.09 | 0.41 | 4.47 | 0 | 0 | 0 | 0 | 0 | 0 |
| 2.35 | 0 | 10.50 | 3.45 | 9.83 | 0 | 0 | 0 | 0 | 0 | 0 |
| 2.45 | 0 | 7.51 | 6.84 | 7.67 | 0 | 0 | 0 | 0 | 0 | 0 |
| 2.55 | 0 | 2.80 | 6.52 | 3.25 | 0 | 0 | 0 | 0 | 0 | 0 |
| 2.65 | 0 | 0.70 | 3.96 | 0.93 | 0 | 0 | 0 | 0 | 0 | 0 |
| 2.75 | 0 | 0.11 | 1.67 | 0.23 | 0 | 0 | 0 | 0 | 0 | 0 |
| 2.85 | 0 | 0.02 | 0.70 | 0.07 | 0 | 0 | 0 | 0 | 0 | 0 |
| 2.95 | 0.05 | 0 | 0.32 | 0.02 | 0 | 0 | 0 | 0 | 0 | 0 |
| 3.05 | 0.33 | 0 | 0.12 | 0.01 | 0 | 0 | 0 | 0 | 0 | 0 |
| 3.15 | 1.21 | 0 | 0.04 | 0 | 0 | 0.01 | 0.01 | 0 | 0 | 0.09 |
| 3.25 | 2.43 | 0 | 0.01 | 0 | 0 | 0.34 | 0.52 | 0.04 | 0 | 0.60 |
| 3.35 | 3.28 | 0 | 0.01 | 0 | 0 | 1.90 | 2.44 | 0.31 | 0 | 2.93 |
| 3.45 | 3.65 | 0 | 0 | 0 | 0 | 6.07 | 5.26 | 1.63 | 0 | 8.19 |
| 3.55 | 3.46 | 0 | 0 | 0 | 0 | 9.99 | 5.63 | 3.89 | 0 | 11.25 |
| 3.65 | 2.93 | 0 | 0 | 0 | 0 | 10.72 | 2.46 | 6.88 | 0 | 7.23 |
| 3.75 | 2.39 | 0 | 0.02 | 0.01 | 0 | 8.61 | 0.45 | 7.41 | 0 | 2.20 |
| 3.85 | 1.86 | 0.02 | 0.07 | 0.04 | 0 | 5.06 | 0.06 | 5.71 | 0 | 0.41 |
| 3.95 | 1.24 | 0.06 | 0.23 | 0.12 | 0 | 2.51 | 0.02 | 2.65 | 0 | 0.06 |
| 4.05 | 0.77 | 0.24 | 0.55 | 0.40 | 0 | 0.85 | 0 | 0.78 | 0 | 0 |
| 4.15 | 0.40 | 0.51 | 1.04 | 0.91 | 0 | 0.26 | 0 | 0.30 | 0 | 0 |
| 4.25 | 0.21 | 0.89 | 1.63 | 1.44 | 0 | 0.06 | 0 | 0.08 | 0 | 0 |
| 4.35 | 0.09 | 1.23 | 1.81 | 1.69 | 0 | 0 | 0 | 0 | 0 | 0 |
| 4.45 | 0.06 | 1.49 | 1.69 | 1.64 | 0 | 0 | 0 | 0 | 0 | 0 |
| 4.55 | 0.16 | 1.60 | 1.27 | 1.36 | 0 | 0 | 0 | 0 | 0 | 0 |
| 4.65 | 0.43 | 1.40 | 1.03 | 1.04 | 0 | 0 | 0 | 0 | 0 | 0 |
| 4.75 | 0.66 | 1.25 | 0.98 | 0.96 | 0 | 0 | 0 | 0.01 | 0 | 0 |
| 4.85 | 0.72 | 1.22 | 1.01 | 1.08 | 0 | 0 | 0 | 0.01 | 0 | 0 |
| 4.95 | 0.75 | 1.22 | 0.93 | 1.08 | 0 | 0 | 0 | 0 | 0 | 0 |
| 5.05 | 0.75 | 1.14 | 0.87 | 1.06 | 0 | 0.02 | 0 | 0.01 | 0 | 0 |
| 5.15 | 0.74 | 1.00 | 0.80 | 0.92 | 0 | 0.04 | 0 | 0.05 | 0 | 0.02 |
| 5.25 | 0.64 | 0.91 | 0.87 | 0.92 | 0 | 0.08 | 0 | 0.12 | 0 | 0.03 |
| 5.35 | 0.53 | 0.98 | 1.12 | 1.33 | 0 | 0.17 | 0 | 0.11 | 0 | 0.10 |
| 5.45 | 0.42 | 1.14 | 1.41 | 1.74 | 0 | 0.34 | 0 | 0.29 | 0 | 0.25 |
| 5.55 | 0.38 | 1.40 | 1.57 | 1.88 | 0 | 0.56 | 0.02 | 0.53 | 0.04 | 0.43 |
| 5.65 | 0.47 | 1.82 | 1.66 | 1.74 | 0 | 0.67 | 0.19 | 0.71 | 0.07 | 0.71 |
| 5.75 | 0.70 | 2.02 | 1.68 | 1.48 | 0.05 | 0.95 | 0.50 | 0.72 | 0.37 | 0.92 |
| 5.85 | 1.06 | 1.86 | 1.49 | 1.32 | 0.15 | 0.94 | 1.54 | 0.84 | 0.79 | 1.24 |
| 5.95 | 1.49 | 1.43 | 1.27 | 1.18 | 0.70 | 0.87 | 2.57 | 1.27 | 1.51 | 1.44 |

At 575 K:

| r (Å) | Cl–Cl | Cl–V | Cl–Mn | Cl–Fe | V–V | V–Mn | V–Fe | Mn–Mn | Mn–Fe | Fe–Fe |
| --- | --- | --- | --- | --- | --- | --- | --- | --- | --- | --- |
| 2.05 | 0 | 0.01 | 0 | 0.02 | 0 | 0 | 0 | 0 | 0 | 0 |
| 2.15 | 0 | 0.77 | 0.06 | 0.77 | 0 | 0 | 0 | 0 | 0 | 0 |
| 2.25 | 0 | 5.32 | 0.73 | 4.93 | 0 | 0 | 0 | 0 | 0 | 0 |
| 2.35 | 0 | 9.52 | 3.57 | 8.91 | 0 | 0 | 0 | 0 | 0 | 0 |
| 2.45 | 0 | 7.21 | 6.31 | 7.08 | 0 | 0 | 0 | 0 | 0 | 0 |
| 2.55 | 0 | 3.32 | 5.90 | 3.31 | 0 | 0 | 0 | 0 | 0 | 0 |
| 2.65 | 0 | 0.92 | 3.94 | 1.34 | 0 | 0 | 0 | 0 | 0 | 0 |
| 2.75 | 0 | 0.24 | 1.97 | 0.42 | 0 | 0 | 0 | 0 | 0 | 0 |
| 2.85 | 0.01 | 0.04 | 0.92 | 0.15 | 0 | 0 | 0 | 0 | 0 | 0 |
| 2.95 | 0.09 | 0 | 0.41 | 0.05 | 0 | 0 | 0 | 0 | 0 | 0 |
| 3.05 | 0.48 | 0.01 | 0.17 | 0.03 | 0 | 0 | 0.01 | 0 | 0 | 0.05 |
| 3.15 | 1.32 | 0 | 0.08 | 0.01 | 0 | 0.02 | 0.07 | 0 | 0 | 0.07 |
| 3.25 | 2.38 | 0 | 0.04 | 0 | 0 | 0.47 | 0.70 | 0.04 | 0 | 0.73 |
| 3.35 | 3.16 | 0 | 0.01 | 0 | 0 | 2.09 | 2.57 | 0.52 | 0 | 3.41 |
| 3.45 | 3.46 | 0 | 0 | 0 | 0 | 5.84 | 4.49 | 1.82 | 0 | 7.72 |
| 3.55 | 3.25 | 0 | 0 | 0 | 0 | 9.22 | 5.11 | 3.88 | 0 | 9.46 |
| 3.65 | 2.88 | 0 | 0.01 | 0.01 | 0 | 10.52 | 2.76 | 6.14 | 0 | 7.30 |
| 3.75 | 2.31 | 0 | 0.05 | 0.02 | 0 | 8.22 | 0.93 | 6.38 | 0 | 3.11 |
| 3.85 | 1.83 | 0.02 | 0.13 | 0.05 | 0 | 5.51 | 0.21 | 5.59 | 0 | 0.83 |
| 3.95 | 1.30 | 0.09 | 0.30 | 0.20 | 0 | 2.63 | 0.05 | 3.24 | 0 | 0.29 |
| 4.05 | 0.90 | 0.23 | 0.58 | 0.47 | 0 | 1.39 | 0.01 | 1.36 | 0 | 0.09 |
| 4.15 | 0.53 | 0.50 | 1.02 | 0.82 | 0 | 0.44 | 0 | 0.52 | 0 | 0 |
| 4.25 | 0.29 | 0.83 | 1.40 | 1.29 | 0 | 0.10 | 0 | 0.14 | 0 | 0 |
| 4.35 | 0.15 | 1.20 | 1.67 | 1.59 | 0 | 0.06 | 0 | 0.08 | 0 | 0 |
| 4.45 | 0.11 | 1.44 | 1.56 | 1.52 | 0 | 0.01 | 0 | 0.01 | 0 | 0 |
| 4.55 | 0.21 | 1.47 | 1.37 | 1.36 | 0 | 0 | 0 | 0 | 0 | 0 |
| 4.65 | 0.42 | 1.39 | 1.11 | 1.19 | 0 | 0 | 0 | 0 | 0 | 0 |
| 4.75 | 0.62 | 1.30 | 1.01 | 1.04 | 0 | 0 | 0 | 0 | 0 | 0 |
| 4.85 | 0.72 | 1.20 | 0.96 | 1.01 | 0 | 0 | 0 | 0 | 0 | 0 |
| 4.95 | 0.71 | 1.19 | 0.92 | 1.01 | 0 | 0 | 0 | 0 | 0 | 0 |
| 5.05 | 0.71 | 1.13 | 0.87 | 1.03 | 0 | 0.01 | 0 | 0.04 | 0 | 0 |
| 5.15 | 0.68 | 1.07 | 0.85 | 0.98 | 0 | 0.04 | 0 | 0.07 | 0 | 0.02 |
| 5.25 | 0.63 | 1.01 | 0.98 | 1.07 | 0 | 0.10 | 0 | 0.10 | 0 | 0.03 |
| 5.35 | 0.54 | 1.04 | 1.19 | 1.34 | 0 | 0.17 | 0 | 0.26 | 0 | 0.07 |
| 5.45 | 0.47 | 1.22 | 1.36 | 1.63 | 0 | 0.27 | 0 | 0.21 | 0 | 0.25 |
| 5.55 | 0.45 | 1.43 | 1.55 | 1.78 | 0 | 0.51 | 0.06 | 0.48 | 0.03 | 0.48 |
| 5.65 | 0.53 | 1.66 | 1.57 | 1.70 | 0.02 | 0.73 | 0.22 | 0.65 | 0.16 | 0.76 |
| 5.75 | 0.75 | 1.82 | 1.59 | 1.51 | 0.02 | 0.76 | 0.76 | 0.65 | 0.39 | 0.84 |
| 5.85 | 1.04 | 1.74 | 1.47 | 1.30 | 0.16 | 0.93 | 1.46 | 0.89 | 0.85 | 1.17 |
| 5.95 | 1.41 | 1.49 | 1.27 | 1.17 | 0.65 | 0.78 | 2.05 | 1.16 | 1.44 | 1.32 |

At 700 K:

| r (Å) | Cl–Cl | Cl–V | Cl–Mn | Cl–Fe | V–V | V–Mn | V–Fe | Mn–Mn | Mn–Fe | Fe–Fe |
| --- | --- | --- | --- | --- | --- | --- | --- | --- | --- | --- |
| 2.05 | 0 | 0.02 | 0 | 0.07 | 0 | 0 | 0 | 0 | 0 | 0 |
| 2.15 | 0 | 1.21 | 0.09 | 1.22 | 0 | 0 | 0 | 0 | 0 | 0 |
| 2.25 | 0 | 5.57 | 1.02 | 5.24 | 0 | 0 | 0 | 0 | 0 | 0 |
| 2.35 | 0 | 8.72 | 3.81 | 8.12 | 0 | 0 | 0 | 0 | 0 | 0 |
| 2.45 | 0 | 7.16 | 6.12 | 6.46 | 0 | 0 | 0 | 0 | 0 | 0 |
| 2.55 | 0 | 3.42 | 5.50 | 3.55 | 0 | 0 | 0 | 0 | 0 | 0 |
| 2.65 | 0 | 1.16 | 3.64 | 1.48 | 0 | 0 | 0 | 0 | 0 | 0 |
| 2.75 | 0 | 0.35 | 2.16 | 0.70 | 0 | 0 | 0 | 0 | 0 | 0 |
| 2.85 | 0.03 | 0.13 | 1.06 | 0.26 | 0 | 0 | 0 | 0 | 0 | 0 |
| 2.95 | 0.15 | 0.03 | 0.53 | 0.12 | 0 | 0 | 0 | 0 | 0 | 0 |
| 3.05 | 0.62 | 0.02 | 0.28 | 0.08 | 0 | 0.03 | 0.04 | 0 | 0 | 0.03 |
| 3.15 | 1.45 | 0.01 | 0.16 | 0.03 | 0 | 0.17 | 0.23 | 0.10 | 0 | 0.49 |
| 3.25 | 2.35 | 0 | 0.06 | 0.02 | 0 | 0.71 | 0.81 | 0.16 | 0 | 1.13 |
| 3.35 | 2.99 | 0 | 0.02 | 0.01 | 0 | 2.54 | 2.22 | 0.62 | 0 | 3.62 |
| 3.45 | 3.22 | 0 | 0.03 | 0.01 | 0 | 5.36 | 4.11 | 2.00 | 0 | 6.13 |
| 3.55 | 3.01 | 0 | 0.03 | 0.01 | 0 | 8.73 | 4.31 | 3.68 | 0 | 8.69 |
| 3.65 | 2.68 | 0 | 0.04 | 0.01 | 0 | 8.96 | 3.15 | 5.77 | 0 | 7.31 |
| 3.75 | 2.16 | 0.01 | 0.07 | 0.04 | 0 | 8.46 | 1.54 | 5.66 | 0 | 3.95 |
| 3.85 | 1.81 | 0.04 | 0.18 | 0.11 | 0 | 5.85 | 0.45 | 5.44 | 0 | 1.57 |
| 3.95 | 1.37 | 0.12 | 0.36 | 0.25 | 0 | 3.37 | 0.18 | 3.30 | 0 | 0.39 |
| 4.05 | 1.02 | 0.27 | 0.64 | 0.48 | 0 | 1.77 | 0.03 | 1.92 | 0 | 0.16 |
| 4.15 | 0.71 | 0.52 | 1.03 | 0.85 | 0 | 0.76 | 0 | 0.86 | 0 | 0.03 |
| 4.25 | 0.45 | 0.81 | 1.27 | 1.17 | 0 | 0.21 | 0 | 0.43 | 0 | 0 |
| 4.35 | 0.30 | 1.15 | 1.41 | 1.43 | 0 | 0.14 | 0 | 0.12 | 0 | 0 |
| 4.45 | 0.24 | 1.29 | 1.47 | 1.40 | 0 | 0.02 | 0 | 0.02 | 0 | 0 |
| 4.55 | 0.31 | 1.40 | 1.33 | 1.34 | 0 | 0 | 0 | 0.02 | 0 | 0 |
| 4.65 | 0.47 | 1.29 | 1.12 | 1.13 | 0 | 0.01 | 0 | 0 | 0 | 0 |
| 4.75 | 0.62 | 1.20 | 0.93 | 0.98 | 0 | 0 | 0 | 0 | 0 | 0 |
| 4.85 | 0.65 | 1.11 | 0.89 | 0.94 | 0 | 0 | 0 | 0.02 | 0 | 0 |
| 4.95 | 0.68 | 1.05 | 0.83 | 0.92 | 0 | 0.01 | 0 | 0.02 | 0 | 0.01 |
| 5.05 | 0.63 | 1.06 | 0.86 | 0.97 | 0 | 0.05 | 0 | 0.04 | 0 | 0 |
| 5.15 | 0.60 | 1.08 | 0.91 | 1.03 | 0 | 0.05 | 0 | 0.05 | 0 | 0.03 |
| 5.25 | 0.57 | 1.14 | 1.07 | 1.24 | 0 | 0.06 | 0 | 0.09 | 0 | 0.06 |
| 5.35 | 0.53 | 1.24 | 1.28 | 1.47 | 0 | 0.11 | 0.01 | 0.16 | 0.01 | 0.16 |
| 5.45 | 0.50 | 1.32 | 1.50 | 1.67 | 0 | 0.30 | 0.03 | 0.32 | 0.02 | 0.23 |
| 5.55 | 0.53 | 1.55 | 1.53 | 1.74 | 0 | 0.35 | 0.13 | 0.33 | 0.08 | 0.42 |
| 5.65 | 0.60 | 1.65 | 1.62 | 1.65 | 0.01 | 0.52 | 0.39 | 0.48 | 0.24 | 0.47 |
| 5.75 | 0.79 | 1.68 | 1.56 | 1.49 | 0.09 | 0.69 | 0.78 | 0.66 | 0.47 | 0.74 |
| 5.85 | 1.03 | 1.63 | 1.40 | 1.27 | 0.25 | 0.71 | 1.28 | 0.81 | 0.84 | 0.97 |
| 5.95 | 1.35 | 1.44 | 1.18 | 1.11 | 0.82 | 0.73 | 2.02 | 1.28 | 1.32 | 1.39 |

At 850 K:

| r (Å) | Cl–Cl | Cl–V | Cl–Mn | Cl–Fe | V–V | V–Mn | V–Fe | Mn–Mn | Mn–Fe | Fe–Fe |
| --- | --- | --- | --- | --- | --- | --- | --- | --- | --- | --- |
| 2.05 | 0 | 0.10 | 0.01 | 0.14 | 0 | 0 | 0 | 0 | 0 | 0 |
| 2.15 | 0 | 1.38 | 0.15 | 1.74 | 0 | 0 | 0 | 0 | 0 | 0 |
| 2.25 | 0 | 5.75 | 1.35 | 5.60 | 0 | 0 | 0 | 0 | 0 | 0 |
| 2.35 | 0 | 8.50 | 3.98 | 7.10 | 0 | 0 | 0 | 0 | 0 | 0 |
| 2.45 | 0 | 6.53 | 5.62 | 5.81 | 0 | 0 | 0 | 0 | 0 | 0 |
| 2.55 | 0 | 3.42 | 5.13 | 3.62 | 0 | 0 | 0 | 0 | 0 | 0 |
| 2.65 | 0 | 1.50 | 3.46 | 1.68 | 0 | 0 | 0 | 0 | 0 | 0 |
| 2.75 | 0.01 | 0.61 | 2.16 | 0.91 | 0 | 0 | 0 | 0 | 0 | 0 |
| 2.85 | 0.04 | 0.18 | 1.15 | 0.46 | 0 | 0 | 0 | 0 | 0 | 0 |
| 2.95 | 0.23 | 0.07 | 0.63 | 0.21 | 0 | 0.03 | 0.01 | 0 | 0 | 0 |
| 3.05 | 0.73 | 0.02 | 0.38 | 0.12 | 0 | 0.08 | 0.07 | 0 | 0 | 0.10 |
| 3.15 | 1.49 | 0.01 | 0.25 | 0.09 | 0 | 0.24 | 0.17 | 0.12 | 0 | 0.32 |
| 3.25 | 2.34 | 0.01 | 0.16 | 0.04 | 0 | 1.25 | 0.95 | 0.27 | 0 | 1.55 |
| 3.35 | 2.85 | 0 | 0.09 | 0.02 | 0 | 2.59 | 2.28 | 0.78 | 0 | 3.14 |
| 3.45 | 3.05 | 0 | 0.06 | 0.02 | 0 | 5.07 | 4.01 | 1.54 | 0 | 6.57 |
| 3.55 | 2.91 | 0 | 0.05 | 0.02 | 0 | 7.42 | 4.04 | 3.08 | 0 | 6.96 |
| 3.65 | 2.47 | 0 | 0.08 | 0.03 | 0 | 8.80 | 3.05 | 4.74 | 0 | 7.06 |
| 3.75 | 2.13 | 0.01 | 0.13 | 0.05 | 0 | 7.67 | 1.75 | 4.85 | 0 | 4.34 |
| 3.85 | 1.74 | 0.06 | 0.21 | 0.15 | 0 | 5.89 | 0.60 | 5.14 | 0 | 2.28 |
| 3.95 | 1.39 | 0.15 | 0.41 | 0.33 | 0 | 3.81 | 0.28 | 3.66 | 0 | 0.68 |
| 4.05 | 1.09 | 0.30 | 0.67 | 0.53 | 0 | 2.29 | 0.04 | 2.67 | 0 | 0.45 |
| 4.15 | 0.79 | 0.50 | 0.98 | 0.81 | 0 | 1.13 | 0.01 | 1.42 | 0 | 0.09 |
| 4.25 | 0.57 | 0.76 | 1.18 | 1.04 | 0 | 0.59 | 0 | 0.69 | 0 | 0.07 |
| 4.35 | 0.42 | 0.98 | 1.36 | 1.27 | 0 | 0.27 | 0 | 0.48 | 0 | 0.01 |
| 4.45 | 0.38 | 1.21 | 1.36 | 1.33 | 0 | 0.11 | 0 | 0.20 | 0 | 0.01 |
| 4.55 | 0.39 | 1.34 | 1.30 | 1.26 | 0 | 0.06 | 0 | 0.10 | 0 | 0 |
| 4.65 | 0.52 | 1.30 | 1.10 | 1.18 | 0 | 0.01 | 0 | 0.02 | 0 | 0 |
| 4.75 | 0.63 | 1.23 | 0.96 | 1.02 | 0 | 0.01 | 0 | 0.03 | 0 | 0 |
| 4.85 | 0.64 | 1.09 | 0.83 | 0.93 | 0 | 0 | 0 | 0.02 | 0 | 0 |
| 4.95 | 0.63 | 0.98 | 0.81 | 0.87 | 0 | 0.04 | 0 | 0.02 | 0 | 0 |
| 5.05 | 0.59 | 1.10 | 0.83 | 0.95 | 0 | 0.02 | 0 | 0.02 | 0 | 0.01 |
| 5.15 | 0.55 | 1.11 | 0.95 | 1.09 | 0 | 0.06 | 0 | 0.09 | 0 | 0.02 |
| 5.25 | 0.51 | 1.15 | 1.11 | 1.24 | 0 | 0.11 | 0 | 0.12 | 0.01 | 0.05 |
| 5.35 | 0.50 | 1.29 | 1.29 | 1.46 | 0 | 0.16 | 0.03 | 0.18 | 0.03 | 0.11 |
| 5.45 | 0.54 | 1.42 | 1.44 | 1.67 | 0.01 | 0.32 | 0.11 | 0.27 | 0.08 | 0.16 |
| 5.55 | 0.56 | 1.55 | 1.56 | 1.70 | 0.02 | 0.35 | 0.16 | 0.37 | 0.20 | 0.25 |
| 5.65 | 0.69 | 1.63 | 1.59 | 1.64 | 0.04 | 0.52 | 0.36 | 0.45 | 0.29 | 0.50 |
| 5.75 | 0.83 | 1.62 | 1.49 | 1.47 | 0.06 | 0.52 | 0.80 | 0.53 | 0.50 | 0.76 |
| 5.85 | 1.05 | 1.59 | 1.39 | 1.31 | 0.38 | 0.59 | 1.26 | 0.83 | 1.01 | 0.87 |
| 5.95 | 1.30 | 1.35 | 1.25 | 1.13 | 0.79 | 0.68 | 1.74 | 1.14 | 1.38 | 1.22 |

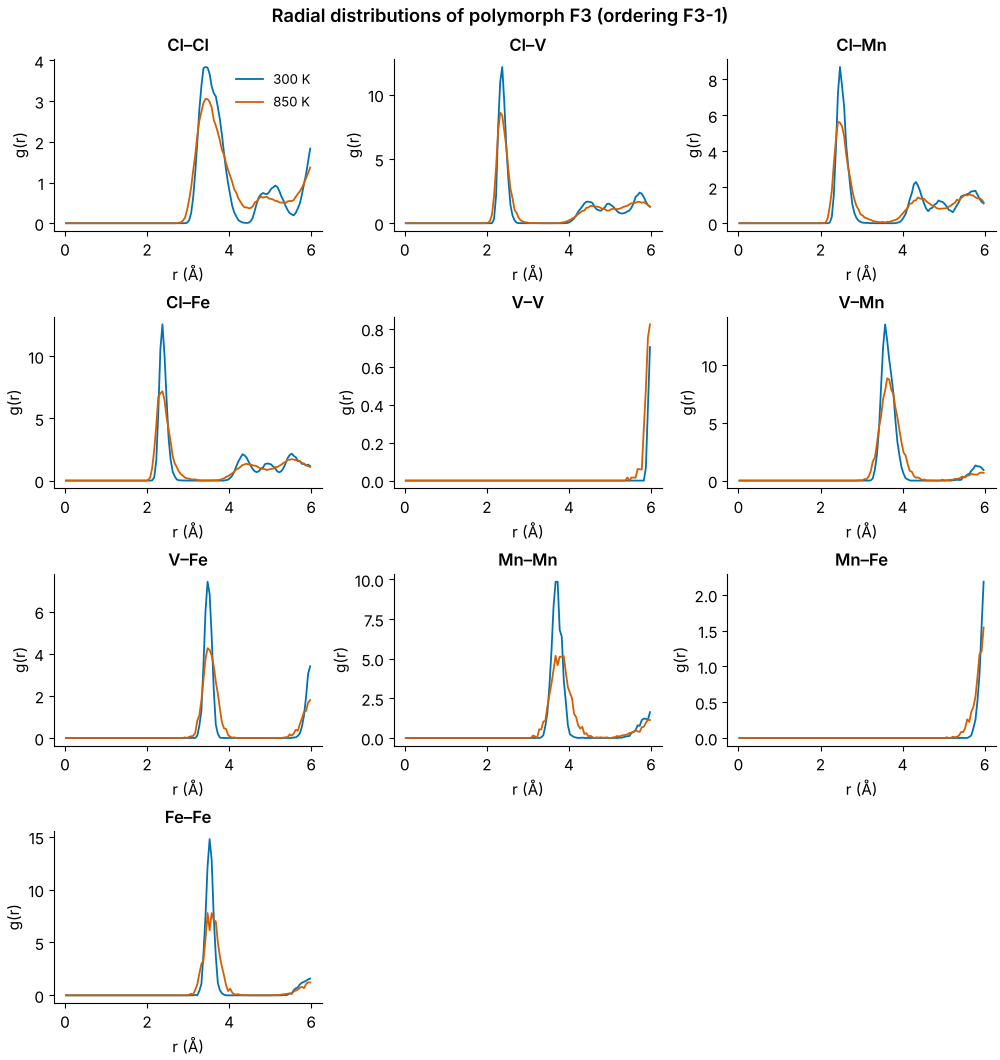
The radial distribution of each pair of elements in polymorph F3 (ordering F3-1), at 300 and 850 K.

The number of neighbours is the integral of 4πr²ρ g(r) out to the minimum after the first peak, on the finer steps. A peak under 0.8 doesn't count, and a pair is left out unless g(r), smoothed, then falls to under 1 and under 0.6 of the peak within the range gathered.

| T (K) | Pair | Peak (Å) | Height | Minimum (Å) | Of the second round the first | Of the first round the second |
| --- | --- | --- | --- | --- | --- | --- |
| 300 | Cl–Cl | 3.43 | 3.8 | 4.45 | 12.00 | 12.00 |
| 450 | Cl–Cl | 3.43 | 3.7 | 4.45 | 11.99 | 11.99 |
| 575 | Cl–Cl | 3.48 | 3.5 | 4.45 | 11.97 | 11.97 |
| 700 | Cl–Cl | 3.43 | 3.3 | 4.45 | 11.87 | 11.87 |
| 850 | Cl–Cl | 3.43 | 3.1 | 4.50 | 11.90 | 11.90 |
| 300 | Cl–V | 2.38 | 12.1 | 3.05 | 0.75 | 6.00 |
| 450 | Cl–V | 2.38 | 11.1 | 3.30 | 0.75 | 6.00 |
| 575 | Cl–V | 2.38 | 9.7 | 3.25 | 0.75 | 6.00 |
| 700 | Cl–V | 2.38 | 8.9 | 3.50 | 0.75 | 6.00 |
| 850 | Cl–V | 2.33 | 8.6 | 3.55 | 0.75 | 6.00 |
| 300 | Cl–Mn | 2.48 | 8.7 | 3.45 | 0.75 | 6.00 |
| 450 | Cl–Mn | 2.48 | 7.3 | 3.55 | 0.75 | 6.00 |
| 575 | Cl–Mn | 2.48 | 6.5 | 3.55 | 0.75 | 6.00 |
| 700 | Cl–Mn | 2.48 | 6.2 | 3.45 | 0.75 | 5.99 |
| 850 | Cl–Mn | 2.43 | 5.7 | 3.55 | 0.75 | 5.99 |
| 300 | Cl–Fe | 2.38 | 12.6 | 3.15 | 0.75 | 6.00 |
| 450 | Cl–Fe | 2.38 | 10.2 | 3.50 | 0.75 | 6.00 |
| 575 | Cl–Fe | 2.38 | 9.3 | 3.45 | 0.75 | 6.00 |
| 700 | Cl–Fe | 2.33 | 8.3 | 3.60 | 0.75 | 6.00 |
| 850 | Cl–Fe | 2.38 | 7.2 | 3.50 | 0.75 | 5.99 |
| 300 | V–Mn | 3.58 | 13.5 | 4.35 | 3.00 | 3.00 |
| 450 | V–Mn | 3.62 | 10.8 | 4.45 | 3.00 | 3.00 |
| 575 | V–Mn | 3.62 | 11.0 | 4.60 | 3.00 | 3.00 |
| 700 | V–Mn | 3.73 | 9.4 | 4.85 | 3.00 | 3.00 |
| 850 | V–Mn | 3.62 | 8.9 | 4.85 | 3.00 | 3.00 |
| 300 | V–Fe | 3.48 | 7.4 | 3.95 | 1.00 | 1.00 |
| 450 | V–Fe | 3.53 | 6.0 | 4.15 | 1.00 | 1.00 |
| 575 | V–Fe | 3.58 | 5.1 | 4.20 | 1.00 | 1.00 |
| 700 | V–Fe | 3.48 | 4.5 | 4.25 | 1.00 | 1.00 |
| 850 | V–Fe | 3.48 | 4.3 | 4.30 | 1.00 | 1.00 |
| 300 | Mn–Mn | 3.73 | 9.9 | 4.50 | 2.00 | 2.00 |
| 450 | Mn–Mn | 3.68 | 8.1 | 4.45 | 2.00 | 2.00 |
| 575 | Mn–Mn | 3.68 | 6.7 | 4.60 | 2.00 | 2.00 |
| 700 | Mn–Mn | 3.68 | 6.4 | 4.75 | 2.00 | 2.00 |
| 850 | Mn–Mn | 3.68 | 5.2 | 5.00 | 2.00 | 2.00 |
| 300 | Fe–Fe | 3.53 | 14.8 | 4.05 | 2.00 | 2.00 |
| 450 | Fe–Fe | 3.58 | 11.9 | 4.10 | 2.00 | 2.00 |
| 575 | Fe–Fe | 3.58 | 10.0 | 4.25 | 2.00 | 2.00 |
| 700 | Fe–Fe | 3.58 | 8.9 | 4.35 | 2.00 | 2.00 |
| 850 | Fe–Fe | 3.48 | 7.8 | 4.60 | 2.00 | 2.00 |

#### Vibrational spectra

Each element's spectrum is the power of the Fourier transform of its velocities, in overlapping windows of 4 ps, with the frequencies corrected for the time step. For comparison the 1188 harmonic modes of the same box were found at 0 K by finite displacements, up to 11.2 THz, and none is imaginary beyond 0.3i THz. The difference between the two is from expansion and anharmonic motion.

The spectrum of Cl in 1/THz, smoothed by a Gaussian of σ = 0.15 THz, up to 12.9 THz and without the empty rows:

| THz | Harmonic | 300 K | 450 K | 575 K | 700 K | 850 K |
| --- | --- | --- | --- | --- | --- | --- |
| 0.12 | 0.004 | 0.001 | 0.000 | 0.001 | 0.002 | 0.002 |
| 0.38 | 0.001 | 0.006 | 0.003 | 0.005 | 0.009 | 0.010 |
| 0.62 | 0.011 | 0.016 | 0.015 | 0.015 | 0.023 | 0.022 |
| 0.88 | 0.022 | 0.028 | 0.035 | 0.031 | 0.040 | 0.038 |
| 1.12 | 0.040 | 0.045 | 0.058 | 0.056 | 0.059 | 0.060 |
| 1.38 | 0.068 | 0.058 | 0.071 | 0.071 | 0.067 | 0.071 |
| 1.62 | 0.067 | 0.056 | 0.068 | 0.068 | 0.069 | 0.070 |
| 1.88 | 0.062 | 0.061 | 0.069 | 0.072 | 0.077 | 0.079 |
| 2.12 | 0.073 | 0.071 | 0.081 | 0.084 | 0.092 | 0.096 |
| 2.38 | 0.088 | 0.089 | 0.101 | 0.102 | 0.110 | 0.114 |
| 2.62 | 0.129 | 0.115 | 0.121 | 0.125 | 0.127 | 0.133 |
| 2.88 | 0.132 | 0.129 | 0.136 | 0.145 | 0.141 | 0.143 |
| 3.12 | 0.120 | 0.130 | 0.141 | 0.146 | 0.143 | 0.142 |
| 3.38 | 0.128 | 0.129 | 0.136 | 0.134 | 0.135 | 0.138 |
| 3.62 | 0.133 | 0.127 | 0.131 | 0.126 | 0.130 | 0.135 |
| 3.88 | 0.106 | 0.131 | 0.132 | 0.126 | 0.131 | 0.133 |
| 4.12 | 0.112 | 0.139 | 0.137 | 0.130 | 0.132 | 0.130 |
| 4.38 | 0.129 | 0.139 | 0.130 | 0.127 | 0.130 | 0.129 |
| 4.62 | 0.113 | 0.126 | 0.120 | 0.126 | 0.129 | 0.130 |
| 4.88 | 0.120 | 0.124 | 0.123 | 0.132 | 0.128 | 0.131 |
| 5.12 | 0.140 | 0.128 | 0.127 | 0.131 | 0.122 | 0.128 |
| 5.38 | 0.090 | 0.120 | 0.117 | 0.119 | 0.117 | 0.122 |
| 5.62 | 0.139 | 0.101 | 0.105 | 0.112 | 0.118 | 0.119 |
| 5.88 | 0.107 | 0.097 | 0.109 | 0.119 | 0.125 | 0.121 |
| 6.12 | 0.072 | 0.127 | 0.129 | 0.134 | 0.134 | 0.126 |
| 6.38 | 0.126 | 0.156 | 0.142 | 0.140 | 0.134 | 0.128 |
| 6.62 | 0.165 | 0.156 | 0.142 | 0.140 | 0.130 | 0.125 |
| 6.88 | 0.156 | 0.152 | 0.139 | 0.134 | 0.123 | 0.119 |
| 7.12 | 0.177 | 0.140 | 0.128 | 0.121 | 0.114 | 0.110 |
| 7.38 | 0.144 | 0.120 | 0.116 | 0.112 | 0.105 | 0.101 |
| 7.62 | 0.103 | 0.109 | 0.109 | 0.104 | 0.097 | 0.097 |
| 7.88 | 0.100 | 0.104 | 0.103 | 0.096 | 0.095 | 0.095 |
| 8.12 | 0.090 | 0.111 | 0.104 | 0.098 | 0.096 | 0.091 |
| 8.38 | 0.117 | 0.130 | 0.107 | 0.100 | 0.092 | 0.083 |
| 8.62 | 0.180 | 0.116 | 0.091 | 0.085 | 0.078 | 0.071 |
| 8.88 | 0.107 | 0.072 | 0.063 | 0.062 | 0.062 | 0.060 |
| 9.12 | 0.035 | 0.044 | 0.047 | 0.048 | 0.052 | 0.052 |
| 9.38 | 0.048 | 0.037 | 0.041 | 0.045 | 0.048 | 0.048 |
| 9.62 | 0.016 | 0.040 | 0.043 | 0.046 | 0.046 | 0.046 |
| 9.88 | 0.036 | 0.047 | 0.047 | 0.046 | 0.043 | 0.042 |
| 10.12 | 0.043 | 0.047 | 0.044 | 0.041 | 0.039 | 0.036 |
| 10.38 | 0.049 | 0.037 | 0.035 | 0.031 | 0.030 | 0.028 |
| 10.62 | 0.056 | 0.024 | 0.023 | 0.022 | 0.021 | 0.022 |
| 10.88 | 0.030 | 0.014 | 0.014 | 0.015 | 0.015 | 0.017 |
| 11.12 | 0.008 | 0.008 | 0.009 | 0.010 | 0.012 | 0.014 |
| 11.38 | 0.002 | 0.005 | 0.007 | 0.008 | 0.009 | 0.011 |
| 11.62 | 0.000 | 0.004 | 0.005 | 0.006 | 0.007 | 0.009 |
| 11.88 | 0.000 | 0.003 | 0.004 | 0.005 | 0.006 | 0.008 |
| 12.12 | 0.000 | 0.003 | 0.004 | 0.004 | 0.005 | 0.006 |
| 12.38 | 0.000 | 0.002 | 0.003 | 0.004 | 0.005 | 0.005 |
| 12.62 | 0.000 | 0.002 | 0.003 | 0.003 | 0.004 | 0.005 |
| 12.88 | 0.000 | 0.002 | 0.002 | 0.003 | 0.004 | 0.004 |

The spectrum of V in 1/THz, smoothed by a Gaussian of σ = 0.15 THz, up to 12.9 THz and without the empty rows:

| THz | Harmonic | 300 K | 450 K | 575 K | 700 K | 850 K |
| --- | --- | --- | --- | --- | --- | --- |
| 0.12 | 0.006 | 0.001 | 0.000 | 0.001 | 0.002 | 0.003 |
| 0.38 | 0.002 | 0.008 | 0.005 | 0.007 | 0.013 | 0.013 |
| 0.62 | 0.014 | 0.023 | 0.020 | 0.020 | 0.030 | 0.028 |
| 0.88 | 0.029 | 0.038 | 0.044 | 0.037 | 0.049 | 0.045 |
| 1.12 | 0.045 | 0.058 | 0.070 | 0.065 | 0.067 | 0.068 |
| 1.38 | 0.080 | 0.071 | 0.082 | 0.081 | 0.074 | 0.079 |
| 1.62 | 0.071 | 0.064 | 0.076 | 0.077 | 0.079 | 0.082 |
| 1.88 | 0.063 | 0.078 | 0.086 | 0.093 | 0.099 | 0.102 |
| 2.12 | 0.103 | 0.107 | 0.116 | 0.120 | 0.125 | 0.121 |
| 2.38 | 0.122 | 0.121 | 0.135 | 0.130 | 0.126 | 0.112 |
| 2.62 | 0.132 | 0.112 | 0.118 | 0.116 | 0.100 | 0.093 |
| 2.88 | 0.076 | 0.094 | 0.095 | 0.100 | 0.088 | 0.086 |
| 3.12 | 0.068 | 0.101 | 0.103 | 0.106 | 0.096 | 0.088 |
| 3.38 | 0.118 | 0.109 | 0.107 | 0.101 | 0.090 | 0.084 |
| 3.62 | 0.123 | 0.089 | 0.087 | 0.079 | 0.073 | 0.073 |
| 3.88 | 0.062 | 0.071 | 0.068 | 0.065 | 0.065 | 0.066 |
| 4.12 | 0.054 | 0.069 | 0.067 | 0.065 | 0.069 | 0.067 |
| 4.38 | 0.065 | 0.080 | 0.072 | 0.070 | 0.077 | 0.074 |
| 4.62 | 0.073 | 0.088 | 0.074 | 0.075 | 0.085 | 0.085 |
| 4.88 | 0.097 | 0.091 | 0.081 | 0.087 | 0.093 | 0.094 |
| 5.12 | 0.138 | 0.091 | 0.088 | 0.093 | 0.093 | 0.097 |
| 5.38 | 0.055 | 0.082 | 0.080 | 0.081 | 0.083 | 0.089 |
| 5.62 | 0.060 | 0.058 | 0.060 | 0.061 | 0.067 | 0.075 |
| 5.88 | 0.034 | 0.038 | 0.047 | 0.051 | 0.055 | 0.062 |
| 6.12 | 0.014 | 0.039 | 0.044 | 0.049 | 0.049 | 0.055 |
| 6.38 | 0.028 | 0.044 | 0.043 | 0.046 | 0.048 | 0.054 |
| 6.62 | 0.034 | 0.044 | 0.043 | 0.046 | 0.049 | 0.054 |
| 6.88 | 0.031 | 0.046 | 0.048 | 0.047 | 0.050 | 0.053 |
| 7.12 | 0.041 | 0.049 | 0.051 | 0.048 | 0.049 | 0.051 |
| 7.38 | 0.051 | 0.048 | 0.048 | 0.047 | 0.048 | 0.051 |
| 7.62 | 0.044 | 0.045 | 0.046 | 0.045 | 0.048 | 0.053 |
| 7.88 | 0.035 | 0.043 | 0.045 | 0.047 | 0.053 | 0.057 |
| 8.12 | 0.027 | 0.047 | 0.049 | 0.054 | 0.060 | 0.065 |
| 8.38 | 0.033 | 0.058 | 0.057 | 0.062 | 0.067 | 0.074 |
| 8.62 | 0.050 | 0.062 | 0.064 | 0.070 | 0.079 | 0.086 |
| 8.88 | 0.042 | 0.064 | 0.079 | 0.086 | 0.098 | 0.107 |
| 9.12 | 0.034 | 0.078 | 0.100 | 0.111 | 0.129 | 0.137 |
| 9.38 | 0.063 | 0.110 | 0.132 | 0.149 | 0.165 | 0.165 |
| 9.62 | 0.048 | 0.175 | 0.189 | 0.203 | 0.192 | 0.188 |
| 9.88 | 0.265 | 0.270 | 0.248 | 0.245 | 0.211 | 0.194 |
| 10.12 | 0.317 | 0.316 | 0.268 | 0.239 | 0.204 | 0.170 |
| 10.38 | 0.355 | 0.273 | 0.230 | 0.191 | 0.159 | 0.129 |
| 10.62 | 0.445 | 0.181 | 0.151 | 0.126 | 0.105 | 0.093 |
| 10.88 | 0.261 | 0.092 | 0.079 | 0.074 | 0.067 | 0.069 |
| 11.12 | 0.073 | 0.042 | 0.042 | 0.044 | 0.046 | 0.050 |
| 11.38 | 0.013 | 0.022 | 0.026 | 0.028 | 0.033 | 0.036 |
| 11.62 | 0.000 | 0.015 | 0.018 | 0.021 | 0.024 | 0.028 |
| 11.88 | 0.000 | 0.011 | 0.013 | 0.017 | 0.019 | 0.022 |
| 12.12 | 0.000 | 0.009 | 0.011 | 0.013 | 0.015 | 0.018 |
| 12.38 | 0.000 | 0.007 | 0.009 | 0.010 | 0.013 | 0.015 |
| 12.62 | 0.000 | 0.006 | 0.008 | 0.009 | 0.011 | 0.014 |
| 12.88 | 0.000 | 0.005 | 0.007 | 0.008 | 0.010 | 0.012 |

The spectrum of Mn in 1/THz, smoothed by a Gaussian of σ = 0.15 THz, up to 12.9 THz and without the empty rows:

| THz | Harmonic | 300 K | 450 K | 575 K | 700 K | 850 K |
| --- | --- | --- | --- | --- | --- | --- |
| 0.12 | 0.007 | 0.001 | 0.001 | 0.001 | 0.003 | 0.004 |
| 0.38 | 0.003 | 0.008 | 0.006 | 0.009 | 0.016 | 0.017 |
| 0.62 | 0.017 | 0.027 | 0.028 | 0.026 | 0.043 | 0.039 |
| 0.88 | 0.038 | 0.056 | 0.072 | 0.059 | 0.081 | 0.077 |
| 1.12 | 0.076 | 0.098 | 0.123 | 0.114 | 0.124 | 0.136 |
| 1.38 | 0.133 | 0.143 | 0.166 | 0.166 | 0.162 | 0.180 |
| 1.62 | 0.174 | 0.180 | 0.190 | 0.192 | 0.190 | 0.191 |
| 1.88 | 0.226 | 0.188 | 0.187 | 0.189 | 0.194 | 0.198 |
| 2.12 | 0.170 | 0.165 | 0.173 | 0.173 | 0.187 | 0.200 |
| 2.38 | 0.145 | 0.170 | 0.182 | 0.180 | 0.192 | 0.194 |
| 2.62 | 0.222 | 0.192 | 0.184 | 0.194 | 0.194 | 0.185 |
| 2.88 | 0.176 | 0.176 | 0.161 | 0.183 | 0.180 | 0.169 |
| 3.12 | 0.125 | 0.135 | 0.136 | 0.156 | 0.155 | 0.149 |
| 3.38 | 0.084 | 0.125 | 0.134 | 0.137 | 0.143 | 0.140 |
| 3.62 | 0.142 | 0.151 | 0.157 | 0.146 | 0.149 | 0.152 |
| 3.88 | 0.163 | 0.175 | 0.174 | 0.162 | 0.158 | 0.160 |
| 4.12 | 0.178 | 0.179 | 0.179 | 0.165 | 0.155 | 0.157 |
| 4.38 | 0.170 | 0.164 | 0.155 | 0.150 | 0.139 | 0.138 |
| 4.62 | 0.133 | 0.133 | 0.116 | 0.122 | 0.116 | 0.107 |
| 4.88 | 0.089 | 0.102 | 0.094 | 0.095 | 0.094 | 0.085 |
| 5.12 | 0.119 | 0.081 | 0.080 | 0.077 | 0.075 | 0.071 |
| 5.38 | 0.046 | 0.059 | 0.058 | 0.062 | 0.060 | 0.058 |
| 5.62 | 0.032 | 0.041 | 0.043 | 0.050 | 0.053 | 0.052 |
| 5.88 | 0.031 | 0.041 | 0.048 | 0.055 | 0.057 | 0.054 |
| 6.12 | 0.024 | 0.064 | 0.065 | 0.068 | 0.065 | 0.060 |
| 6.38 | 0.079 | 0.085 | 0.075 | 0.074 | 0.070 | 0.069 |
| 6.62 | 0.124 | 0.086 | 0.078 | 0.078 | 0.075 | 0.074 |
| 6.88 | 0.093 | 0.088 | 0.090 | 0.086 | 0.082 | 0.078 |
| 7.12 | 0.096 | 0.097 | 0.100 | 0.093 | 0.085 | 0.082 |
| 7.38 | 0.128 | 0.108 | 0.105 | 0.098 | 0.085 | 0.083 |
| 7.62 | 0.138 | 0.123 | 0.110 | 0.100 | 0.082 | 0.080 |
| 7.88 | 0.170 | 0.124 | 0.102 | 0.090 | 0.076 | 0.072 |
| 8.12 | 0.139 | 0.099 | 0.078 | 0.072 | 0.065 | 0.060 |
| 8.38 | 0.105 | 0.068 | 0.055 | 0.053 | 0.052 | 0.051 |
| 8.62 | 0.064 | 0.043 | 0.039 | 0.040 | 0.042 | 0.044 |
| 8.88 | 0.019 | 0.028 | 0.030 | 0.031 | 0.035 | 0.038 |
| 9.12 | 0.007 | 0.021 | 0.026 | 0.027 | 0.031 | 0.034 |
| 9.38 | 0.010 | 0.018 | 0.022 | 0.027 | 0.029 | 0.033 |
| 9.62 | 0.003 | 0.018 | 0.022 | 0.028 | 0.029 | 0.031 |
| 9.88 | 0.011 | 0.022 | 0.024 | 0.028 | 0.028 | 0.029 |
| 10.12 | 0.019 | 0.025 | 0.025 | 0.026 | 0.026 | 0.025 |
| 10.38 | 0.020 | 0.022 | 0.023 | 0.022 | 0.021 | 0.021 |
| 10.62 | 0.025 | 0.016 | 0.017 | 0.017 | 0.016 | 0.017 |
| 10.88 | 0.015 | 0.010 | 0.011 | 0.012 | 0.012 | 0.014 |
| 11.12 | 0.006 | 0.007 | 0.008 | 0.009 | 0.009 | 0.011 |
| 11.38 | 0.001 | 0.005 | 0.006 | 0.007 | 0.008 | 0.009 |
| 11.62 | 0.000 | 0.004 | 0.005 | 0.006 | 0.006 | 0.008 |
| 11.88 | 0.000 | 0.003 | 0.004 | 0.005 | 0.005 | 0.007 |
| 12.12 | 0.000 | 0.003 | 0.004 | 0.004 | 0.004 | 0.005 |
| 12.38 | 0.000 | 0.002 | 0.003 | 0.003 | 0.004 | 0.005 |
| 12.62 | 0.000 | 0.002 | 0.003 | 0.003 | 0.004 | 0.004 |
| 12.88 | 0.000 | 0.002 | 0.002 | 0.003 | 0.003 | 0.004 |

The spectrum of Fe in 1/THz, smoothed by a Gaussian of σ = 0.15 THz, up to 12.9 THz and without the empty rows:

| THz | Harmonic | 300 K | 450 K | 575 K | 700 K | 850 K |
| --- | --- | --- | --- | --- | --- | --- |
| 0.12 | 0.007 | 0.002 | 0.001 | 0.001 | 0.003 | 0.004 |
| 0.38 | 0.002 | 0.013 | 0.006 | 0.010 | 0.017 | 0.019 |
| 0.62 | 0.018 | 0.029 | 0.023 | 0.027 | 0.039 | 0.041 |
| 0.88 | 0.038 | 0.044 | 0.053 | 0.055 | 0.068 | 0.072 |
| 1.12 | 0.064 | 0.076 | 0.091 | 0.100 | 0.103 | 0.114 |
| 1.38 | 0.116 | 0.099 | 0.114 | 0.125 | 0.120 | 0.135 |
| 1.62 | 0.106 | 0.094 | 0.111 | 0.119 | 0.124 | 0.130 |
| 1.88 | 0.090 | 0.103 | 0.118 | 0.131 | 0.137 | 0.134 |
| 2.12 | 0.114 | 0.125 | 0.138 | 0.157 | 0.163 | 0.151 |
| 2.38 | 0.119 | 0.163 | 0.171 | 0.182 | 0.191 | 0.165 |
| 2.62 | 0.204 | 0.204 | 0.200 | 0.189 | 0.191 | 0.165 |
| 2.88 | 0.234 | 0.181 | 0.185 | 0.165 | 0.161 | 0.153 |
| 3.12 | 0.151 | 0.130 | 0.146 | 0.131 | 0.129 | 0.139 |
| 3.38 | 0.112 | 0.104 | 0.115 | 0.106 | 0.108 | 0.123 |
| 3.62 | 0.103 | 0.094 | 0.099 | 0.102 | 0.105 | 0.117 |
| 3.88 | 0.082 | 0.110 | 0.106 | 0.118 | 0.121 | 0.126 |
| 4.12 | 0.098 | 0.140 | 0.131 | 0.140 | 0.145 | 0.132 |
| 4.38 | 0.131 | 0.160 | 0.154 | 0.146 | 0.155 | 0.135 |
| 4.62 | 0.139 | 0.159 | 0.152 | 0.145 | 0.151 | 0.140 |
| 4.88 | 0.181 | 0.166 | 0.148 | 0.153 | 0.138 | 0.136 |
| 5.12 | 0.246 | 0.149 | 0.134 | 0.136 | 0.112 | 0.107 |
| 5.38 | 0.093 | 0.085 | 0.087 | 0.089 | 0.077 | 0.073 |
| 5.62 | 0.024 | 0.040 | 0.047 | 0.052 | 0.053 | 0.054 |
| 5.88 | 0.019 | 0.028 | 0.037 | 0.042 | 0.045 | 0.046 |
| 6.12 | 0.021 | 0.039 | 0.042 | 0.045 | 0.045 | 0.045 |
| 6.38 | 0.032 | 0.052 | 0.049 | 0.048 | 0.047 | 0.047 |
| 6.62 | 0.031 | 0.054 | 0.053 | 0.051 | 0.048 | 0.052 |
| 6.88 | 0.060 | 0.057 | 0.057 | 0.056 | 0.050 | 0.054 |
| 7.12 | 0.072 | 0.067 | 0.061 | 0.061 | 0.055 | 0.055 |
| 7.38 | 0.060 | 0.072 | 0.065 | 0.064 | 0.060 | 0.056 |
| 7.62 | 0.063 | 0.076 | 0.072 | 0.064 | 0.065 | 0.060 |
| 7.88 | 0.057 | 0.085 | 0.077 | 0.066 | 0.065 | 0.063 |
| 8.12 | 0.092 | 0.091 | 0.077 | 0.068 | 0.063 | 0.064 |
| 8.38 | 0.126 | 0.086 | 0.076 | 0.071 | 0.064 | 0.067 |
| 8.62 | 0.116 | 0.081 | 0.076 | 0.072 | 0.066 | 0.073 |
| 8.88 | 0.094 | 0.084 | 0.080 | 0.074 | 0.070 | 0.076 |
| 9.12 | 0.120 | 0.090 | 0.083 | 0.078 | 0.076 | 0.076 |
| 9.38 | 0.200 | 0.094 | 0.086 | 0.082 | 0.079 | 0.075 |
| 9.62 | 0.059 | 0.103 | 0.089 | 0.084 | 0.078 | 0.074 |
| 9.88 | 0.095 | 0.100 | 0.085 | 0.080 | 0.075 | 0.071 |
| 10.12 | 0.084 | 0.077 | 0.071 | 0.067 | 0.066 | 0.064 |
| 10.38 | 0.044 | 0.051 | 0.053 | 0.050 | 0.052 | 0.054 |
| 10.62 | 0.047 | 0.033 | 0.037 | 0.037 | 0.038 | 0.043 |
| 10.88 | 0.024 | 0.021 | 0.025 | 0.028 | 0.028 | 0.034 |
| 11.12 | 0.007 | 0.014 | 0.018 | 0.020 | 0.023 | 0.027 |
| 11.38 | 0.002 | 0.011 | 0.014 | 0.015 | 0.018 | 0.022 |
| 11.62 | 0.000 | 0.008 | 0.011 | 0.012 | 0.014 | 0.018 |
| 11.88 | 0.000 | 0.007 | 0.009 | 0.010 | 0.011 | 0.015 |
| 12.12 | 0.000 | 0.006 | 0.007 | 0.009 | 0.009 | 0.013 |
| 12.38 | 0.000 | 0.005 | 0.006 | 0.007 | 0.008 | 0.010 |
| 12.62 | 0.000 | 0.004 | 0.005 | 0.006 | 0.007 | 0.008 |
| 12.88 | 0.000 | 0.003 | 0.004 | 0.005 | 0.006 | 0.007 |

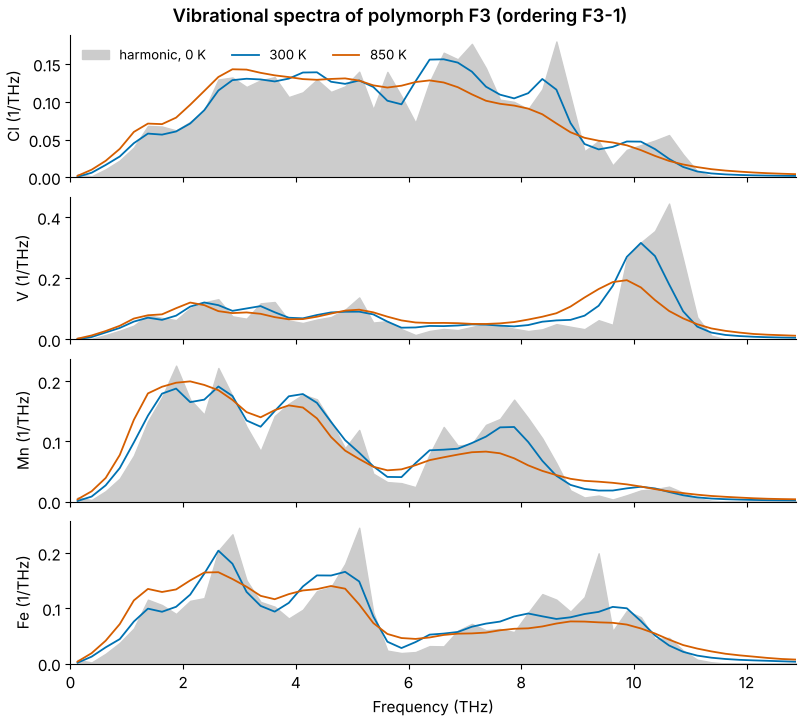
Each element's vibrational spectrum in polymorph F3 (ordering F3-1), from its velocities at 300 and 850 K, over the harmonic spectrum of the same box at 0 K (grey). Each curve has an area of 1.

Each element's mean frequency is the first moment of its spectrum before smoothing, from 0.2 THz to a quarter above the highest harmonic mode. Broad tails count in it, so it can rise while the peaks fall. The table has it in THz, with the error from the scatter between parts of the run, and its change from the harmonic one.

| Element | Harmonic | 300 K | 450 K | 575 K | 700 K | 850 K |
| --- | --- | --- | --- | --- | --- | --- |
| Cl | 5.67 | 5.60 ± 0.01 (−1.2%) | 5.47 ± 0.03 (−3.5%) | 5.45 ± 0.02 (−3.9%) | 5.39 ± 0.02 (−5.0%) | 5.36 ± 0.01 (−5.6%) |
| V | 7.09 | 6.79 ± 0.05 (−4.2%) | 6.66 ± 0.02 (−6.0%) | 6.64 ± 0.03 (−6.3%) | 6.58 ± 0.05 (−7.2%) | 6.58 ± 0.03 (−7.1%) |
| Mn | 4.61 | 4.52 ± 0.04 (−1.8%) | 4.43 ± 0.03 (−3.9%) | 4.44 ± 0.03 (−3.7%) | 4.34 ± 0.05 (−5.8%) | 4.33 ± 0.01 (−5.9%) |
| Fe | 5.38 | 5.32 ± 0.03 (−1.1%) | 5.20 ± 0.02 (−3.4%) | 5.11 ± 0.02 (−4.9%) | 5.04 ± 0.05 (−6.3%) | 5.10 ± 0.04 (−5.2%) |

In the runs beside the melt the potential warned, for 2% of the configurations, that its answers are less reliable.

### Over the orderings

Averaged over these orderings, with their spread and their mean error in quadrature, the volume at 300 K is 23.382 ± 0.051 Å³ per atom, the volume's expansion is 97 ± 12 × 10⁻⁶/K and the heat capacity is 3.27 ± 0.05 k per atom.

## Field gradients and hyperfine fields at the nuclei of MnVFeCl8, polymorph F3

A nucleus with a spin above 1/2 isn't spherical, so its energy depends on its direction in the gradient of the electric field at its site. That gradient is a traceless tensor, zero at a cubic site, and comes mostly from the atom's own p and d electrons close to the nucleus. It is therefore a sensitive mark of how a site is bonded. Its principal values are ordered so that |Vxx| ≤ |Vyy| ≤ |Vzz|, and it is described by Vzz and the asymmetry η = |Vxx − Vyy|/|Vzz|. The sign of Vzz means little where η is near 1.

VASP finds the tensor from the all-electron density that the PAW method rebuilds inside each atom. The structures are held as they were relaxed in r²SCAN+rVV10, and the dispersion term, which hardly touches the density, is left out here. Each run is made in r²SCAN+U and again in LAK, a meta-GGA of another design, and the difference is the error bar. Each functional has its own zero of total energy, so the two energies can't be compared. The bar shows how far a value hangs on the functional, and leaves out the error of the structure, vibrations and spin–orbit coupling. Like atoms' values are averaged. A gradient under 0.005×10²¹ V/m² is within the numerical noise, and gets no η or coupling.

The coupling C_Q = eQVzz/h sets the levels of H = h C_Q [3Iz² − I(I + 1) + η(Ix² − Iy²)]/(4I(2I − 1)), whose transitions in no magnetic field are the lines of quadrupole resonance. Nuclear constants, which are inputs: ³⁵Cl, spin 3/2, Q = -81.7 mb; ⁵¹V, spin 7/2, Q = -52 mb; ⁵⁵Mn, spin 5/2, Q = 330 mb; ⁵⁷Fe's excited level, Q = 160 mb, Eγ = 14.41 keV.

In a magnet, the spin density at and around a nucleus gives it a field. The contact part has a share from the valence electrons and one from the core, which their exchange polarises. VASP estimates the core's share afterwards, and in PBE whatever the valence's functional. The field at an ion with a large moment also hangs strongly on how exchange is treated, so it is far less sure than the change between two meta-GGAs says. The core here is only what the PAW file freezes, so a semicore s shell that the file treats as valence counts in the valence share. The two shares have opposite signs at an ion with a large moment. The dipolar part, from the spin density round the nucleus, is a traceless tensor, of which the principal value of largest size is given. The orbital part is left out.

Orderings of polymorph F3: F3-11, P1, 44 atoms, standing for orderings with 64% of the polymorph's weight at 300 K; F3-1, P-1, 22 atoms, standing for orderings with 36% of the polymorph's weight at 300 K.

Spins in F3-11 are parallel (ferromagnetic), as relaxed, which need not be the lowest order; in F3-1 are collinear and opposed, the lowest order found in this cell; in FeCl3 are parallel (ferromagnetic), as relaxed, which need not be the lowest order; in VCl3 are parallel (ferromagnetic), as relaxed, which need not be the lowest order; in MnCl2 are parallel (ferromagnetic), as relaxed, which need not be the lowest order. The atoms of F3-1 stay where they were relaxed with parallel spins, and ± leaves out relaxing them again. U − J is 1.5 eV on V (set by half of HSE06's gap), 1.7 eV on Mn (set by HSE06's moment) and 2.5 eV on Fe (set by HSE06's moment), in r²SCAN and LAK alike. The orbitals' filling isn't controlled, so a shell that can be filled in several ways need not be in the lowest, or in the same one in every run.

For reference, FeCl3, VCl3 and MnCl2 are relaxed in the same way and put through the same calculation. They made up the lowest mixture of competing phases at 0 K in the learned potential of the structure search. DFT may favour another mixture, so a sample that split could hold other phases, with other spectra.

### MnVFeCl8, polymorph F3, ordering F3-11

Within 0.02 Å its space group is P1, and its cell of 44 atoms has these vectors in Å, which fix x, y and z: a₁ = (6.7995, -0.0143, -0.0016); a₂ = (-1.1072, 10.9845, 0.0012); a₃ = (-3.0629, -1.8968, 13.4432). Each atom's number in VASP's tables for this cell (a supercell has its own), its site and its fractional coordinates are:

```
  1 Cl1   0.78127 0.88917 0.65442
  2 Cl2   0.69349 0.08837 0.84307
  3 Cl3   0.30317 0.91023 0.15710
  4 Cl4   0.82606 0.83893 0.21805
  5 Cl5   0.41761 0.65494 0.52489
  6 Cl6   0.66252 0.13796 0.28614
  7 Cl7   0.33926 0.86264 0.71350
  8 Cl8   0.17928 0.16147 0.78148
  9 Cl9   0.55811 0.90174 0.41550
 10 Cl10  0.44165 0.09356 0.58026
 11 Cl11  0.41964 0.14478 0.03926
 12 Cl12  0.46100 0.60600 0.09898
 13 Cl13  0.22208 0.10826 0.34543
 14 Cl14  0.59062 0.34579 0.47683
 15 Cl15  0.57810 0.85478 0.96262
 16 Cl16  0.53451 0.39414 0.90056
 17 Cl17  0.27772 0.38914 0.65389
 18 Cl18  0.19258 0.58828 0.84323
 19 Cl19  0.80150 0.41059 0.15616
 20 Cl20  0.32584 0.33921 0.22025
 21 Cl21  0.90919 0.15290 0.52306
 22 Cl22  0.16113 0.63594 0.28737
 23 Cl23  0.83847 0.36161 0.71356
 24 Cl24  0.67886 0.66136 0.78200
 25 Cl25  0.06116 0.40397 0.41812
 26 Cl26  0.94480 0.59623 0.58224
 27 Cl27  0.92022 0.64375 0.03887
 28 Cl28  0.96385 0.10618 0.09937
 29 Cl29  0.72115 0.61059 0.34428
 30 Cl30  0.08736 0.84441 0.47644
 31 Cl31  0.07568 0.35418 0.96212
 32 Cl32  0.03573 0.89401 0.90042
 33 V1    0.31666 0.12407 0.19477
 34 V2    0.56862 0.12365 0.43915
 35 V3    0.81525 0.62368 0.19380
 36 V4    0.93227 0.37534 0.55744
 37 Mn1   0.55232 0.62432 0.92925
 38 Mn2   0.44031 0.37626 0.07069
 39 Mn3   0.05331 0.12381 0.92854
 40 Mn4   0.94454 0.87569 0.06979
 41 Fe1   0.67687 0.87452 0.80329
 42 Fe2   0.43860 0.87290 0.55767
 43 Fe3   0.17798 0.37498 0.80369
 44 Fe4   0.06857 0.62665 0.44024
```

| Site | Atoms in the cell | Neighbours (within 1.2 times either atom's nearest, as they are or scaled by covalent radii, with no atom but hydrogen between; a cation among anions lists only those) |
| --- | --- | --- |
| Cl1 | 1 | 2 Fe at 2.35–2.40 Å |
| Cl2 | 1 | 1 Fe at 2.35 Å; 1 Mn at 2.44 Å |
| Cl3 | 1 | 1 V at 2.35 Å; 1 Mn at 2.44 Å |
| Cl4 | 1 | 1 V at 2.35 Å; 1 Mn at 2.43 Å |
| Cl5 | 1 | 2 Fe at 2.38 Å |
| Cl6 | 1 | 2 V at 2.37–2.40 Å |
| Cl7 | 1 | 2 Fe at 2.34–2.42 Å |
| Cl8 | 1 | 1 Fe at 2.34 Å; 1 Mn at 2.45 Å |
| Cl9 | 1 | 1 Fe at 2.34 Å; 1 V at 2.43 Å |
| Cl10 | 1 | 1 V at 2.36 Å; 1 Fe at 2.42 Å |
| Cl11 | 1 | 1 V at 2.44 Å; 2 Mn at 2.53–2.60 Å |
| Cl12 | 1 | 1 V at 2.46 Å; 2 Mn at 2.51–2.60 Å |
| Cl13 | 1 | 2 V at 2.34–2.41 Å |
| Cl14 | 1 | 2 V at 2.32–2.43 Å |
| Cl15 | 1 | 1 Fe at 2.48 Å; 2 Mn at 2.52–2.58 Å |
| Cl16 | 1 | 1 Fe at 2.48 Å; 2 Mn at 2.51–2.61 Å |
| Cl17 | 1 | 1 Fe at 2.35 Å; 1 V at 2.42 Å |
| Cl18 | 1 | 1 Fe at 2.34 Å; 1 Mn at 2.45 Å |
| Cl19 | 1 | 1 V at 2.34 Å; 1 Mn at 2.45 Å |
| Cl20 | 1 | 1 V at 2.35 Å; 1 Mn at 2.44 Å |
| Cl21 | 1 | 2 V at 2.32–2.43 Å |
| Cl22 | 1 | 1 Fe at 2.36 Å; 1 V at 2.41 Å |
| Cl23 | 1 | 1 Fe at 2.35 Å; 1 V at 2.41 Å |
| Cl24 | 1 | 1 Fe at 2.34 Å; 1 Mn at 2.45 Å |
| Cl25 | 1 | 1 V at 2.34 Å; 1 Fe at 2.44 Å |
| Cl26 | 1 | 1 Fe at 2.36 Å; 1 V at 2.41 Å |
| Cl27 | 1 | 1 V at 2.44 Å; 2 Mn at 2.53–2.60 Å |
| Cl28 | 1 | 1 V at 2.45 Å; 2 Mn at 2.52–2.60 Å |
| Cl29 | 1 | 1 V at 2.34 Å; 1 Fe at 2.42 Å |
| Cl30 | 1 | 2 Fe at 2.38–2.38 Å |
| Cl31 | 1 | 1 Fe at 2.48 Å; 2 Mn at 2.52–2.58 Å |
| Cl32 | 1 | 1 Fe at 2.49 Å; 2 Mn at 2.51–2.59 Å |
| V1 | 1 | 6 Cl at 2.34–2.45 Å |
| V2 | 1 | 6 Cl at 2.32–2.43 Å |
| V3 | 1 | 6 Cl at 2.34–2.46 Å |
| V4 | 1 | 6 Cl at 2.32–2.43 Å |
| Mn1 | 1 | 6 Cl at 2.45–2.60 Å |
| Mn2 | 1 | 6 Cl at 2.44–2.61 Å |
| Mn3 | 1 | 6 Cl at 2.44–2.60 Å |
| Mn4 | 1 | 6 Cl at 2.43–2.59 Å |
| Fe1 | 1 | 6 Cl at 2.34–2.49 Å |
| Fe2 | 1 | 6 Cl at 2.34–2.42 Å |
| Fe3 | 1 | 6 Cl at 2.34–2.48 Å |
| Fe4 | 1 | 6 Cl at 2.36–2.44 Å |

The main run is in r²SCAN+U, on a 4×2×2 mesh of k-points. Its settings, its last cycles and its gradients are:

```
ENCUT = 600
LASPH = True
EDIFF = 8.8e-06
ISMEAR = 0
SIGMA = 0.03
ISPIN = 2
LDAU = True
LDAUL = -1 2 2 2
LDAUU = 0.0 1.5 1.7 2.5
METAGGA = R2SCAN
LEFG = True
LHYPERFINE = True
NGYROMAG = 1 1 1 1

       N       E                     dE             d eps       ncg     rms          rms(c)
DAV:  54    -0.439331726204E+03   -0.30715E-04   -0.55015E-06  9384   0.241E-02    0.123E-01
DAV:  55    -0.439331787133E+03   -0.60929E-04   -0.10291E-05  9976   0.304E-02    0.119E-01
DAV:  56    -0.439331788127E+03   -0.99422E-06   -0.54836E-05 11984   0.700E-02
   1 F= -.43933179E+03 E0= -.43933179E+03  d E =-.372484E-52  mag=    48.0000

Electric field gradients (V/A^2)
---------------------------------------------------------------------
 ion       V_xx      V_yy      V_zz      V_xy      V_xz      V_yz
---------------------------------------------------------------------
   1      36.915   -98.879    61.964    14.633    10.129   -23.784
   2     -16.209    69.995   -53.785    -6.005    33.678    40.779
   3       1.782    53.447   -55.229     3.130    21.506    38.186
   4     -58.300    71.957   -13.657    -1.044   -57.696    -7.198
   5      13.978    47.613   -61.591     3.820    62.341    35.559
   6      45.719  -105.239    59.520    14.317     7.001   -26.503
   7      40.565  -100.702    60.137     9.177    10.649   -28.327
   8     -61.828    84.072   -22.244    -6.396   -39.020    -2.285
   9     -54.484    44.289    10.195    11.951   -67.413   -22.744
  10     -47.519    48.762    -1.243    10.450   -47.542   -19.429
  11     -20.959   -10.264    31.222    12.689   -15.741   -14.524
  12       5.968   -11.327     5.359     7.938    27.052    -2.122
  13      32.837   -90.211    57.374    10.754     4.283   -24.877
  14      15.022    17.790   -32.811    13.019    47.018    29.261
  15     -16.111   -17.293    33.405    14.323   -10.986   -14.402
  16      12.343   -19.478     7.135     8.431    32.506    -2.744
  17      41.013  -108.927    67.914    13.760     2.103   -29.293
  18     -16.862    72.162   -55.300    -6.360    33.316    41.919
  19      -7.470    54.003   -46.533     3.799    18.252    32.832
  20     -48.330    68.944   -20.615    -0.427   -54.467    -7.501
  21      15.113    19.884   -34.997    12.948    47.965    28.385
  22      29.482   -95.345    65.863     9.388    -0.986   -28.988
  23      48.863  -110.180    61.317    12.431    14.475   -27.992
  24     -60.604    83.249   -22.645    -6.132   -38.805    -3.300
  25     -42.974    42.966     0.008    12.018   -45.698   -20.010
  26     -53.904    46.678     7.226    13.379   -67.533   -20.864
  27     -19.963   -10.330    30.293    13.601   -16.888   -14.640
  28       7.017   -13.235     6.218     6.551    30.480    -0.796
  29      22.905   -76.523    53.618     9.915    10.766   -19.281
  30      17.223    45.055   -62.277     2.882    61.443    37.808
  31     -15.846   -17.940    33.786    14.003   -11.766   -14.472
  32      10.188   -17.709     7.521     8.406    30.614    -3.323
  33      12.636    17.525   -30.161     5.697   -51.491     2.151
  34      36.806   -77.160    40.354    13.956     3.817   -13.797
  35     -19.728    22.300    -2.572     5.875   -63.631    -3.829
  36      34.013   -79.077    45.063    14.395     2.190   -20.677
  37      -2.035     1.445     0.590    -8.832    -0.081     2.325
  38      -1.541     0.857     0.684    -8.328    -1.919     3.203
  39      -2.196     0.820     1.375    -8.242    -1.029     2.194
  40      -2.551     4.083    -1.532    -9.219    -1.168     3.769
  41      19.308   -33.684    14.376     8.655    -0.311    -9.028
  42      -3.603     5.702    -2.098    -5.113     4.530     3.838
  43      20.106   -33.957    13.851     8.409     0.228    -9.676
  44       0.479    12.096   -12.575    -6.550    13.060     5.951
```

For an error bar it is repeated in LAK+U, on a 4×2×2 mesh of k-points. Its settings, its last cycles and its gradients are:

```
ENCUT = 600
LASPH = True
EDIFF = 8.8e-06
ISMEAR = 0
SIGMA = 0.03
ISPIN = 2
LDAU = True
LDAUL = -1 2 2 2
LDAUU = 0.0 1.5 1.7 2.5
METAGGA = LAK
LEFG = True
LHYPERFINE = True
NGYROMAG = 1 1 1 1

       N       E                     dE             d eps       ncg     rms          rms(c)
DAV:  62    -0.463026038630E+02    0.32050E-04   -0.51669E-06  8984   0.292E-02    0.134E-01
DAV:  63    -0.463026391399E+02   -0.35277E-04   -0.45751E-06  8480   0.316E-02    0.134E-01
DAV:  64    -0.463026329695E+02    0.61704E-05   -0.37076E-06  8352   0.203E-02
   1 F= -.46302633E+02 E0= -.46302633E+02  d E =-.363056E-57  mag=    48.0000

Electric field gradients (V/A^2)
---------------------------------------------------------------------
 ion       V_xx      V_yy      V_zz      V_xy      V_xz      V_yz
---------------------------------------------------------------------
   1      35.079   -93.998    58.919    13.572     9.935   -22.466
   2     -16.182    67.023   -50.841    -5.903    31.233    38.823
   3       0.415    52.584   -52.999     2.041    20.247    37.242
   4     -59.728    70.873   -11.145    -1.666   -53.004    -5.519
   5      13.424    45.336   -58.760     4.019    58.627    34.255
   6      43.440  -100.397    56.957    12.083     4.913   -25.741
   7      38.299   -95.608    57.310     8.381     9.932   -27.173
   8     -58.756    80.187   -21.431    -6.367   -36.527    -1.986
   9     -50.200    40.507     9.693    11.725   -63.925   -22.150
  10     -44.408    46.084    -1.676     9.606   -46.295   -20.364
  11     -19.589   -10.641    30.230    12.166   -15.380   -14.137
  12       5.125   -10.389     5.263     7.590    24.831    -2.286
  13      32.510   -87.335    54.825     9.790     4.616   -24.223
  14      16.610    15.481   -32.092    12.737    46.682    25.943
  15     -15.296   -16.876    32.172    13.915   -10.801   -13.801
  16      12.297   -18.824     6.527     8.052    31.245    -2.815
  17      39.477  -103.035    63.558    13.577     3.429   -28.232
  18     -16.615    68.981   -52.366    -6.221    30.815    39.781
  19     -12.247    54.193   -41.946     2.361    17.445    30.792
  20     -46.018    66.943   -20.925    -1.050   -49.966    -6.237
  21      16.536    17.288   -33.824    12.426    47.015    26.399
  22      26.717   -89.899    63.182     8.802    -2.375   -27.777
  23      45.949  -104.976    59.027     9.549    12.604   -27.442
  24     -57.696    79.661   -21.965    -6.079   -36.336    -2.837
  25     -39.410    40.954    -1.545    10.296   -44.638   -21.790
  26     -49.995    42.610     7.385    12.951   -63.797   -20.672
  27     -19.472   -10.707    30.179    13.352   -17.026   -14.340
  28       7.153   -12.801     5.648     6.088    28.944    -0.800
  29      20.559   -73.141    52.582     9.247     9.607   -18.836
  30      16.497    42.895   -59.391     3.163    57.938    36.313
  31     -15.041   -17.490    32.531    13.610   -11.656   -13.929
  32      10.291   -17.127     6.836     8.008    29.436    -3.365
  33      12.192    19.863   -32.054     2.568   -48.565     4.313
  34      37.056   -78.214    41.158     9.979     4.140   -16.531
  35     -27.393    21.076     6.317     5.548   -62.337    -5.890
  36      40.163   -80.308    40.145     8.277     2.717   -31.469
  37      -3.090     2.287     0.803    -8.083     0.477     2.219
  38      -2.658     1.837     0.821    -7.499    -1.417     3.146
  39      -3.341     1.839     1.502    -7.588    -0.416     2.140
  40      -3.757     5.232    -1.475    -8.417    -0.710     3.822
  41      18.865   -34.014    15.149     7.982     0.582    -9.090
  42      -3.452     5.464    -2.013    -3.947     3.517     3.300
  43      19.009   -33.763    14.754     7.906     0.309    -9.554
  44       0.287    12.024   -12.311    -5.867    12.825     6.066
```

In r²SCAN, every nucleus was given a gyromagnetic ratio of 1 MHz/T, so a coupling in MHz, times half of the cell's moment of 48.000 μB, is a field in tesla.

```
Fermi contact (isotropic) hyperfine coupling parameter (MHz)
 -------------------------------------------------------------
  ion      A_pw      A_1PS     A_1AE     A_1c      A_tot
 -------------------------------------------------------------
   1      -0.024    -0.023     0.376    -0.034     0.374
   2      -0.016    -0.015     0.336    -0.022     0.335
   3      -0.002    -0.002     0.158    -0.001     0.158
   4      -0.003    -0.002     0.170    -0.003     0.170
   5      -0.024    -0.022     0.366    -0.034     0.365
   6       0.000    -0.000     0.032     0.000     0.032
   7      -0.024    -0.022     0.370    -0.033     0.369
   8      -0.016    -0.015     0.336    -0.022     0.335
   9      -0.015    -0.014     0.214    -0.021     0.213
  10      -0.009    -0.008     0.186    -0.012     0.186
  11      -0.004    -0.004     0.294    -0.004     0.294
  12      -0.006    -0.006     0.297    -0.007     0.296
  13       0.002     0.002     0.024     0.003     0.024
  14       0.002     0.002     0.017     0.003     0.018
  15      -0.014    -0.013     0.449    -0.017     0.448
  16      -0.014    -0.013     0.447    -0.018     0.446
  17      -0.012    -0.012     0.212    -0.017     0.211
  18      -0.016    -0.015     0.336    -0.022     0.335
  19      -0.001    -0.001     0.148    -0.001     0.148
  20      -0.002    -0.002     0.165    -0.002     0.165
  21       0.002     0.002     0.012     0.003     0.012
  22      -0.013    -0.012     0.212    -0.019     0.211
  23      -0.012    -0.011     0.210    -0.017     0.210
  24      -0.017    -0.016     0.346    -0.023     0.345
  25      -0.008    -0.008     0.185    -0.011     0.184
  26      -0.014    -0.013     0.210    -0.020     0.209
  27      -0.004    -0.004     0.297    -0.004     0.296
  28      -0.005    -0.005     0.290    -0.006     0.290
  29      -0.009    -0.008     0.189    -0.012     0.189
  30      -0.024    -0.023     0.376    -0.034     0.375
  31      -0.014    -0.013     0.446    -0.017     0.446
  32      -0.014    -0.013     0.455    -0.018     0.454
  33       0.863     0.862     0.936    -1.317     0.937
  34       0.861     0.860     0.984    -1.313     0.985
  35       0.863     0.863     0.941    -1.317     0.942
  36       0.862     0.861     0.965    -1.315     0.965
  37       2.434     2.434     2.821    -4.036     2.821
  38       2.432     2.432     2.838    -4.032     2.838
  39       2.433     2.433     2.814    -4.034     2.814
  40       2.430     2.430     2.816    -4.030     2.816
  41       2.643     2.642     3.363    -4.477     3.364
  42       2.642     2.641     3.351    -4.476     3.352
  43       2.643     2.642     3.370    -4.478     3.371
  44       2.645     2.644     3.424    -4.480     3.425

Dipolar hyperfine coupling parameters (MHz)
 ---------------------------------------------------------------------
  ion      A_xx      A_yy      A_zz      A_xy      A_xz      A_yz
 ---------------------------------------------------------------------
   1       0.048    -0.115     0.067     0.024    -0.001    -0.026
   2      -0.049     0.110    -0.061    -0.019    -0.006     0.035
   3       0.016    -0.055     0.038    -0.011     0.056    -0.027
   4       0.025    -0.075     0.050     0.018     0.035    -0.015
   5       0.018     0.046    -0.064    -0.013     0.078     0.029
   6      -0.052     0.089    -0.037    -0.010    -0.010     0.009
   7       0.062    -0.119     0.056     0.014     0.016    -0.025
   8      -0.047     0.110    -0.063    -0.021    -0.004     0.032
   9       0.025    -0.145     0.120     0.030    -0.068    -0.050
  10      -0.081     0.187    -0.106    -0.047     0.020     0.065
  11       0.018     0.032    -0.050    -0.015     0.061     0.023
  12      -0.048     0.035     0.014    -0.003    -0.055    -0.004
  13      -0.016     0.052    -0.036    -0.002     0.020     0.017
  14      -0.016     0.021    -0.004    -0.020    -0.021    -0.015
  15      -0.016    -0.049     0.065     0.015    -0.059    -0.028
  16       0.064    -0.055    -0.009    -0.000     0.070    -0.002
  17      -0.078    -0.005     0.083     0.021    -0.129    -0.029
  18      -0.047     0.106    -0.059    -0.021    -0.005     0.027
  19       0.045    -0.062     0.017    -0.010     0.061    -0.012
  20      -0.003    -0.063     0.066     0.016     0.026    -0.009
  21      -0.019     0.024    -0.005    -0.020    -0.017    -0.016
  22      -0.071    -0.014     0.085     0.020    -0.130    -0.025
  23       0.080    -0.010    -0.070    -0.013     0.134     0.014
  24      -0.048     0.108    -0.060    -0.022    -0.002     0.027
  25      -0.086     0.188    -0.102    -0.044     0.025     0.063
  26       0.029    -0.137     0.108     0.027    -0.070    -0.049
  27       0.022     0.028    -0.050    -0.014     0.065     0.021
  28      -0.053     0.041     0.012    -0.002    -0.055    -0.003
  29       0.119    -0.068    -0.051    -0.001     0.152     0.021
  30       0.017     0.044    -0.061    -0.015     0.074     0.034
  31      -0.015    -0.046     0.060     0.016    -0.063    -0.027
  32       0.061    -0.057    -0.005    -0.001     0.068    -0.003
  33       0.022    -0.156     0.133     0.001     0.212    -0.034
  34      -0.178     0.353    -0.175    -0.090    -0.012     0.066
  35       0.147    -0.181     0.034     0.002     0.266    -0.010
  36      -0.181     0.347    -0.166    -0.100    -0.011     0.089
  37      -0.001     0.006    -0.005     0.017     0.003    -0.005
  38      -0.003     0.007    -0.004     0.013     0.006    -0.003
  39      -0.001     0.008    -0.007     0.016     0.004    -0.003
  40      -0.003     0.005    -0.002     0.013     0.006    -0.005
  41       0.002    -0.016     0.014     0.009     0.006    -0.007
  42      -0.010     0.003     0.007     0.007     0.007     0.001
  43       0.003    -0.011     0.008     0.009     0.004    -0.007
  44      -0.005     0.003     0.002     0.007     0.009     0.002
```

In LAK, every nucleus was given a gyromagnetic ratio of 1 MHz/T, so a coupling in MHz, times half of the cell's moment of 48.000 μB, is a field in tesla.

```
Fermi contact (isotropic) hyperfine coupling parameter (MHz)
 -------------------------------------------------------------
  ion      A_pw      A_1PS     A_1AE     A_1c      A_tot
 -------------------------------------------------------------
   1      -0.023    -0.022     0.486    -0.034     0.486
   2      -0.016    -0.015     0.412    -0.022     0.411
   3      -0.002    -0.002     0.174    -0.002     0.175
   4      -0.003    -0.003     0.190    -0.003     0.190
   5      -0.023    -0.022     0.474    -0.033     0.474
   6      -0.000    -0.000     0.036    -0.000     0.036
   7      -0.023    -0.022     0.479    -0.033     0.478
   8      -0.016    -0.015     0.414    -0.023     0.414
   9      -0.014    -0.014     0.289    -0.021     0.289
  10      -0.008    -0.008     0.228    -0.012     0.228
  11      -0.005    -0.005     0.318    -0.006     0.318
  12      -0.007    -0.007     0.338    -0.008     0.338
  13       0.002     0.001     0.033     0.002     0.033
  14       0.001     0.001     0.030     0.002     0.030
  15      -0.014    -0.014     0.516    -0.019     0.516
  16      -0.014    -0.014     0.514    -0.019     0.514
  17      -0.012    -0.012     0.274    -0.017     0.274
  18      -0.016    -0.015     0.416    -0.023     0.415
  19      -0.001    -0.002     0.160    -0.001     0.160
  20      -0.003    -0.003     0.183    -0.003     0.184
  21       0.001     0.001     0.016     0.002     0.017
  22      -0.013    -0.012     0.278    -0.019     0.278
  23      -0.012    -0.011     0.272    -0.017     0.271
  24      -0.016    -0.016     0.426    -0.023     0.426
  25      -0.008    -0.008     0.224    -0.011     0.224
  26      -0.013    -0.013     0.277    -0.020     0.277
  27      -0.005    -0.005     0.323    -0.006     0.323
  28      -0.006    -0.006     0.325    -0.007     0.326
  29      -0.008    -0.008     0.229    -0.012     0.229
  30      -0.023    -0.022     0.486    -0.034     0.486
  31      -0.014    -0.014     0.513    -0.019     0.512
  32      -0.014    -0.014     0.524    -0.019     0.523
  33       0.867     0.866     1.058    -1.321     1.058
  34       0.866     0.866     1.124    -1.318     1.124
  35       0.868     0.868     1.069    -1.321     1.069
  36       0.868     0.868     1.108    -1.320     1.108
  37       2.452     2.451     3.119    -4.046     3.120
  38       2.450     2.449     3.144    -4.042     3.145
  39       2.452     2.451     3.115    -4.046     3.116
  40       2.451     2.450     3.132    -4.044     3.133
  41       2.717     2.713     3.774    -4.579     3.778
  42       2.717     2.713     3.750    -4.580     3.754
  43       2.718     2.714     3.780    -4.581     3.784
  44       2.720     2.716     3.823    -4.584     3.827

Dipolar hyperfine coupling parameters (MHz)
 ---------------------------------------------------------------------
  ion      A_xx      A_yy      A_zz      A_xy      A_xz      A_yz
 ---------------------------------------------------------------------
   1       0.046    -0.118     0.072     0.023     0.001    -0.027
   2      -0.043     0.107    -0.063    -0.016     0.003     0.038
   3       0.021    -0.056     0.035    -0.006     0.059    -0.024
   4       0.030    -0.073     0.044     0.020     0.025    -0.020
   5       0.018     0.048    -0.065    -0.008     0.079     0.033
   6      -0.049     0.080    -0.032    -0.006    -0.005     0.008
   7       0.060    -0.121     0.061     0.013     0.017    -0.027
   8      -0.051     0.110    -0.059    -0.018    -0.011     0.025
   9       0.018    -0.130     0.112     0.031    -0.070    -0.049
  10      -0.082     0.184    -0.102    -0.042     0.018     0.062
  11       0.014     0.035    -0.050    -0.011     0.064     0.022
  12      -0.050     0.036     0.014     0.001    -0.052    -0.004
  13      -0.017     0.048    -0.031    -0.001     0.020     0.018
  14      -0.019     0.024    -0.005    -0.017    -0.023    -0.008
  15      -0.018    -0.043     0.061     0.017    -0.051    -0.027
  16       0.055    -0.048    -0.007     0.003     0.066    -0.003
  17      -0.075    -0.012     0.087     0.020    -0.122    -0.026
  18      -0.043     0.104    -0.061    -0.018     0.003     0.032
  19       0.057    -0.065     0.008    -0.005     0.062    -0.006
  20      -0.006    -0.061     0.067     0.019     0.018    -0.014
  21      -0.021     0.027    -0.006    -0.017    -0.018    -0.011
  22      -0.064    -0.022     0.087     0.019    -0.121    -0.025
  23       0.077    -0.015    -0.062    -0.008     0.131     0.014
  24      -0.052     0.108    -0.055    -0.019    -0.010     0.020
  25      -0.086     0.183    -0.096    -0.038     0.022     0.063
  26       0.022    -0.122     0.100     0.029    -0.073    -0.047
  27       0.021     0.031    -0.051    -0.011     0.067     0.020
  28      -0.057     0.043     0.014     0.001    -0.052    -0.004
  29       0.116    -0.070    -0.046    -0.001     0.147     0.019
  30       0.018     0.045    -0.063    -0.011     0.074     0.038
  31      -0.017    -0.040     0.057     0.018    -0.054    -0.026
  32       0.052    -0.050    -0.002     0.003     0.064    -0.003
  33      -0.010    -0.138     0.148     0.009     0.196    -0.033
  34      -0.185     0.355    -0.170    -0.071    -0.012     0.077
  35       0.183    -0.187     0.003     0.007     0.264    -0.005
  36      -0.179     0.328    -0.149    -0.063    -0.013     0.109
  37      -0.003     0.008    -0.005     0.019     0.003    -0.005
  38      -0.003     0.008    -0.004     0.015     0.008    -0.004
  39      -0.003     0.009    -0.006     0.018     0.004    -0.003
  40      -0.004     0.005    -0.002     0.016     0.007    -0.005
  41      -0.000    -0.013     0.013     0.007     0.007    -0.006
  42      -0.009     0.003     0.007     0.008     0.005    -0.000
  43      -0.000    -0.007     0.008     0.007     0.004    -0.005
  44      -0.005     0.002     0.003     0.008     0.008     0.001
```

At Mn4, atom 40 of the table, the tensor's principal values are -2.40, -9.24 and 11.64 V/Å². As 1 V/Å² is 10²⁰ V/m², Vzz = 1.164×10²¹ V/m², and η = |-0.240 − (-0.924)|/1.164 = 0.59. Its coupling is C_Q = eQVzz/h = 0.02418 × (330) × (1.164) = 9.288 MHz. At Fe1 the Mössbauer line splits by (e|QVzz|/2)√(1 + η²/3) c/Eγ = (160×10⁻³¹ × 3.661×10²¹/2) × 1.004 × c/(14.41×10³) = 0.61 mm/s.

| Site | Atoms | Vzz (10²¹ V/m²) | η |
| --- | --- | --- | --- |
| Cl1 | 1 | -10.413 ± 0.525 | 0.30 ± <0.01 |
| Cl2 | 1 | -8.326 ± 0.447 | 0.98 ± 0.01 |
| Cl3 | 1 | -7.250 ± 0.268 | 0.85 ± 0.03 |
| Cl4 | 1 | -9.799 ± 0.413 | 0.48 ± 0.03 |
| Cl5 | 1 | -10.246 ± 0.535 | 0.40 ± 0.01 |
| Cl6 | 1 | -11.088 ± 0.529 | 0.17 ± <0.01 |
| Cl7 | 1 | -10.635 ± 0.534 | 0.28 ± <0.01 |
| Cl8 | 1 | -8.605 ± 0.468 | 0.96 ± 0.02 |
| Cl9 | 1 | -9.694 ± 0.607 | 0.54 ± 0.02 |
| Cl10 | 1 | -7.727 ± 0.317 | 0.63 ± 0.02 |
| Cl11 | 1 | +4.156 ± 0.124 | 0.44 ± 0.02 |
| Cl12 | 1 | +3.311 ± 0.274 | 0.52 ± 0.03 |
| Cl13 | 1 | -9.529 ± 0.307 | 0.29 ± 0.01 |
| Cl14 | 1 | -6.590 ± 0.221 | 0.85 ± 0.01 |
| Cl15 | 1 | +4.091 ± 0.143 | 0.52 ± <0.01 |
| Cl16 | 1 | +4.266 ± 0.159 | 0.37 ± <0.01 |
| Cl17 | 1 | -11.490 ± 0.589 | 0.26 ± 0.01 |
| Cl18 | 1 | +8.484 ± 0.389 | 1.00 ± 0.02 |
| Cl19 | 1 | +6.489 ± 0.099 | 0.89 ± 0.11 |
| Cl20 | 1 | -9.083 ± 0.570 | 0.54 ± 0.05 |
| Cl21 | 1 | -6.783 ± 0.243 | 0.81 ± 0.01 |
| Cl22 | 1 | -10.103 ± 0.569 | 0.41 ± 0.03 |
| Cl23 | 1 | -11.592 ± 0.564 | 0.25 ± <0.01 |
| Cl24 | 1 | -8.511 ± 0.451 | 0.96 ± 0.02 |
| Cl25 | 1 | -7.199 ± 0.291 | 0.68 ± 0.04 |
| Cl26 | 1 | -9.747 ± 0.621 | 0.51 ± 0.03 |
| Cl27 | 1 | +4.178 ± 0.023 | 0.45 ± 0.01 |
| Cl28 | 1 | +3.744 ± 0.178 | 0.39 ± 0.01 |
| Cl29 | 1 | -8.057 ± 0.353 | 0.46 ± 0.02 |
| Cl30 | 1 | -10.270 ± 0.526 | 0.39 ± 0.01 |
| Cl31 | 1 | +4.156 ± 0.137 | 0.49 ± <0.01 |
| Cl32 | 1 | +3.975 ± 0.147 | 0.42 ± <0.01 |
| V1 | 1 | -6.482 ± 0.122 | 0.46 ± 0.10 |
| V2 | 1 | -8.050 ± 0.088 | 0.07 ± 0.03 |
| V3 | 1 | -7.539 ± 0.027 | 0.45 ± 0.04 |
| V4 | 1 | -8.422 ± 0.440 | 0.15 ± 0.07 |
| Mn1 | 1 | -0.950 ± 0.029 | 0.92 ± 0.09 |
| Mn2 | 1 | +0.959 ± 0.075 | 0.84 ± 0.04 |
| Mn3 | 1 | -0.910 ± 0.025 | 0.86 ± 0.08 |
| Mn4 | 1 | +1.164 ± 0.032 | 0.59 ± 0.01 |
| Fe1 | 1 | -3.661 ± 0.017 | 0.16 ± 0.06 |
| Fe2 | 1 | -1.003 ± 0.178 | 0.66 ± 0.14 |
| Fe3 | 1 | -3.705 ± 0.037 | 0.17 ± 0.05 |
| Fe4 | 1 | -2.274 ± 0.045 | 0.32 ± 0.02 |

| Site | Nucleus | C_Q (MHz) | Lines with no applied or hyperfine field (MHz) |
| --- | --- | --- | --- |
| Cl1 | ³⁵Cl | +20.57 ± 1.04 | 10.44 |
| Cl2 | ³⁵Cl | +16.45 ± 0.88 | 9.45 |
| Cl3 | ³⁵Cl | +14.32 ± 0.53 | 7.97 |
| Cl4 | ³⁵Cl | +19.36 ± 0.82 | 10.05 |
| Cl5 | ³⁵Cl | +20.24 ± 1.06 | 10.39 |
| Cl6 | ³⁵Cl | +21.90 ± 1.05 | 11.01 |
| Cl7 | ³⁵Cl | +21.01 ± 1.06 | 10.64 |
| Cl8 | ³⁵Cl | +17.00 ± 0.92 | 9.72 |
| Cl9 | ³⁵Cl | +19.15 ± 1.20 | 10.02 |
| Cl10 | ³⁵Cl | +15.26 ± 0.63 | 8.12 |
| Cl11 | ³⁵Cl | -8.21 ± 0.24 | 4.24 |
| Cl12 | ³⁵Cl | -6.54 ± 0.54 | 3.41 |
| Cl13 | ³⁵Cl | +18.82 ± 0.61 | 9.55 |
| Cl14 | ³⁵Cl | +13.02 ± 0.44 | 7.25 |
| Cl15 | ³⁵Cl | -8.08 ± 0.28 | 4.22 |
| Cl16 | ³⁵Cl | -8.43 ± 0.31 | 4.31 |
| Cl17 | ³⁵Cl | +22.70 ± 1.16 | 11.48 |
| Cl18 | ³⁵Cl | -16.76 ± 0.77 | 9.67 |
| Cl19 | ³⁵Cl | -12.82 ± 0.19 | 7.21 |
| Cl20 | ³⁵Cl | +17.94 ± 1.13 | 9.39 |
| Cl21 | ³⁵Cl | +13.40 ± 0.48 | 7.39 |
| Cl22 | ³⁵Cl | +19.96 ± 1.12 | 10.25 |
| Cl23 | ³⁵Cl | +22.90 ± 1.11 | 11.57 |
| Cl24 | ³⁵Cl | +16.81 ± 0.89 | 9.62 |
| Cl25 | ³⁵Cl | +14.22 ± 0.57 | 7.63 |
| Cl26 | ³⁵Cl | +19.25 ± 1.23 | 10.04 |
| Cl27 | ³⁵Cl | -8.25 ± 0.05 | 4.26 |
| Cl28 | ³⁵Cl | -7.40 ± 0.35 | 3.79 |
| Cl29 | ³⁵Cl | +15.92 ± 0.70 | 8.24 |
| Cl30 | ³⁵Cl | +20.29 ± 1.04 | 10.40 |
| Cl31 | ³⁵Cl | -8.21 ± 0.27 | 4.27 |
| Cl32 | ³⁵Cl | -7.85 ± 0.29 | 4.04 |
| V1 | ⁵¹V | +8.15 ± 0.15 | 0.92, 1.08, 1.71 |
| V2 | ⁵¹V | +10.12 ± 0.11 | 0.74, 1.44, 2.17 |
| V3 | ⁵¹V | +9.48 ± 0.03 | 1.05, 1.26, 1.99 |
| V4 | ⁵¹V | +10.59 ± 0.55 | 0.82, 1.49, 2.26 |
| Mn1 | ⁵⁵Mn | -7.58 ± 0.23 | 1.90, 2.03 |
| Mn2 | ⁵⁵Mn | +7.66 ± 0.60 | 1.81, 2.08 |
| Mn3 | ⁵⁵Mn | -7.26 ± 0.20 | 1.75, 1.97 |
| Mn4 | ⁵⁵Mn | +9.29 ± 0.25 | 1.84, 2.63 |

| Site | Nucleus | Quadrupole splitting (mm/s) |
| --- | --- | --- |
| Fe1 | ⁵⁷Fe | 0.61 ± <0.01 |
| Fe2 | ⁵⁷Fe | 0.18 ± 0.03 |
| Fe3 | ⁵⁷Fe | 0.62 ± 0.01 |
| Fe4 | ⁵⁷Fe | 0.38 ± 0.01 |

A contact field is the valence coupling A_tot and the core's A_1c together. The table's values are r²SCAN's, but for its last column. At Mn1 the field is (2.821 + (-4.036)) × 24.000 = -29.16 T. A negative field opposes the cell's net magnetic moment. Moments are those inside a sphere round each atom.

| Site | Moment (μB) | Valence part (T) | Core part (T) | Contact field (T) | Largest dipolar part (T) | Contact field in LAK (T) |
| --- | --- | --- | --- | --- | --- | --- |
| Cl1 | +0.208 | +8.98 | -0.82 | +8.16 ± 2.69 | -2.93 | +10.85 |
| Cl2 | +0.141 | +8.04 | -0.53 | +7.51 ± 1.82 | +2.86 | +9.34 |
| Cl3 | +0.019 | +3.79 | -0.02 | +3.77 ± 0.38 | +2.15 | +4.15 |
| Cl4 | +0.026 | +4.08 | -0.07 | +4.01 ± 0.48 | -1.96 | +4.49 |
| Cl5 | +0.204 | +8.76 | -0.82 | +7.94 ± 2.64 | -2.81 | +10.58 |
| Cl6 | +0.004 | +0.77 | +0.00 | +0.77 ± 0.10 | +2.17 | +0.86 |
| Cl7 | +0.203 | +8.86 | -0.79 | +8.06 ± 2.62 | -2.97 | +10.68 |
| Cl8 | +0.142 | +8.04 | -0.53 | +7.51 ± 1.87 | +2.84 | +9.38 |
| Cl9 | +0.129 | +5.11 | -0.50 | +4.61 ± 1.82 | +3.99 | +6.43 |
| Cl10 | +0.076 | +4.46 | -0.29 | +4.18 ± 1.01 | +4.97 | +5.18 |
| Cl11 | +0.044 | +7.06 | -0.10 | +6.96 ± 0.53 | -2.21 | +7.49 |
| Cl12 | +0.058 | +7.10 | -0.17 | +6.94 ± 0.98 | -1.93 | +7.92 |
| Cl13 | -0.011 | +0.58 | +0.07 | +0.65 ± 0.19 | +1.33 | +0.84 |
| Cl14 | -0.009 | +0.43 | +0.07 | +0.50 ± 0.26 | -1.00 | +0.77 |
| Cl15 | +0.123 | +10.75 | -0.41 | +10.34 ± 1.58 | +2.47 | +11.93 |
| Cl16 | +0.125 | +10.70 | -0.43 | +10.27 ± 1.61 | +2.55 | +11.88 |
| Cl17 | +0.107 | +5.06 | -0.41 | +4.66 ± 1.51 | +3.89 | +6.17 |
| Cl18 | +0.142 | +8.04 | -0.53 | +7.51 ± 1.90 | +2.72 | +9.41 |
| Cl19 | +0.014 | +3.55 | -0.02 | +3.53 ± 0.29 | +2.28 | +3.82 |
| Cl20 | +0.024 | +3.96 | -0.05 | +3.91 ± 0.43 | +1.79 | +4.34 |
| Cl21 | -0.011 | +0.29 | +0.07 | +0.36 ± 0.10 | -0.97 | +0.46 |
| Cl22 | +0.115 | +5.06 | -0.46 | +4.61 ± 1.61 | +3.94 | +6.22 |
| Cl23 | +0.105 | +5.04 | -0.41 | +4.63 ± 1.46 | +3.81 | +6.10 |
| Cl24 | +0.147 | +8.28 | -0.55 | +7.73 ± 1.94 | +2.77 | +9.67 |
| Cl25 | +0.072 | +4.42 | -0.26 | +4.15 ± 0.96 | +4.95 | +5.11 |
| Cl26 | +0.121 | +5.02 | -0.48 | +4.54 ± 1.63 | +3.83 | +6.17 |
| Cl27 | +0.045 | +7.10 | -0.10 | +7.01 ± 0.60 | -2.24 | +7.61 |
| Cl28 | +0.052 | +6.96 | -0.14 | +6.82 ± 0.84 | -2.03 | +7.66 |
| Cl29 | +0.078 | +4.54 | -0.29 | +4.25 ± 0.96 | +5.00 | +5.21 |
| Cl30 | +0.207 | +9.00 | -0.82 | +8.18 ± 2.66 | -2.74 | +10.85 |
| Cl31 | +0.122 | +10.70 | -0.41 | +10.30 ± 1.54 | +2.46 | +11.83 |
| Cl32 | +0.125 | +10.90 | -0.43 | +10.46 ± 1.63 | +2.49 | +12.10 |
| V1 | +1.745 | +22.49 | -31.61 | -9.12 ± 2.81 | +7.16 | -6.31 |
| V2 | +1.742 | +23.64 | -31.51 | -7.87 ± 3.22 | +9.02 | -4.66 |
| V3 | +1.748 | +22.61 | -31.61 | -9.00 ± 2.95 | +8.70 | -6.05 |
| V4 | +1.745 | +23.16 | -31.56 | -8.40 ± 3.31 | +9.12 | -5.09 |
| Mn1 | +4.441 | +67.70 | -96.86 | -29.16 ± 6.94 | +0.48 | -22.22 |
| Mn2 | +4.435 | +68.11 | -96.77 | -28.66 ± 7.13 | +0.38 | -21.53 |
| Mn3 | +4.439 | +67.54 | -96.82 | -29.28 ± 6.96 | +0.48 | -22.32 |
| Mn4 | +4.432 | +67.58 | -96.72 | -29.14 ± 7.27 | -0.40 | -21.86 |
| Fe1 | +4.099 | +80.74 | -107.45 | -26.71 ± 7.49 | -0.53 | -19.22 |
| Fe2 | +4.099 | +80.45 | -107.42 | -26.98 ± 7.15 | -0.35 | -19.82 |
| Fe3 | +4.099 | +80.90 | -107.47 | -26.57 ± 7.44 | -0.43 | -19.13 |
| Fe4 | +4.105 | +82.20 | -107.52 | -25.32 ± 7.15 | -0.30 | -18.17 |

### MnVFeCl8, polymorph F3, ordering F3-1

Within 0.02 Å its space group is P-1, and its cell of 22 atoms has these vectors in Å, which fix x, y and z: a₁ = (6.1656, -0.0160, -0.0003); a₂ = (-3.0259, 6.0451, 0.0000); a₃ = (-3.0781, -1.7867, 13.4903). Each atom's number in VASP's tables for this cell (a supercell has its own), its site and its fractional coordinates are:

```
  1 Cl1   0.33272 0.11129 0.34403
  2 Cl2   0.21470 0.39327 0.15598
  3 Cl2   0.78530 0.60674 0.84402
  4 Cl3   0.33360 0.01332 0.78187
  5 Cl4   0.92808 0.24044 0.47580
  6 Cl5   0.20108 0.47511 0.71371
  7 Cl5   0.79892 0.52489 0.28629
  8 Cl3   0.66640 0.98668 0.21813
  9 Cl6   0.53555 0.34570 0.58187
 10 Cl6   0.46445 0.65430 0.41813
 11 Cl7   0.43695 0.72461 0.96190
 12 Cl8   0.93064 0.14467 0.90109
 13 Cl1   0.66728 0.88871 0.65597
 14 Cl4   0.07192 0.75956 0.52420
 15 Cl7   0.56305 0.27539 0.03810
 16 Cl8   0.06936 0.85533 0.09891
 17 V1    0.56027 0.80859 0.80589
 18 V1    0.43973 0.19141 0.19411
 19 Mn1   0.82165 0.06861 0.07035
 20 Mn1   0.17835 0.93139 0.92965
 21 Fe1   0.69493 0.44841 0.43875
 22 Fe1   0.30507 0.55159 0.56125
```

| Site | Atoms in the cell | Neighbours (within 1.2 times either atom's nearest, as they are or scaled by covalent radii, with no atom but hydrogen between; a cation among anions lists only those) |
| --- | --- | --- |
| Cl1 | 2 | 1 V at 2.33 Å; 1 Fe at 2.44 Å |
| Cl2 | 2 | 1 V at 2.34 Å; 1 Mn at 2.44 Å |
| Cl3 | 2 | 1 V at 2.35 Å; 1 Mn at 2.43 Å |
| Cl4 | 2 | 2 Fe at 2.36–2.41 Å |
| Cl5 | 2 | 1 Fe at 2.35 Å; 1 V at 2.41 Å |
| Cl6 | 2 | 2 Fe at 2.38–2.39 Å |
| Cl7 | 2 | 1 V at 2.45 Å; 2 Mn at 2.53–2.58 Å |
| Cl8 | 2 | 1 V at 2.46 Å; 2 Mn at 2.51–2.59 Å |
| V1 | 2 | 6 Cl at 2.33–2.46 Å |
| Mn1 | 2 | 6 Cl at 2.43–2.59 Å |
| Fe1 | 2 | 6 Cl at 2.35–2.44 Å |

The main run is in r²SCAN+U, on a 5×4×2 mesh of k-points. Its settings, its last cycles and its gradients are:

```
ENCUT = 600
LASPH = True
EDIFF = 4.4e-06
ISMEAR = 0
SIGMA = 0.03
ISPIN = 2
LDAU = True
LDAUL = -1 2 2 2
LDAUU = 0.0 1.5 1.7 2.5
METAGGA = R2SCAN
LEFG = True
LHYPERFINE = True
NGYROMAG = 1 1 1 1

       N       E                     dE             d eps       ncg     rms          rms(c)
DAV:  28    -0.219747345085E+03   -0.15439E-04   -0.69286E-05 12264   0.101E-01    0.214E-02
DAV:  29    -0.219747393584E+03   -0.48499E-04   -0.19097E-04 12512   0.136E-01    0.216E-02
DAV:  30    -0.219747391274E+03    0.23099E-05   -0.36314E-05 11824   0.575E-02
   1 F= -.21974739E+03 E0= -.21974739E+03  d E =-.499853E-83  mag=     3.9999

Electric field gradients (V/A^2)
---------------------------------------------------------------------
 ion       V_xx      V_yy      V_zz      V_xy      V_xz      V_yz
---------------------------------------------------------------------
   1     -49.772    -6.034    55.806    46.485   -13.989    18.834
   2      43.763     4.364   -48.126   -23.143    38.672     0.896
   3      43.763     4.364   -48.126   -23.143    38.672     0.896
   4      42.319   -28.645   -13.674   -53.562   -33.134   -48.285
   5      40.024    17.767   -57.791    -8.689    62.108    36.629
   6     -58.145    -7.144    65.290    55.622   -26.842    15.144
   7     -58.145    -7.144    65.290    55.622   -26.842    15.144
   8      42.319   -28.645   -13.674   -53.562   -33.134   -48.285
   9      43.838   -38.679    -5.158   -40.716   -43.160   -45.832
  10      43.838   -38.679    -5.158   -40.716   -43.160   -45.832
  11      -3.290   -28.384    31.674     4.458   -18.141    -6.223
  12      -3.668    -3.089     6.757    10.495    10.753    25.047
  13     -49.772    -6.034    55.806    46.485   -13.989    18.834
  14      40.024    17.767   -57.791    -8.689    62.108    36.629
  15      -3.290   -28.384    31.674     4.458   -18.141    -6.223
  16      -3.668    -3.089     6.757    10.495    10.753    25.047
  17      17.437   -12.261    -5.175   -11.165   -32.628   -53.165
  18      17.437   -12.261    -5.175   -11.165   -32.628   -53.165
  19      -4.833     6.561    -1.728    -7.304     3.093    -2.139
  20      -4.833     6.561    -1.728    -7.304     3.093    -2.139
  21      -2.879     5.792    -2.913    -1.479     4.500     5.019
  22      -2.879     5.792    -2.913    -1.479     4.500     5.019
```

For an error bar it is repeated in LAK+U, on a 5×4×2 mesh of k-points. Its settings, its last cycles and its gradients are:

```
ENCUT = 600
LASPH = True
EDIFF = 4.4e-06
ISMEAR = 0
SIGMA = 0.03
ISPIN = 2
LDAU = True
LDAUL = -1 2 2 2
LDAUU = 0.0 1.5 1.7 2.5
METAGGA = LAK
LEFG = True
LHYPERFINE = True
NGYROMAG = 1 1 1 1

       N       E                     dE             d eps       ncg     rms          rms(c)
DAV:  36    -0.232348287017E+02    0.13458E-04   -0.28236E-04 11984   0.144E-01    0.100E-02
DAV:  37    -0.232348455551E+02   -0.16853E-04   -0.89313E-05 10432   0.849E-02    0.934E-03
DAV:  38    -0.232348472199E+02   -0.16648E-05   -0.11146E-05  9648   0.296E-02
   1 F= -.23234847E+02 E0= -.23234847E+02  d E =-.265471E-18  mag=     4.0000

Electric field gradients (V/A^2)
---------------------------------------------------------------------
 ion       V_xx      V_yy      V_zz      V_xy      V_xz      V_yz
---------------------------------------------------------------------
   1     -47.465    -6.748    54.213    43.741   -13.622    17.667
   2      41.080     0.119   -41.199   -27.739    35.874     1.916
   3      41.080     0.119   -41.199   -27.739    35.874     1.916
   4      40.402   -31.679    -8.723   -55.373   -28.863   -44.532
   5      38.565    16.612   -55.177    -7.984    59.205    34.434
   6     -55.165    -8.012    63.178    52.053   -26.933    12.525
   7     -55.165    -8.012    63.178    52.053   -26.933    12.525
   8      40.402   -31.679    -8.723   -55.373   -28.863   -44.532
   9      41.808   -36.844    -4.965   -38.299   -41.417   -43.143
  10      41.808   -36.844    -4.965   -38.299   -41.417   -43.143
  11      -3.742   -28.195    31.937     4.439   -18.089    -6.667
  12      -3.265    -3.689     6.953     9.428     9.455    23.126
  13     -47.465    -6.748    54.213    43.741   -13.622    17.667
  14      38.565    16.612   -55.177    -7.984    59.205    34.434
  15      -3.742   -28.195    31.937     4.439   -18.089    -6.667
  16      -3.265    -3.689     6.953     9.428     9.455    23.126
  17      13.928   -25.243    11.315   -19.231   -34.440   -50.479
  18      13.928   -25.243    11.315   -19.231   -34.440   -50.479
  19      -3.447     5.250    -1.803    -7.786     3.387    -1.774
  20      -3.447     5.250    -1.803    -7.786     3.387    -1.774
  21      -1.985     5.679    -3.694    -1.040     4.786     5.130
  22      -1.985     5.679    -3.694    -1.040     4.786     5.130
```

VASP's hyperfine couplings need a net moment, so for those the cell is run in r²SCAN with its spins parallel, as a strong field would leave them.

```
       N       E                     dE             d eps       ncg     rms          rms(c)
DAV:  40    -0.219699842376E+03   -0.84839E-05   -0.21808E-04 17256   0.140E-01    0.124E-02
DAV:  41    -0.219699866547E+03   -0.24171E-04   -0.49141E-05 14448   0.589E-02    0.679E-03
DAV:  42    -0.219699868601E+03   -0.20544E-05   -0.30716E-05 10872   0.867E-02
   1 F= -.21969987E+03 E0= -.21969987E+03  d E =-.486347E-13  mag=    24.0001
```

In r²SCAN, every nucleus was given a gyromagnetic ratio of 1 MHz/T, so a coupling in MHz, times half of the cell's moment of 24.000 μB, is a field in tesla.

```
Fermi contact (isotropic) hyperfine coupling parameter (MHz)
 -------------------------------------------------------------
  ion      A_pw      A_1PS     A_1AE     A_1c      A_tot
 -------------------------------------------------------------
   1      -0.016    -0.015     0.372    -0.022     0.371
   2      -0.002    -0.002     0.294    -0.001     0.294
   3      -0.002    -0.002     0.294    -0.001     0.294
   4      -0.005    -0.005     0.339    -0.005     0.339
   5      -0.047    -0.044     0.741    -0.067     0.738
   6      -0.027    -0.026     0.437    -0.039     0.436
   7      -0.027    -0.026     0.437    -0.039     0.436
   8      -0.005    -0.005     0.339    -0.005     0.339
   9      -0.047    -0.044     0.735    -0.066     0.732
  10      -0.047    -0.044     0.735    -0.066     0.732
  11      -0.008    -0.008     0.589    -0.008     0.589
  12      -0.012    -0.011     0.597    -0.013     0.597
  13      -0.016    -0.015     0.372    -0.022     0.371
  14      -0.047    -0.044     0.741    -0.067     0.738
  15      -0.008    -0.008     0.589    -0.008     0.589
  16      -0.012    -0.011     0.597    -0.013     0.597
  17       1.728     1.727     1.884    -2.637     1.885
  18       1.728     1.727     1.884    -2.637     1.885
  19       4.862     4.862     5.721    -8.060     5.720
  20       4.862     4.862     5.721    -8.060     5.720
  21       5.286     5.284     6.682    -8.955     6.684
  22       5.286     5.284     6.682    -8.955     6.684

Dipolar hyperfine coupling parameters (MHz)
 ---------------------------------------------------------------------
  ion      A_xx      A_yy      A_zz      A_xy      A_xz      A_yz
 ---------------------------------------------------------------------
   1      -0.059     0.168    -0.109     0.151     0.169     0.251
   2      -0.091     0.065     0.026     0.079     0.035     0.122
   3      -0.091     0.065     0.026     0.079     0.035     0.122
   4      -0.069    -0.013     0.083     0.106     0.009     0.071
   5       0.060     0.069    -0.129    -0.035     0.123     0.104
   6      -0.007    -0.161     0.167    -0.036    -0.177    -0.201
   7      -0.007    -0.161     0.167    -0.036    -0.177    -0.201
   8      -0.069    -0.013     0.083     0.106     0.009     0.071
   9       0.079    -0.084     0.005    -0.098    -0.068    -0.120
  10       0.079    -0.084     0.005    -0.098    -0.068    -0.120
  11       0.038     0.064    -0.102    -0.022     0.094     0.086
  12       0.030    -0.052     0.022    -0.071    -0.056    -0.097
  13      -0.059     0.168    -0.109     0.151     0.169     0.251
  14       0.060     0.069    -0.129    -0.035     0.123     0.104
  15       0.038     0.064    -0.102    -0.022     0.094     0.086
  16       0.030    -0.052     0.022    -0.071    -0.056    -0.097
  17      -0.206     0.166     0.040     0.284     0.234     0.479
  18      -0.206     0.166     0.040     0.284     0.234     0.479
  19       0.029    -0.022    -0.007     0.009    -0.002     0.012
  20       0.029    -0.022    -0.007     0.009    -0.002     0.012
  21       0.020    -0.021     0.001     0.004     0.003     0.015
  22       0.020    -0.021     0.001     0.004     0.003     0.015
```

VASP's hyperfine couplings need a net moment, so for those the cell is run in LAK with its spins parallel, as a strong field would leave them.

```
       N       E                     dE             d eps       ncg     rms          rms(c)
DAV:  40    -0.231890880639E+02   -0.85666E-05   -0.49729E-05 13200   0.746E-02    0.528E-03
DAV:  41    -0.231891065708E+02   -0.18507E-04   -0.22705E-05 11960   0.657E-02    0.307E-03
DAV:  42    -0.231891084625E+02   -0.18916E-05   -0.43564E-06  9368   0.407E-02
   1 F= -.23189108E+02 E0= -.23189108E+02  d E =-.429684E-12  mag=    24.0000
```

In LAK, every nucleus was given a gyromagnetic ratio of 1 MHz/T, so a coupling in MHz, times half of the cell's moment of 24.000 μB, is a field in tesla.

```
Fermi contact (isotropic) hyperfine coupling parameter (MHz)
 -------------------------------------------------------------
  ion      A_pw      A_1PS     A_1AE     A_1c      A_tot
 -------------------------------------------------------------
   1      -0.016    -0.015     0.449    -0.022     0.449
   2      -0.003    -0.003     0.320    -0.003     0.321
   3      -0.003    -0.003     0.320    -0.003     0.321
   4      -0.006    -0.006     0.381    -0.007     0.382
   5      -0.045    -0.044     0.953    -0.066     0.952
   6      -0.027    -0.026     0.578    -0.039     0.577
   7      -0.027    -0.026     0.578    -0.039     0.577
   8      -0.006    -0.006     0.381    -0.007     0.382
   9      -0.045    -0.043     0.944    -0.065     0.943
  10      -0.045    -0.043     0.944    -0.065     0.943
  11      -0.009    -0.010     0.640    -0.011     0.640
  12      -0.013    -0.013     0.676    -0.017     0.676
  13      -0.016    -0.015     0.449    -0.022     0.449
  14      -0.045    -0.044     0.953    -0.066     0.952
  15      -0.009    -0.010     0.640    -0.011     0.640
  16      -0.013    -0.013     0.676    -0.017     0.676
  17       1.738     1.738     2.146    -2.645     2.146
  18       1.738     1.738     2.146    -2.645     2.146
  19       4.900     4.898     6.338    -8.084     6.340
  20       4.900     4.898     6.338    -8.084     6.340
  21       5.435     5.428     7.486    -9.162     7.494
  22       5.435     5.428     7.486    -9.162     7.494

Dipolar hyperfine coupling parameters (MHz)
 ---------------------------------------------------------------------
  ion      A_xx      A_yy      A_zz      A_xy      A_xz      A_yz
 ---------------------------------------------------------------------
   1      -0.064     0.163    -0.099     0.150     0.160     0.243
   2      -0.081     0.074     0.007     0.099     0.045     0.119
   3      -0.081     0.074     0.007     0.099     0.045     0.119
   4      -0.063    -0.008     0.071     0.111    -0.012     0.057
   5       0.070     0.063    -0.133    -0.031     0.132     0.103
   6      -0.018    -0.152     0.170    -0.023    -0.169    -0.185
   7      -0.018    -0.152     0.170    -0.023    -0.169    -0.185
   8      -0.063    -0.008     0.071     0.111    -0.012     0.057
   9       0.088    -0.089     0.001    -0.099    -0.078    -0.119
  10       0.088    -0.089     0.001    -0.099    -0.078    -0.119
  11       0.046     0.058    -0.103    -0.022     0.096     0.092
  12       0.036    -0.059     0.023    -0.069    -0.054    -0.093
  13      -0.064     0.163    -0.099     0.150     0.160     0.243
  14       0.070     0.063    -0.133    -0.031     0.132     0.103
  15       0.046     0.058    -0.103    -0.022     0.096     0.092
  16       0.036    -0.059     0.023    -0.069    -0.054    -0.093
  17      -0.187     0.222    -0.035     0.325     0.238     0.461
  18      -0.187     0.222    -0.035     0.325     0.238     0.461
  19       0.031    -0.026    -0.005     0.010    -0.002     0.016
  20       0.031    -0.026    -0.005     0.010    -0.002     0.016
  21       0.021    -0.022     0.002     0.006     0.003     0.014
  22       0.021    -0.022     0.002     0.006     0.003     0.014
```

At Mn1, atom 19 of the table, the tensor's principal values are -2.07, -8.91 and 10.98 V/Å². As 1 V/Å² is 10²⁰ V/m², Vzz = 1.098×10²¹ V/m², and η = |-0.207 − (-0.891)|/1.098 = 0.62. Its coupling is C_Q = eQVzz/h = 0.02418 × (330) × (1.098) = 8.765 MHz. At Fe1 the Mössbauer line splits by (e|QVzz|/2)√(1 + η²/3) c/Eγ = (160×10⁻³¹ × 0.890×10²¹/2) × 1.107 × c/(14.41×10³) = 0.16 mm/s.

| Site | Atoms | Vzz (10²¹ V/m²) | η |
| --- | --- | --- | --- |
| Cl1 | 2 | -8.275 ± 0.407 | 0.48 ± 0.02 |
| Cl2 | 2 | +6.547 ± 0.084 | 0.94 ± 0.17 |
| Cl3 | 2 | -9.781 ± 0.340 | 0.47 ± 0.03 |
| Cl4 | 2 | -9.949 ± 0.494 | 0.44 ± 0.01 |
| Cl5 | 2 | -9.958 ± 0.534 | 0.43 ± 0.04 |
| Cl6 | 2 | -9.520 ± 0.507 | 0.49 ± 0.01 |
| Cl7 | 2 | +4.020 ± 0.021 | 0.46 ± 0.01 |
| Cl8 | 2 | +3.341 ± 0.284 | 0.42 ± 0.03 |
| V1 | 2 | -7.256 ± 0.264 | 0.48 ± 0.01 |
| Mn1 | 2 | +1.098 ± 0.031 | 0.62 ± <0.01 |
| Fe1 | 2 | -0.890 ± 0.028 | 0.82 ± 0.07 |

| Site | Nucleus | C_Q (MHz) | Lines with no applied or hyperfine field (MHz) |
| --- | --- | --- | --- |
| Cl1 | ³⁵Cl | +16.35 ± 0.80 | 8.48 |
| Cl2 | ³⁵Cl | -12.93 ± 0.17 | 7.35 |
| Cl3 | ³⁵Cl | +19.32 ± 0.67 | 10.01 |
| Cl4 | ³⁵Cl | +19.65 ± 0.98 | 10.14 |
| Cl5 | ³⁵Cl | +19.67 ± 1.06 | 10.13 |
| Cl6 | ³⁵Cl | +18.81 ± 1.00 | 9.77 |
| Cl7 | ³⁵Cl | -7.94 ± 0.04 | 4.11 |
| Cl8 | ³⁵Cl | -6.60 ± 0.56 | 3.40 |
| V1 | ⁵¹V | +9.12 ± 0.33 | 1.06, 1.21, 1.91 |
| Mn1 | ⁵⁵Mn | +8.77 ± 0.24 | 1.78, 2.47 |

| Site | Nucleus | Quadrupole splitting (mm/s) |
| --- | --- | --- |
| Fe1 | ⁵⁷Fe | 0.16 ± <0.01 |

A contact field is the valence coupling A_tot and the core's A_1c together. The table's values are r²SCAN's, but for its last column. At Mn1 the field is (5.720 + (-8.060)) × 12.000 = -28.08 T. A negative field opposes the cell's net magnetic moment. Moments are those inside a sphere round each atom.

| Site | Moment (μB) | Valence part (T) | Core part (T) | Contact field (T) | Largest dipolar part (T) | Contact field in LAK (T) |
| --- | --- | --- | --- | --- | --- | --- |
| Cl1 | +0.074 | +4.45 | -0.26 | +4.19 ± 0.94 | +4.99 | +5.12 |
| Cl2 | +0.014 | +3.53 | -0.01 | +3.52 ± 0.30 | +2.32 | +3.82 |
| Cl3 | +0.026 | +4.07 | -0.06 | +4.01 ± 0.49 | -1.88 | +4.50 |
| Cl4 | +0.204 | +8.86 | -0.80 | +8.05 ± 2.58 | -2.75 | +10.63 |
| Cl5 | +0.121 | +5.23 | -0.47 | +4.76 ± 1.69 | +3.94 | +6.46 |
| Cl6 | +0.202 | +8.78 | -0.79 | +7.99 ± 2.54 | -2.59 | +10.54 |
| Cl7 | +0.043 | +7.07 | -0.10 | +6.97 ± 0.58 | -2.16 | +7.55 |
| Cl8 | +0.058 | +7.16 | -0.16 | +7.01 ± 0.90 | -1.94 | +7.91 |
| V1 | +1.754 | +22.62 | -31.64 | -9.02 ± 3.04 | +8.77 | -5.99 |
| Mn1 | +4.431 | +68.64 | -96.72 | -28.08 ± 7.15 | +0.37 | -20.93 |
| Fe1 | +4.105 | +80.21 | -107.46 | -27.25 ± 7.24 | -0.34 | -20.02 |

### FeCl3, a competing phase

Within 0.02 Å its space group is R-3, and its cell of 8 atoms has these vectors in Å, which fix x, y and z: a₁ = (-6.0496, 0.0000, 0.0000); a₂ = (3.0248, -5.2391, 0.0000); a₃ = (3.0248, 1.7464, 5.7956). Each atom's number in VASP's tables for this cell (a supercell has its own), its site and its fractional coordinates are:

```
  1 Cl1   0.51230 0.07806 0.23545
  2 Cl1   0.80121 0.72315 0.23545
  3 Cl1   0.84262 0.56576 0.76455
  4 Cl1   0.19879 0.27685 0.76455
  5 Cl1   0.48770 0.92194 0.76455
  6 Cl1   0.15738 0.43424 0.23545
  7 Fe1   0.66684 0.33342 0.00027
  8 Fe1   0.33316 0.66658 0.99973
```

| Site | Atoms in the cell | Neighbours (within 1.2 times either atom's nearest, as they are or scaled by covalent radii, with no atom but hydrogen between; a cation among anions lists only those) |
| --- | --- | --- |
| Cl1 | 6 | 2 Fe at 2.38 Å |
| Fe1 | 2 | 6 Cl at 2.38 Å |

The main run is in r²SCAN+U, on a 5×5×4 mesh of k-points. Its settings, its last cycles and its gradients are:

```
ENCUT = 600
LASPH = True
EDIFF = 1.6e-06
ISMEAR = 0
SIGMA = 0.03
ISPIN = 2
LDAU = True
LDAUL = -1 2
LDAUU = 0.0 2.5
METAGGA = R2SCAN
LEFG = True
LHYPERFINE = True
NGYROMAG = 1 1

       N       E                     dE             d eps       ncg     rms          rms(c)
DAV:  20    -0.741916148148E+02   -0.13642E-04   -0.24493E-06  6200   0.335E-02    0.411E-03
DAV:  21    -0.741916204631E+02   -0.56482E-05   -0.17952E-06  6400   0.334E-02    0.301E-03
DAV:  22    -0.741916192477E+02    0.12154E-05   -0.10376E-06  6016   0.271E-02
   1 F= -.74191619E+02 E0= -.74191619E+02  d E =-.664858E-82  mag=    10.0000

Electric field gradients (V/A^2)
---------------------------------------------------------------------
 ion       V_xx      V_yy      V_zz      V_xy      V_xz      V_yz
---------------------------------------------------------------------
   1     -58.328    66.181    -7.853     0.274    58.053    -0.170
   2      34.819   -26.966    -7.853   -54.055   -29.173   -50.190
   3      35.293   -27.440    -7.853    53.777   -28.881    50.360
   4      34.819   -26.966    -7.853   -54.055   -29.173   -50.190
   5     -58.328    66.181    -7.853     0.274    58.053    -0.170
   6      35.293   -27.440    -7.853    53.777   -28.881    50.360
   7       0.157     0.176    -0.332     0.013    -0.008    -0.012
   8       0.157     0.176    -0.332     0.013    -0.008    -0.012
```

For an error bar it is repeated in LAK+U, on a 5×5×4 mesh of k-points. Its settings, its last cycles and its gradients are:

```
ENCUT = 600
LASPH = True
EDIFF = 1.6e-06
ISMEAR = 0
SIGMA = 0.03
ISPIN = 2
LDAU = True
LDAUL = -1 2
LDAUU = 0.0 2.5
METAGGA = LAK
LEFG = True
LHYPERFINE = True
NGYROMAG = 1 1

       N       E                     dE             d eps       ncg     rms          rms(c)
DAV:  18    -0.625744170455E+00   -0.12577E-03   -0.52935E-05 13728   0.749E-02    0.233E-02
DAV:  19    -0.625772160913E+00   -0.27990E-04   -0.38591E-06  7432   0.566E-02    0.802E-03
DAV:  20    -0.625772810839E+00   -0.64993E-06   -0.92815E-06  8112   0.618E-02
   1 F= -.62577281E+00 E0= -.62577281E+00  d E =-.683130E-11  mag=    10.0000

Electric field gradients (V/A^2)
---------------------------------------------------------------------
 ion       V_xx      V_yy      V_zz      V_xy      V_xz      V_yz
---------------------------------------------------------------------
   1     -55.796    63.060    -7.264     0.294    54.833    -0.062
   2      33.093   -25.830    -7.264   -51.616   -27.470   -47.456
   3      33.602   -26.339    -7.263    51.319   -27.365    47.518
   4      33.093   -25.830    -7.264   -51.616   -27.470   -47.456
   5     -55.796    63.060    -7.264     0.294    54.833    -0.062
   6      33.602   -26.339    -7.263    51.319   -27.365    47.518
   7       0.300     0.314    -0.614     0.010    -0.007    -0.009
   8       0.300     0.314    -0.614     0.010    -0.007    -0.009
```

In r²SCAN, every nucleus was given a gyromagnetic ratio of 1 MHz/T, so a coupling in MHz, times half of the cell's moment of 10.000 μB, is a field in tesla.

```
Fermi contact (isotropic) hyperfine coupling parameter (MHz)
 -------------------------------------------------------------
  ion      A_pw      A_1PS     A_1AE     A_1c      A_tot
 -------------------------------------------------------------
   1      -0.114    -0.107     1.805    -0.162     1.798
   2      -0.114    -0.107     1.805    -0.162     1.798
   3      -0.114    -0.107     1.805    -0.162     1.798
   4      -0.114    -0.107     1.805    -0.162     1.798
   5      -0.114    -0.107     1.805    -0.162     1.798
   6      -0.114    -0.107     1.805    -0.162     1.798
   7      12.674    12.669    15.628   -21.476    15.633
   8      12.674    12.669    15.628   -21.476    15.633

Dipolar hyperfine coupling parameters (MHz)
 ---------------------------------------------------------------------
  ion      A_xx      A_yy      A_zz      A_xy      A_xz      A_yz
 ---------------------------------------------------------------------
   1      -0.260     0.291    -0.031    -0.002     0.341    -0.009
   2       0.155    -0.124    -0.031    -0.238    -0.178    -0.291
   3       0.152    -0.121    -0.031     0.240    -0.163     0.300
   4       0.155    -0.124    -0.031    -0.238    -0.178    -0.291
   5      -0.260     0.291    -0.031    -0.002     0.341    -0.009
   6       0.152    -0.121    -0.031     0.240    -0.163     0.300
   7       0.037     0.038    -0.075     0.000    -0.000    -0.000
   8       0.037     0.038    -0.075     0.000    -0.000    -0.000
```

In LAK, every nucleus was given a gyromagnetic ratio of 1 MHz/T, so a coupling in MHz, times half of the cell's moment of 10.000 μB, is a field in tesla.

```
Fermi contact (isotropic) hyperfine coupling parameter (MHz)
 -------------------------------------------------------------
  ion      A_pw      A_1PS     A_1AE     A_1c      A_tot
 -------------------------------------------------------------
   1      -0.109    -0.106     2.324    -0.159     2.320
   2      -0.109    -0.106     2.324    -0.159     2.320
   3      -0.109    -0.106     2.324    -0.159     2.320
   4      -0.109    -0.106     2.324    -0.159     2.320
   5      -0.109    -0.106     2.324    -0.159     2.320
   6      -0.109    -0.106     2.324    -0.159     2.320
   7      13.034    13.015    17.575   -21.971    17.594
   8      13.034    13.015    17.575   -21.971    17.594

Dipolar hyperfine coupling parameters (MHz)
 ---------------------------------------------------------------------
  ion      A_xx      A_yy      A_zz      A_xy      A_xz      A_yz
 ---------------------------------------------------------------------
   1      -0.281     0.321    -0.040    -0.001     0.340    -0.008
   2       0.172    -0.132    -0.040    -0.260    -0.177    -0.291
   3       0.170    -0.130    -0.040     0.262    -0.163     0.299
   4       0.172    -0.132    -0.040    -0.260    -0.177    -0.291
   5      -0.281     0.321    -0.040    -0.001     0.340    -0.008
   6       0.170    -0.130    -0.040     0.262    -0.163     0.299
   7       0.036     0.036    -0.072     0.000    -0.000    -0.000
   8       0.036     0.036    -0.072     0.000    -0.000    -0.000
```

At Cl1, atom 1 of the table, the tensor's principal values are 30.21, 66.18 and -96.39 V/Å². As 1 V/Å² is 10²⁰ V/m², Vzz = -9.639×10²¹ V/m², and η = |3.021 − (6.618)|/9.639 = 0.37. Its coupling is C_Q = eQVzz/h = 0.02418 × (-81.7) × (-9.639) = 19.043 MHz. At Fe1 the Mössbauer line splits by (e|QVzz|/2)√(1 + η²/3) c/Eγ = (160×10⁻³¹ × 0.033×10²¹/2) × 1.002 × c/(14.41×10³) = 0.01 mm/s.

| Site | Atoms | Vzz (10²¹ V/m²) | η |
| --- | --- | --- | --- |
| Cl1 | 6 | -9.639 ± 0.490 | 0.37 ± 0.01 |
| Fe1 | 2 | -0.033 ± 0.028 | 0.10 ± 0.06 |

| Site | Nucleus | C_Q (MHz) | Lines with no applied or hyperfine field (MHz) |
| --- | --- | --- | --- |
| Cl1 | ³⁵Cl | +19.04 ± 0.97 | 9.74 |

| Site | Nucleus | Quadrupole splitting (mm/s) |
| --- | --- | --- |
| Fe1 | ⁵⁷Fe | 0.01 ± <0.01 |

A contact field is the valence coupling A_tot and the core's A_1c together. The table's values are r²SCAN's, but for its last column. At Fe1 the field is (15.633 + (-21.476)) × 5.000 = -29.22 T. A negative field opposes the cell's net magnetic moment. Moments are those inside a sphere round each atom.

| Site | Moment (μB) | Valence part (T) | Core part (T) | Contact field (T) | Largest dipolar part (T) | Contact field in LAK (T) |
| --- | --- | --- | --- | --- | --- | --- |
| Cl1 | +0.210 | +8.99 | -0.81 | +8.18 ± 2.62 | -2.53 | +10.80 |
| Fe1 | +4.108 | +78.17 | -107.38 | -29.22 ± 7.33 | -0.38 | -21.88 |

### VCl3, a competing phase

Within 0.02 Å its space group is R-3, and its cell of 8 atoms has these vectors in Å, which fix x, y and z: a₁ = (-3.0016, 5.1989, 0.0000); a₂ = (3.0016, 5.1989, 0.0000); a₃ = (-3.0016, -1.7330, -5.7309). Each atom's number in VASP's tables for this cell (a supercell has its own), its site and its fractional coordinates are:

```
  1 Cl1   0.92210 0.50296 0.23480
  2 Cl1   0.57494 0.15690 0.23480
  3 Cl1   0.73184 0.19026 0.76520
  4 Cl1   0.42506 0.84309 0.76520
  5 Cl1   0.07790 0.49704 0.76520
  6 Cl1   0.26816 0.80974 0.23480
  7 V1    0.66664 0.66672 0.00008
  8 V1    0.33336 0.33328 0.99991
```

| Site | Atoms in the cell | Neighbours (within 1.2 times either atom's nearest, as they are or scaled by covalent radii, with no atom but hydrogen between; a cation among anions lists only those) |
| --- | --- | --- |
| Cl1 | 6 | 2 V at 2.38 Å |
| V1 | 2 | 6 Cl at 2.38 Å |

The main run is in r²SCAN+U, on a 5×5×4 mesh of k-points. Its settings, its last cycles and its gradients are:

```
ENCUT = 600
LASPH = True
EDIFF = 1.6e-06
ISMEAR = 0
SIGMA = 0.03
ISPIN = 2
LDAU = True
LDAUL = -1 2
LDAUU = 0.0 1.5
METAGGA = R2SCAN
LEFG = True
LHYPERFINE = True
NGYROMAG = 1 1

       N       E                     dE             d eps       ncg     rms          rms(c)
DAV:  18    -0.799242751891E+02   -0.53377E-05   -0.10088E-05  8632   0.434E-02    0.110E-02
DAV:  19    -0.799242771451E+02   -0.19560E-05   -0.19388E-06  4816   0.368E-02    0.458E-03
DAV:  20    -0.799242780009E+02   -0.85584E-06   -0.32439E-06  6392   0.242E-02
   1 F= -.79924278E+02 E0= -.79924278E+02  d E =-.924236E-46  mag=     4.0000

Electric field gradients (V/A^2)
---------------------------------------------------------------------
 ion       V_xx      V_yy      V_zz      V_xy      V_xz      V_yz
---------------------------------------------------------------------
   1      29.617   -36.146     6.530   -56.545    26.482    46.059
   2      29.260   -35.790     6.530    56.753    26.646   -45.963
   3     -68.682    62.152     6.530    -0.206   -53.128    -0.096
   4      29.261   -35.790     6.530    56.754    26.646   -45.963
   5      29.617   -36.147     6.530   -56.545    26.483    46.059
   6     -68.682    62.152     6.530    -0.206   -53.127    -0.095
   7     -34.578   -34.612    69.190    -0.003    -0.017    -0.004
   8     -34.578   -34.612    69.190    -0.003    -0.017    -0.004
```

For an error bar it is repeated in LAK+U, on a 5×5×4 mesh of k-points. Its settings, its last cycles and its gradients are:

```
ENCUT = 600
LASPH = True
EDIFF = 1.6e-06
ISMEAR = 0
SIGMA = 0.03
ISPIN = 2
LDAU = True
LDAUL = -1 2
LDAUU = 0.0 1.5
METAGGA = LAK
LEFG = True
LHYPERFINE = True
NGYROMAG = 1 1

       N       E                     dE             d eps       ncg     rms          rms(c)
DAV:  17    -0.143597295759E+02   -0.62455E-04   -0.14124E-04 13316   0.155E-01    0.260E-02
DAV:  18    -0.143597321001E+02   -0.25242E-05   -0.93232E-06  9448   0.437E-02    0.162E-02
DAV:  19    -0.143597334028E+02   -0.13026E-05   -0.82035E-06  6656   0.421E-02
   1 F= -.14359733E+02 E0= -.14359733E+02  d E =-.792174E-70  mag=     4.0000

Electric field gradients (V/A^2)
---------------------------------------------------------------------
 ion       V_xx      V_yy      V_zz      V_xy      V_xz      V_yz
---------------------------------------------------------------------
   1      28.302   -34.308     6.006   -53.773    25.521    44.240
   2      27.911   -33.917     6.006    54.001    25.551   -44.221
   3     -65.231    59.225     6.006    -0.226   -51.072    -0.018
   4      27.911   -33.917     6.006    54.002    25.551   -44.222
   5      28.302   -34.308     6.006   -53.773    25.522    44.240
   6     -65.231    59.224     6.006    -0.227   -51.072    -0.018
   7     -33.417   -33.459    66.876    -0.004    -0.020    -0.005
   8     -33.418   -33.459    66.876    -0.004    -0.020    -0.005
```

In r²SCAN, every nucleus was given a gyromagnetic ratio of 1 MHz/T, so a coupling in MHz, times half of the cell's moment of 4.000 μB, is a field in tesla.

```
Fermi contact (isotropic) hyperfine coupling parameter (MHz)
 -------------------------------------------------------------
  ion      A_pw      A_1PS     A_1AE     A_1c      A_tot
 -------------------------------------------------------------
   1       0.011     0.010     0.316     0.017     0.317
   2       0.011     0.010     0.316     0.017     0.317
   3       0.011     0.010     0.316     0.017     0.317
   4       0.011     0.010     0.316     0.017     0.317
   5       0.011     0.010     0.316     0.017     0.317
   6       0.011     0.010     0.316     0.017     0.317
   7      10.246    10.239    11.629   -15.641    11.635
   8      10.246    10.239    11.629   -15.641    11.635

Dipolar hyperfine coupling parameters (MHz)
 ---------------------------------------------------------------------
  ion      A_xx      A_yy      A_zz      A_xy      A_xz      A_yz
 ---------------------------------------------------------------------
   1      -0.094     0.553    -0.459     0.566    -0.096    -0.167
   2      -0.099     0.558    -0.459    -0.563    -0.096     0.167
   3       0.882    -0.422    -0.459    -0.003     0.193     0.000
   4      -0.099     0.558    -0.459    -0.563    -0.096     0.167
   5      -0.094     0.553    -0.459     0.566    -0.096    -0.167
   6       0.882    -0.422    -0.459    -0.003     0.193     0.000
   7       1.459     1.458    -2.917    -0.000    -0.000    -0.000
   8       1.459     1.458    -2.917    -0.000    -0.000    -0.000
```

In LAK, every nucleus was given a gyromagnetic ratio of 1 MHz/T, so a coupling in MHz, times half of the cell's moment of 4.000 μB, is a field in tesla.

```
Fermi contact (isotropic) hyperfine coupling parameter (MHz)
 -------------------------------------------------------------
  ion      A_pw      A_1PS     A_1AE     A_1c      A_tot
 -------------------------------------------------------------
   1       0.009     0.007     0.371     0.012     0.373
   2       0.009     0.007     0.371     0.012     0.373
   3       0.009     0.007     0.371     0.012     0.373
   4       0.009     0.007     0.371     0.012     0.373
   5       0.009     0.007     0.371     0.012     0.373
   6       0.009     0.007     0.371     0.012     0.373
   7      10.303    10.301    13.071   -15.704    13.073
   8      10.303    10.301    13.071   -15.704    13.073

Dipolar hyperfine coupling parameters (MHz)
 ---------------------------------------------------------------------
  ion      A_xx      A_yy      A_zz      A_xy      A_xz      A_yz
 ---------------------------------------------------------------------
   1      -0.060     0.520    -0.460     0.508    -0.085    -0.146
   2      -0.065     0.524    -0.460    -0.505    -0.084     0.147
   3       0.815    -0.355    -0.460    -0.003     0.169    -0.000
   4      -0.065     0.524    -0.460    -0.505    -0.084     0.147
   5      -0.060     0.520    -0.460     0.508    -0.085    -0.146
   6       0.815    -0.355    -0.460    -0.003     0.169    -0.000
   7       1.382     1.382    -2.764    -0.000    -0.000    -0.000
   8       1.382     1.382    -2.764    -0.000    -0.000    -0.000
```

At Cl1, atom 1 of the table, the tensor's principal values are 34.02, 62.15 and -96.16 V/Å². As 1 V/Å² is 10²⁰ V/m², Vzz = -9.616×10²¹ V/m², and η = |3.402 − (6.215)|/9.616 = 0.29. Its coupling is C_Q = eQVzz/h = 0.02418 × (-81.7) × (-9.616) = 18.997 MHz.

| Site | Atoms | Vzz (10²¹ V/m²) | η |
| --- | --- | --- | --- |
| Cl1 | 6 | -9.616 ± 0.429 | 0.29 ± <0.01 |
| V1 | 2 | +6.919 ± 0.231 | 0.00 ± <0.01 |

| Site | Nucleus | C_Q (MHz) | Lines with no applied or hyperfine field (MHz) |
| --- | --- | --- | --- |
| Cl1 | ³⁵Cl | +19.00 ± 0.85 | 9.63 |
| V1 | ⁵¹V | -8.70 ± 0.29 | 0.62, 1.24, 1.86 |

A contact field is the valence coupling A_tot and the core's A_1c together. The table's values are r²SCAN's, but for its last column. At V1 the field is (11.635 + (-15.641)) × 2.000 = -8.01 T. A negative field opposes the cell's net magnetic moment. Moments are those inside a sphere round each atom.

| Site | Moment (μB) | Valence part (T) | Core part (T) | Contact field (T) | Largest dipolar part (T) | Contact field in LAK (T) |
| --- | --- | --- | --- | --- | --- | --- |
| Cl1 | -0.004 | +0.63 | +0.03 | +0.67 ± 0.10 | +1.82 | +0.77 |
| V1 | +1.747 | +23.27 | -31.28 | -8.01 ± 2.75 | -5.83 | -5.26 |

### MnCl2, a competing phase

Within 0.02 Å its space group is R-3m, and its cell of 3 atoms has these vectors in Å, which fix x, y and z: a₁ = (-1.8334, 3.1755, 0.0000); a₂ = (1.8334, 3.1755, 0.0000); a₃ = (-1.8334, -1.0585, -5.8135). Each atom's number in VASP's tables for this cell (a supercell has its own), its site and its fractional coordinates are:

```
  1 Cl1   0.25368 0.49263 0.23895
  2 Cl1   0.74632 0.50737 0.76105
  3 Mn1   0.00000 0.00000 0.00000
```

| Site | Atoms in the cell | Neighbours (within 1.2 times either atom's nearest, as they are or scaled by covalent radii, with no atom but hydrogen between; a cation among anions lists only those) |
| --- | --- | --- |
| Cl1 | 2 | 3 Mn at 2.53 Å |
| Mn1 | 1 | 6 Cl at 2.53 Å |

The main run is in r²SCAN+U, on a 7×8×4 mesh of k-points. Its settings, its last cycles and its gradients are:

```
ENCUT = 600
LASPH = True
EDIFF = 6e-07
ISMEAR = 0
SIGMA = 0.03
ISPIN = 2
LDAU = True
LDAUL = -1 2
LDAUU = 0.0 1.7
METAGGA = R2SCAN
LEFG = True
LHYPERFINE = True
NGYROMAG = 1 1

       N       E                     dE             d eps       ncg     rms          rms(c)
DAV:  20    -0.329028334773E+02    0.80216E-06   -0.19463E-07  6688   0.848E-03    0.622E-04
DAV:  21    -0.329028343697E+02   -0.89239E-06   -0.13138E-07  6584   0.138E-02    0.674E-04
DAV:  22    -0.329028348328E+02   -0.46308E-06   -0.47294E-08  6336   0.106E-02
   1 F= -.32902835E+02 E0= -.32902835E+02  d E =-.126566E-35  mag=     5.0000

Electric field gradients (V/A^2)
---------------------------------------------------------------------
 ion       V_xx      V_yy      V_zz      V_xy      V_xz      V_yz
---------------------------------------------------------------------
   1      10.189    10.188   -20.377     0.000     0.000     0.000
   2      10.189    10.188   -20.377     0.000     0.000     0.000
   3      -3.685    -3.691     7.376    -0.001    -0.001    -0.000
```

For an error bar it is repeated in LAK+U, on a 7×8×4 mesh of k-points. Its settings, its last cycles and its gradients are:

```
ENCUT = 600
LASPH = True
EDIFF = 6e-07
ISMEAR = 0
SIGMA = 0.03
ISPIN = 2
LDAU = True
LDAUL = -1 2
LDAUU = 0.0 1.7
METAGGA = LAK
LEFG = True
LHYPERFINE = True
NGYROMAG = 1 1

       N       E                     dE             d eps       ncg     rms          rms(c)
DAV:  19    -0.420528749706E+01   -0.15700E-04   -0.74865E-07 11192   0.247E-02    0.295E-03
DAV:  20    -0.420528416699E+01    0.33301E-05   -0.18972E-07  7064   0.127E-02    0.109E-03
DAV:  21    -0.420528399902E+01    0.16797E-06   -0.17157E-07  6592   0.711E-03
   1 F= -.42052840E+01 E0= -.42052840E+01  d E =-.196969E-40  mag=     5.0000

Electric field gradients (V/A^2)
---------------------------------------------------------------------
 ion       V_xx      V_yy      V_zz      V_xy      V_xz      V_yz
---------------------------------------------------------------------
   1       9.847     9.847   -19.694     0.000     0.000     0.000
   2       9.847     9.847   -19.694     0.000     0.000     0.000
   3      -2.696    -2.703     5.398    -0.001    -0.001    -0.000
```

In r²SCAN, every nucleus was given a gyromagnetic ratio of 1 MHz/T, so a coupling in MHz, times half of the cell's moment of 5.000 μB, is a field in tesla.

```
Fermi contact (isotropic) hyperfine coupling parameter (MHz)
 -------------------------------------------------------------
  ion      A_pw      A_1PS     A_1AE     A_1c      A_tot
 -------------------------------------------------------------
   1      -0.079    -0.076     4.081    -0.088     4.078
   2      -0.079    -0.076     4.081    -0.088     4.078
   3      23.430    23.431    27.325   -38.846    27.325

Dipolar hyperfine coupling parameters (MHz)
 ---------------------------------------------------------------------
  ion      A_xx      A_yy      A_zz      A_xy      A_xz      A_yz
 ---------------------------------------------------------------------
   1      -0.016    -0.016     0.032     0.000    -0.000     0.000
   2      -0.016    -0.016     0.032     0.000    -0.000     0.000
   3       0.111     0.111    -0.223    -0.000     0.000    -0.000
```

In LAK, every nucleus was given a gyromagnetic ratio of 1 MHz/T, so a coupling in MHz, times half of the cell's moment of 5.000 μB, is a field in tesla.

```
Fermi contact (isotropic) hyperfine coupling parameter (MHz)
 -------------------------------------------------------------
  ion      A_pw      A_1PS     A_1AE     A_1c      A_tot
 -------------------------------------------------------------
   1      -0.087    -0.088     4.564    -0.106     4.565
   2      -0.087    -0.088     4.564    -0.106     4.565
   3      23.599    23.590    30.292   -38.936    30.301

Dipolar hyperfine coupling parameters (MHz)
 ---------------------------------------------------------------------
  ion      A_xx      A_yy      A_zz      A_xy      A_xz      A_yz
 ---------------------------------------------------------------------
   1       0.019     0.019    -0.038     0.000     0.000     0.000
   2       0.019     0.019    -0.038     0.000     0.000     0.000
   3       0.129     0.129    -0.258    -0.000     0.000    -0.000
```

At Mn1, atom 3 of the table, the tensor's principal values are -3.68, -3.69 and 7.38 V/Å². As 1 V/Å² is 10²⁰ V/m², Vzz = 0.738×10²¹ V/m², and η = |-0.368 − (-0.369)|/0.738 = 0.00. Its coupling is C_Q = eQVzz/h = 0.02418 × (330) × (0.738) = 5.886 MHz.

| Site | Atoms | Vzz (10²¹ V/m²) | η |
| --- | --- | --- | --- |
| Cl1 | 2 | -2.038 ± 0.068 | 0.00 ± <0.01 |
| Mn1 | 1 | +0.738 ± 0.198 | 0.00 ± <0.01 |

| Site | Nucleus | C_Q (MHz) | Lines with no applied or hyperfine field (MHz) |
| --- | --- | --- | --- |
| Cl1 | ³⁵Cl | +4.03 ± 0.13 | 2.01 |
| Mn1 | ⁵⁵Mn | +5.89 ± 1.58 | 0.88, 1.77 |

A contact field is the valence coupling A_tot and the core's A_1c together. The table's values are r²SCAN's, but for its last column. At Mn1 the field is (27.325 + (-38.846)) × 2.500 = -28.80 T. A negative field opposes the cell's net magnetic moment. Moments are those inside a sphere round each atom.

| Site | Moment (μB) | Valence part (T) | Core part (T) | Contact field (T) | Largest dipolar part (T) | Contact field in LAK (T) |
| --- | --- | --- | --- | --- | --- | --- |
| Cl1 | +0.084 | +10.20 | -0.22 | +9.98 ± 1.17 | +0.08 | +11.15 |
| Mn1 | +4.507 | +68.31 | -97.11 | -28.80 ± 7.21 | -0.56 | -21.59 |

### Mössbauer parameters from our DFT code

A Mössbauer spectrum senses three things at a nucleus. The electrons' density there moves the centre of the lines, which is the isomer shift. An electric field gradient splits them through the nucleus's quadrupole moment, and a magnetic field splits them through its magnetic moment.

The VASP runs don't give the electrons' total density at a nucleus, so a second plane-wave program, our DFT code, was given the same cell and atomic positions for F3-11, F3-1 and FeCl3. It was set to use r²SCAN and HSE06, a cutoff of 500 eV, Gaussian smearing and no spin–orbit coupling, with the atoms held still. Its PAW datasets are its own defaults, not VASP's. It was given no Hubbard U, since a value found for VASP doesn't carry over to it, so for F3-11, F3-1 and FeCl3 the two programs also differ in that. Spins in F3-11, F3-1 and FeCl3 were collinear and started from the same moments as in VASP's runs for the field gradients.

Our DFT code returns values at every nucleus. Those at Fe, which this study treats as a Mössbauer element, are listed below, rounded and with the atoms numbered as in VASP's tables. The column 'density' is the electrons' density at the nucleus in e/Å³. The column 'spin' is the density of spin-up minus spin-down electrons there, inner shells included, in the same unit, and 'moment' is the atom's spin moment in μB. The last six columns are the Cartesian components of the electric field gradient in 10²¹ V/m².

```
F3-11, r²SCAN, 3×2×2 k-points, smearing of 0.03 eV
warnings on these values: stability_check_not_made
atom site       density      spin  moment       xx       yy       zz       xy       xz       yz
  41 Fe1     100466.846   -2.6417   3.964    2.045   -3.533    1.488    0.974   -0.084   -0.952
  42 Fe2     100466.388   -2.5995   3.962   -0.403    0.608   -0.205   -0.573    0.523    0.419
  43 Fe3     100466.855   -2.5918   3.964    2.163   -3.534    1.371    0.937   -0.010   -1.004
  44 Fe4     100466.719   -2.3560   3.975    0.091    1.269   -1.360   -0.721    1.428    0.625

F3-11, HSE06, 2×1×1 k-points, smearing of 0.03 eV
warnings on these values: stability_check_not_made
atom site       density      spin  moment       xx       yy       zz       xy       xz       yz
  41 Fe1     100461.439   -5.1007   4.093    2.177   -3.676    1.500    1.008   -0.100   -0.984
  42 Fe2     100460.985   -5.1132   4.092   -0.402    0.542   -0.140   -0.635    0.475    0.428
  43 Fe3     100461.449   -5.0648   4.095    2.289   -3.664    1.374    0.972   -0.039   -1.028
  44 Fe4     100461.264   -4.9055   4.103    0.021    1.183   -1.204   -0.774    1.293    0.586
```

```
F3-1, r²SCAN, 4×3×2 k-points, smearing of 0.03 eV
warnings on these values: stability_check_not_made
atom site       density      spin  moment       xx       yy       zz       xy       xz       yz
  21 Fe1     100466.021    3.1671  -3.946   -0.501    0.652   -0.151   -0.111    0.505    0.691
  22 Fe1     100466.021    3.1671  -3.946   -0.501    0.652   -0.151   -0.111    0.505    0.691

F3-1, HSE06, 4×3×2 k-points, smearing of 0.03 eV
warnings on these values: stability_check_not_made
atom site       density      spin  moment       xx       yy       zz       xy       xz       yz
  21 Fe1     100460.948    5.5576  -4.088   -0.362    0.659   -0.297   -0.230    0.430    0.432
  22 Fe1     100460.948    5.5576  -4.088   -0.362    0.659   -0.297   -0.230    0.430    0.432
```

```
FeCl3, r²SCAN, 4×4×3 k-points, smearing of 0.03 eV
warnings on these values: symmetry_narrowed_by_mesh, stability_check_not_made
atom site       density      spin  moment       xx       yy       zz       xy       xz       yz
   7 Fe1     100466.420   -2.9329   3.973    0.020    0.023   -0.043    0.000    0.000    0.000
   8 Fe1     100466.420   -2.9329   3.973    0.020    0.023   -0.043    0.000    0.000    0.000

FeCl3, HSE06, 4×4×3 k-points, smearing of 0.03 eV
warnings on these values: symmetry_narrowed_by_mesh, stability_check_not_made
atom site       density      spin  moment       xx       yy       zz       xy       xz       yz
   7 Fe1     100461.059   -5.3232   4.102    0.002    0.004   -0.006    0.000    0.000    0.000
   8 Fe1     100461.059   -5.3232   4.102    0.002    0.004   -0.006    0.000    0.000    0.000
```

The warning stability_check_not_made means that the run didn't test whether a lower electronic state lies close to the one that it found. The warning symmetry_narrowed_by_mesh means that the k-mesh has less symmetry than the crystal and the electrons take the mesh's, so like atoms can differ and a gradient can gain parts that the crystal's symmetry forbids.

Where a site has several atoms, its value is their mean. Where r²SCAN gives a and HSE06 gives b, the result is (a + b)/2 ± |a − b|/2. That ± shows how much the choice of functional matters, together with the k-mesh where the two runs' meshes differ. It leaves out any error that both runs share, such as from the structure or from the atoms' vibrations.

The isomer shift between two sites of one isotope is δ = α Δρ, where Δρ is the difference between the electrons' densities at their nuclei. The factor α depends on how the nucleus's size changes when it is excited, and can have either sign. These runs don't give α, so no shift is stated in mm/s, and whether a spectrometer would resolve two sites is left open. The ratios between one element's differences in density are still those between its differences in isomer shift. A measured line also moves with the atoms' vibrations (the second-order Doppler shift), which isn't included.

Nearly all of the density at a nucleus comes from the innermost shells, which bonding hardly changes, and its total depends on the functional. So a difference is only taken within one functional, from a calculated site that serves as the element's zero. The zero for Fe is Fe1 of FeCl3. There r²SCAN's total minus HSE06's is 100466.420 − 100461.059 = +5.361 e/Å³.

| Phase | Site | Atoms | r²SCAN | HSE06 | Density difference Δρ (e/Å³) |
| --- | --- | --- | --- | --- | --- |
| F3-11 | Fe1 | 1 | 100466.846 − 100466.420 = +0.426 | 100461.439 − 100461.059 = +0.380 | +0.40 ± 0.02 |
| F3-11 | Fe2 | 1 | 100466.388 − 100466.420 = -0.032 | 100460.985 − 100461.059 = -0.074 | -0.05 ± 0.02 |
| F3-11 | Fe3 | 1 | 100466.855 − 100466.420 = +0.435 | 100461.449 − 100461.059 = +0.390 | +0.41 ± 0.02 |
| F3-11 | Fe4 | 1 | 100466.719 − 100466.420 = +0.299 | 100461.264 − 100461.059 = +0.205 | +0.25 ± 0.05 |
| F3-1 | Fe1 | 2 | 100466.021 − 100466.420 = -0.399 | 100460.948 − 100461.059 = -0.111 | -0.26 ± 0.14 |
| FeCl3 | Fe1 | 2 | 100466.420 − 100466.420 = +0.000 | 100461.059 − 100461.059 = +0.000 | 0 (by definition) |

Among the sites of Fe in F3-11, Fe2 and Fe3 lie farthest apart in density, and so in isomer shift. Their difference is 100466.388 − 100466.855 = -0.467 e/Å³ in r²SCAN and 100460.985 − 100461.449 = -0.464 e/Å³ in HSE06, or -0.47 ± <0.01 e/Å³. Between F3-11 and a competing phase, the two sites of Fe in the table that an isomer shift would separate least are Fe2 of F3-11 and Fe1 of FeCl3. Their difference is 100466.388 − 100466.420 = -0.032 e/Å³ in r²SCAN and 100460.985 − 100461.059 = -0.074 e/Å³ in HSE06, or -0.05 ± 0.02 e/Å³.

The field gradient sets the quadrupole splitting, and our DFT code's is a second program's value to set beside VASP's. Each atom's tensor above is diagonalised by itself, and the site's eigenvalues are named so that |Vzz| ≥ |Vyy| ≥ |Vxx|. The asymmetry is η = (Vxx − Vyy)/Vzz. It is left out where |Vzz| is under 0.05 × 10²¹ V/m², since it is then a ratio of two nearly vanishing numbers. The eigenvalues are in 10²¹ V/m².

| Phase | Site | Functional | Vxx | Vyy | Vzz | η |
| --- | --- | --- | --- | --- | --- | --- |
| F3-11 | Fe1 | r²SCAN | +1.560 | +2.298 | -3.858 | (1.560 − 2.298)/(-3.858) = 0.191 |
| F3-11 | Fe1 | HSE06 | +1.579 | +2.432 | -4.010 | (1.579 − 2.432)/(-4.010) = 0.213 |
| F3-11 | Fe2 | r²SCAN | +0.226 | +0.900 | -1.126 | (0.226 − 0.900)/(-1.126) = 0.599 |
| F3-11 | Fe2 | HSE06 | +0.220 | +0.897 | -1.116 | (0.220 − 0.897)/(-1.116) = 0.607 |
| F3-11 | Fe3 | r²SCAN | +1.523 | +2.348 | -3.871 | (1.523 − 2.348)/(-3.871) = 0.213 |
| F3-11 | Fe3 | HSE06 | +1.521 | +2.486 | -4.008 | (1.521 − 2.486)/(-4.008) = 0.241 |
| F3-11 | Fe4 | r²SCAN | +0.847 | +1.612 | -2.460 | (0.847 − 1.612)/(-2.460) = 0.311 |
| F3-11 | Fe4 | HSE06 | +0.693 | +1.571 | -2.265 | (0.693 − 1.571)/(-2.265) = 0.388 |
| F3-1 | Fe1 | r²SCAN | -0.043 | -1.024 | +1.067 | (-0.043 − (-1.024))/1.067 = 0.919 |
| F3-1 | Fe1 | HSE06 | +0.071 | +0.829 | -0.900 | (0.071 − 0.829)/(-0.900) = 0.842 |
| FeCl3 | Fe1 | r²SCAN | +0.020 | +0.023 | -0.043 | none |
| FeCl3 | Fe1 | HSE06 | +0.002 | +0.004 | -0.006 | none |

At Fe1 of F3-1 the two runs give Vzz opposite signs, so both values are kept in place of a mean. Taken together, the runs give these gradients.

| Phase | Site | Atoms | Vzz (10²¹ V/m²) | η |
| --- | --- | --- | --- | --- |
| F3-11 | Fe1 | 1 | -3.93 ± 0.08 | 0.20 ± 0.01 |
| F3-11 | Fe2 | 1 | -1.12 ± <0.01 | 0.60 ± <0.01 |
| F3-11 | Fe3 | 1 | -3.94 ± 0.07 | 0.23 ± 0.01 |
| F3-11 | Fe4 | 1 | -2.36 ± 0.10 | 0.35 ± 0.04 |
| F3-1 | Fe1 | 2 | +1.07 (r²SCAN), -0.90 (HSE06) | 0.92 (r²SCAN), 0.84 (HSE06) |
| FeCl3 | Fe1 | 2 | -0.02 ± 0.02 | none |

A spin density s at the nucleus makes the Fermi contact field B = (2/3) μ₀ μB s, which splits the lines magnetically while the spins are ordered. With SciPy's physical constants, 1 e/Å³ gives (2/3) × 1.25664×10⁻⁶ T m/A × 9.27401×10⁻²⁴ A m² × 10³⁰ m⁻³ = 7.769 T. Where a site's atoms have moments of at least 0.5 μB in every run, s is multiplied by the sign of the atom's moment, so that a negative field opposes that moment.

| Phase | Site | Atoms | Cell's starting spins | r²SCAN | HSE06 | Contact field (T) |
| --- | --- | --- | --- | --- | --- | --- |
| F3-11 | Fe1 | 1 | parallel | 7.769 × (-2.6417) = -20.52 | 7.769 × (-5.1007) = -39.63 | -30.1 ± 9.6 |
| F3-11 | Fe2 | 1 | parallel | 7.769 × (-2.5995) = -20.20 | 7.769 × (-5.1132) = -39.72 | -30.0 ± 9.8 |
| F3-11 | Fe3 | 1 | parallel | 7.769 × (-2.5918) = -20.14 | 7.769 × (-5.0648) = -39.35 | -29.7 ± 9.6 |
| F3-11 | Fe4 | 1 | parallel | 7.769 × (-2.3560) = -18.30 | 7.769 × (-4.9055) = -38.11 | -28.2 ± 9.9 |
| F3-1 | Fe1 | 2 | opposed | 7.769 × (-3.1671) = -24.61 | 7.769 × (-5.5576) = -43.18 | -33.9 ± 9.3 |
| FeCl3 | Fe1 | 2 | parallel | 7.769 × (-2.9329) = -22.79 | 7.769 × (-5.3232) = -41.36 | -32.1 ± 9.3 |

This is only the contact part of the hyperfine field. A measured splitting also holds the orbital and dipolar parts, which aren't included here. For F3-1 our DFT code started from opposed spins, whereas VASP's hyperfine runs started from parallel ones, so the two programs' fields can differ in what an atom's neighbours add.

### Pictures

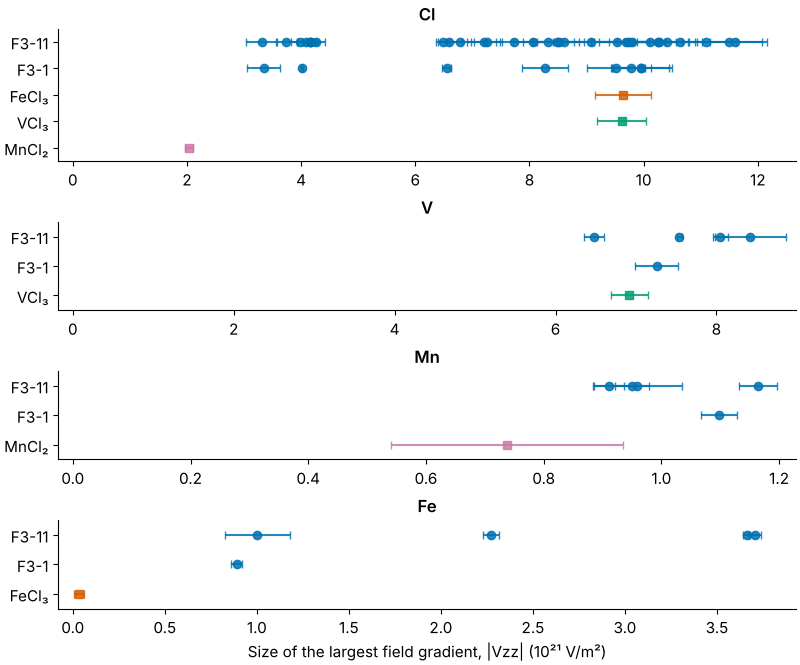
The size of the largest principal field gradient, |Vzz|, at each site of MnVFeCl8 (F3), as circles, and of its competing phases, as squares, in VASP's r²SCAN+U. A bar is the change to LAK. Each element has its own scale.

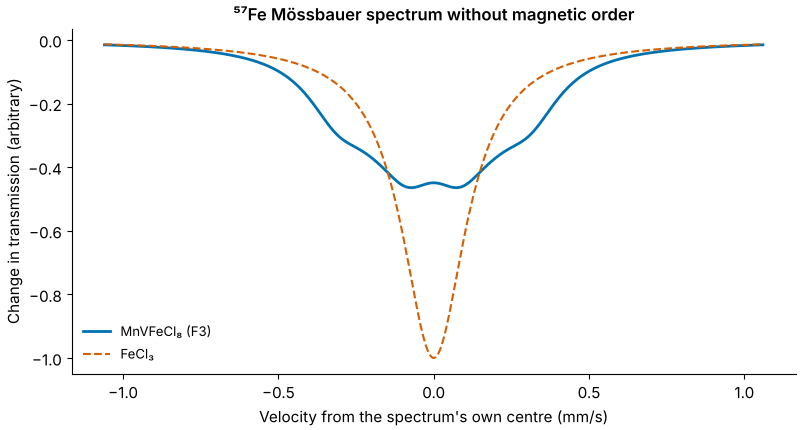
The ⁵⁷Fe Mössbauer spectrum of a powder with no static magnetic field, from VASP's gradients in r²SCAN+U. Lines are drawn 0.25 mm/s wide. Isomer shifts aren't drawn, so every site is centred on zero.


Each is the whole time from the start to the converged result. Like runs can differ several times over from one machine to another.

```
Our DFT code, r²SCAN, densities at the nuclei, MnVFeCl8 (F3-11), 44 atoms, 500 eV, 3×2×2 k-points: 11.8 min on 16 virtual CPU cores (Intel(R) Xeon(R) Processor @ 2.50GHz)
Our DFT code, HSE06, densities at the nuclei, MnVFeCl8 (F3-11), 44 atoms, 500 eV, 2×1×1 k-points: 47.0 min on 16 virtual CPU cores (Intel(R) Xeon(R) Processor)
Our DFT code, r²SCAN, densities at the nuclei, MnVFeCl8 (F3-1), 22 atoms, 500 eV, 4×3×2 k-points: 0.60 min on 16 virtual CPU cores (Intel(R) Xeon(R) Processor @ 2.30GHz)
Our DFT code, HSE06, densities at the nuclei, MnVFeCl8 (F3-1), 22 atoms, 500 eV, 4×3×2 k-points: 24.1 min on 16 virtual CPU cores (Intel(R) Xeon(R) Processor)
Our DFT code, r²SCAN, densities at the nuclei, FeCl3, 8 atoms, 500 eV, 4×4×3 k-points: 0.10 min on 16 virtual CPU cores (Intel(R) Xeon(R) Processor @ 2.30GHz)
Our DFT code, HSE06, densities at the nuclei, FeCl3, 8 atoms, 500 eV, 4×4×3 k-points: 1.1 min on 16 virtual CPU cores (Intel(R) Xeon(R) Processor)
```

Further known sources of error: the PAW files or their frozen cores.

## Valence photoemission of MnVFeCl8, polymorph F3

An X-ray ejects a valence electron from close to a nucleus, where its orbital is much as in the free atom. So the spectrum is the density of filled states, with each element's s, p, d and f parts weighted by that atomic shell's cross-section: I(E) = Σ (σ/s) × D(E), with s the share that is explained below. The weights fall at different rates as the photons harden, so two photon energies tell the orbitals apart.

The states are from r²SCAN+U, at a cutoff of 500 eV, on the structure that r²SCAN+rVV10 relaxed, and are repeated in LAK, a meta-GGA of another design, for an error bar. Their energies are Kohn–Sham levels, which put localised bands at too small a binding energy. Spin–orbit splitting, satellites, lifetimes and the angle of emission are left out. Spectra are broadened to 0.6 eV at half height.

A cross-section is for a whole electron, while D(E) counts only the part of each state that lies inside the atoms' spheres. So each cross-section is divided by the share of the free atom's orbital that lies inside the same sphere. That is rough where the share is small, as for a cation's empty outer shells.

Nothing bound by more than 34 eV is shown.

Orderings of polymorph F3: F3-11, P1, 44 atoms, standing for orderings with 64% of the polymorph's weight at 300 K; F3-1, P-1, 22 atoms, standing for orderings with 36% of the polymorph's weight at 300 K.

Spins in F3-11 are parallel (ferromagnetic), as relaxed, which need not be the lowest order; in F3-1 are collinear and opposed, the lowest order found in this cell; in FeCl3 are parallel (ferromagnetic), as relaxed, which need not be the lowest order; in VCl3 are parallel (ferromagnetic), as relaxed, which need not be the lowest order; in MnCl2 are parallel (ferromagnetic), as relaxed, which need not be the lowest order. The atoms of F3-1 stay where they were relaxed with parallel spins, and ± leaves out relaxing them again. U − J is 1.5 eV on V (set by half of HSE06's gap), 1.7 eV on Mn (set by HSE06's moment) and 2.5 eV on Fe (set by HSE06's moment), in r²SCAN and LAK alike. The orbitals' filling isn't controlled, so a shell that can be filled in several ways need not be in the lowest, or in the same one in every run.

For reference, FeCl3, VCl3 and MnCl2 are relaxed in the same way and put through the same calculation. They made up the lowest mixture of competing phases at 0 K in the learned potential of the structure search. DFT may favour another mixture, so a sample that split could hold other phases, with other spectra.

The cross-sections are calculated for free atoms in their ground configurations, in the Hartree–Fock–Slater model, without relativity. For each electron of a shell l they are σ = (4π²αω/3)[l R(l − 1)² + (l + 1) R(l + 1)²]/(2l + 1), with R the radial dipole integral to the continuum. Each orbital is given the cross-section of the element's outermost shell of that kind. Where the filled s or p shell beneath is in the valence too, states within 6 eV of that deep band's peak are given the deep shell's cross-section instead. A d or f part with no such shell in the valence is mostly the neighbours' tails, and gets no weight.

| Shell | Level in the free atom (eV) | Barns per electron at 1.5 keV | Barns per electron at 6 keV | Radius set for the sphere (Å) | Share inside it |
| --- | --- | --- | --- | --- | --- |
| Cl 3s | -24.7 | 1230 | 44.4 | 1.1 | 0.851 |
| Cl 3p | -12.3 | 378 | 3.89 | 1.1 | 0.719 |
| V 4s | -6.6 | 262 | 11.9 | 1.45 | 0.361 |
| V 4p | -3.5 | 66.4 | 1 | 1.45 | 0.122 |
| V 3d | -9.8 | 137 | 0.454 | 1.45 | 0.957 |
| Mn 4s | -7.2 | 308 | 14.9 | 1.39 | 0.402 |
| Mn 4p | -3.6 | 81 | 1.36 | 1.39 | 0.135 |
| Mn 3d | -12.1 | 278 | 1.03 | 1.39 | 0.973 |
| Fe 4s | -7.4 | 330 | 16.4 | 1.32 | 0.387 |
| Fe 4p | -3.6 | 87.4 | 1.55 | 1.32 | 0.124 |
| Fe 3d | -13.1 | 379 | 1.48 | 1.32 | 0.974 |

### MnVFeCl8, polymorph F3, ordering F3-11

In r²SCAN+U, on a 4×3×2 mesh, the highest filled level is at 2.0586 eV. The settings and the last cycles are below, and then, as a sample of VASP's projections, those of the highest filled band of spin up at the first k-point. The atoms are 32 Cl, 4 V, 4 Mn, 4 Fe, in that order.

```
ENCUT = 500
ISMEAR = 0
SIGMA = 0.03
ISPIN = 2
LDAU = True
LDAUL = -1 2 2 2
LDAUU = 0.0 1.5 1.7 2.5
METAGGA = R2SCAN
LORBIT = 1
RWIGS = 1.1 1.45 1.39 1.32

       N       E                     dE             d eps       ncg     rms          rms(c)
DAV:  45    -0.438931325543E+03   -0.76589E-04   -0.40973E-05 10744   0.628E-02    0.755E-02
DAV:  46    -0.438931348522E+03   -0.22979E-04   -0.23449E-05 10064   0.443E-02
   1 F= -.43893135E+03 E0= -.43893135E+03  d E =-.293223E-74  mag=    48.0002

band   224 # energy    2.03714221 # occ.  1.00000000
ion      s     py     pz     px    dxy    dyz    dz2    dxz  x2-y2  fy3x2   fxyz   fyz2    fz3   fxz2   fzx2    fx3    tot
    1  0.000  0.000  0.002  0.000  0.000  0.000  0.000  0.000  0.000  0.000  0.000  0.000  0.000  0.000  0.000  0.000  0.003
    2  0.000  0.000  0.001  0.002  0.000  0.000  0.000  0.000  0.000  0.000  0.000  0.000  0.000  0.000  0.000  0.000  0.004
    3  0.000  0.000  0.022  0.026  0.000  0.000  0.000  0.000  0.000  0.000  0.000  0.000  0.000  0.000  0.000  0.000  0.049
    4  0.000  0.001  0.039  0.002  0.000  0.000  0.000  0.000  0.000  0.000  0.000  0.000  0.000  0.000  0.000  0.000  0.043
    5  0.000  0.000  0.000  0.000  0.000  0.000  0.000  0.000  0.000  0.000  0.000  0.000  0.000  0.000  0.000  0.000  0.000
    6  0.000  0.007  0.000  0.001  0.000  0.000  0.000  0.000  0.000  0.000  0.000  0.000  0.000  0.000  0.000  0.000  0.008
    7  0.000  0.000  0.002  0.001  0.000  0.000  0.000  0.000  0.000  0.000  0.000  0.000  0.000  0.000  0.000  0.000  0.003
    8  0.000  0.000  0.001  0.001  0.000  0.000  0.000  0.000  0.000  0.000  0.000  0.000  0.000  0.000  0.000  0.000  0.002
    9  0.000  0.000  0.001  0.001  0.000  0.000  0.000  0.000  0.000  0.000  0.000  0.000  0.000  0.000  0.000  0.000  0.003
   10  0.000  0.000  0.000  0.000  0.000  0.000  0.000  0.000  0.000  0.000  0.000  0.000  0.000  0.000  0.000  0.000  0.000
   11  0.000  0.000  0.000  0.002  0.000  0.000  0.000  0.000  0.000  0.000  0.000  0.000  0.000  0.000  0.000  0.000  0.002
   12  0.000  0.001  0.001  0.001  0.000  0.000  0.000  0.000  0.000  0.000  0.000  0.000  0.000  0.000  0.000  0.000  0.003
   13  0.000  0.000  0.000  0.000  0.000  0.000  0.000  0.000  0.000  0.000  0.000  0.000  0.000  0.000  0.000  0.000  0.000
   14  0.000  0.000  0.001  0.000  0.000  0.000  0.000  0.000  0.000  0.000  0.000  0.000  0.000  0.000  0.000  0.000  0.001
   15  0.000  0.000  0.010  0.010  0.000  0.000  0.000  0.000  0.000  0.000  0.000  0.000  0.000  0.000  0.000  0.000  0.020
   16  0.000  0.000  0.018  0.004  0.000  0.000  0.000  0.000  0.000  0.000  0.000  0.000  0.000  0.000  0.000  0.000  0.022
   17  0.000  0.000  0.001  0.000  0.000  0.000  0.000  0.000  0.000  0.000  0.000  0.000  0.000  0.000  0.000  0.000  0.002
   18  0.000  0.000  0.002  0.003  0.000  0.000  0.000  0.000  0.000  0.000  0.000  0.000  0.000  0.000  0.000  0.000  0.005
   19  0.000  0.000  0.015  0.033  0.000  0.000  0.000  0.000  0.000  0.000  0.000  0.000  0.000  0.000  0.000  0.000  0.049
   20  0.000  0.000  0.039  0.004  0.000  0.000  0.000  0.000  0.000  0.000  0.000  0.000  0.000  0.000  0.000  0.000  0.044
   21  0.000  0.000  0.000  0.000  0.000  0.000  0.000  0.000  0.000  0.000  0.000  0.000  0.000  0.000  0.000  0.000  0.000
   22  0.000  0.005  0.000  0.000  0.000  0.000  0.000  0.000  0.000  0.000  0.000  0.000  0.000  0.000  0.000  0.000  0.006
   23  0.000  0.000  0.001  0.002  0.000  0.000  0.000  0.000  0.000  0.000  0.000  0.000  0.000  0.000  0.000  0.000  0.002
   24  0.000  0.000  0.001  0.001  0.000  0.000  0.000  0.000  0.000  0.000  0.000  0.000  0.000  0.000  0.000  0.000  0.002
   25  0.000  0.000  0.000  0.001  0.000  0.000  0.000  0.000  0.000  0.000  0.000  0.000  0.000  0.000  0.000  0.000  0.001
   26  0.000  0.000  0.001  0.000  0.000  0.000  0.000  0.000  0.000  0.000  0.000  0.000  0.000  0.000  0.000  0.000  0.001
   27  0.000  0.000  0.000  0.003  0.000  0.000  0.000  0.000  0.000  0.000  0.000  0.000  0.000  0.000  0.000  0.000  0.003
   28  0.000  0.001  0.000  0.001  0.000  0.000  0.000  0.000  0.000  0.000  0.000  0.000  0.000  0.000  0.000  0.000  0.003
   29  0.000  0.000  0.001  0.000  0.000  0.000  0.000  0.000  0.000  0.000  0.000  0.000  0.000  0.000  0.000  0.000  0.001
   30  0.000  0.000  0.002  0.000  0.000  0.000  0.000  0.000  0.000  0.000  0.000  0.000  0.000  0.000  0.000  0.000  0.002
   31  0.000  0.000  0.010  0.009  0.000  0.000  0.000  0.000  0.000  0.000  0.000  0.000  0.000  0.000  0.000  0.000  0.019
   32  0.000  0.000  0.021  0.004  0.000  0.000  0.000  0.000  0.000  0.000  0.000  0.000  0.000  0.000  0.000  0.000  0.025
   33  0.000  0.000  0.000  0.000  0.051  0.068  0.007  0.000  0.000  0.000  0.000  0.000  0.000  0.000  0.000  0.000  0.127
   34  0.000  0.000  0.000  0.000  0.004  0.000  0.000  0.000  0.000  0.000  0.000  0.000  0.000  0.000  0.000  0.000  0.005
   35  0.000  0.000  0.000  0.000  0.073  0.045  0.006  0.001  0.001  0.000  0.000  0.000  0.000  0.000  0.000  0.000  0.126
   36  0.000  0.000  0.000  0.000  0.000  0.000  0.000  0.000  0.000  0.000  0.000  0.000  0.000  0.000  0.000  0.000  0.001
   37  0.000  0.000  0.000  0.000  0.000  0.003  0.000  0.006  0.003  0.000  0.000  0.000  0.000  0.000  0.000  0.000  0.012
   38  0.000  0.000  0.000  0.002  0.001  0.008  0.018  0.077  0.009  0.000  0.000  0.000  0.000  0.000  0.000  0.000  0.116
   39  0.000  0.000  0.000  0.000  0.000  0.003  0.000  0.005  0.002  0.000  0.000  0.000  0.000  0.000  0.000  0.000  0.011
   40  0.000  0.000  0.000  0.001  0.001  0.009  0.019  0.080  0.008  0.000  0.000  0.000  0.000  0.000  0.000  0.000  0.119
   41  0.000  0.000  0.000  0.000  0.000  0.000  0.000  0.001  0.000  0.000  0.000  0.000  0.000  0.000  0.000  0.000  0.001
   42  0.000  0.000  0.000  0.000  0.000  0.000  0.000  0.000  0.000  0.000  0.000  0.000  0.000  0.000  0.000  0.000  0.000
   43  0.000  0.000  0.000  0.000  0.000  0.000  0.000  0.000  0.000  0.000  0.000  0.000  0.000  0.000  0.000  0.000  0.001
   44  0.000  0.000  0.000  0.000  0.000  0.000  0.000  0.000  0.000  0.000  0.000  0.000  0.000  0.000  0.000  0.000  0.000
tot    0.003  0.019  0.192  0.114  0.132  0.137  0.052  0.170  0.025  0.000  0.000  0.000  0.000  0.000  0.000  0.001  0.846
```

In LAK+U, on a 4×3×2 mesh, the highest filled level is at 2.0065 eV. The settings and the last cycles are below, and then, as a sample of VASP's projections, those of the highest filled band of spin up at the first k-point. The atoms are 32 Cl, 4 V, 4 Mn, 4 Fe, in that order.

```
ENCUT = 500
ISMEAR = 0
SIGMA = 0.03
ISPIN = 2
LDAU = True
LDAUL = -1 2 2 2
LDAUU = 0.0 1.5 1.7 2.5
METAGGA = LAK
LORBIT = 1
RWIGS = 1.1 1.45 1.39 1.32

       N       E                     dE             d eps       ncg     rms          rms(c)
DAV:  54    -0.457192645077E+02   -0.32157E-03   -0.85979E-05 12056   0.752E-02    0.107E-01
DAV:  55    -0.457192624747E+02    0.20330E-05   -0.30437E-05  9880   0.453E-02
   1 F= -.45719262E+02 E0= -.45719262E+02  d E =-.320374E-42  mag=    48.0000

band   224 # energy    1.96821709 # occ.  1.00000000
ion      s     py     pz     px    dxy    dyz    dz2    dxz  x2-y2  fy3x2   fxyz   fyz2    fz3   fxz2   fzx2    fx3    tot
    1  0.000  0.000  0.003  0.000  0.000  0.000  0.000  0.000  0.000  0.000  0.000  0.000  0.000  0.000  0.000  0.000  0.004
    2  0.000  0.000  0.001  0.006  0.000  0.000  0.000  0.000  0.000  0.000  0.000  0.000  0.000  0.000  0.000  0.000  0.007
    3  0.000  0.000  0.031  0.050  0.000  0.000  0.000  0.000  0.000  0.000  0.000  0.000  0.000  0.000  0.000  0.000  0.083
    4  0.000  0.002  0.027  0.016  0.000  0.000  0.000  0.000  0.000  0.000  0.000  0.000  0.000  0.000  0.000  0.000  0.045
    5  0.000  0.000  0.000  0.000  0.000  0.000  0.000  0.000  0.000  0.000  0.000  0.000  0.000  0.000  0.000  0.000  0.000
    6  0.000  0.001  0.000  0.001  0.000  0.000  0.000  0.000  0.000  0.000  0.000  0.000  0.000  0.000  0.000  0.000  0.002
    7  0.000  0.000  0.002  0.002  0.000  0.000  0.000  0.000  0.000  0.000  0.000  0.000  0.000  0.000  0.000  0.000  0.003
    8  0.000  0.000  0.002  0.001  0.000  0.000  0.000  0.000  0.000  0.000  0.000  0.000  0.000  0.000  0.000  0.000  0.003
    9  0.000  0.000  0.002  0.001  0.000  0.000  0.000  0.000  0.000  0.000  0.000  0.000  0.000  0.000  0.000  0.000  0.004
   10  0.000  0.000  0.000  0.000  0.000  0.000  0.000  0.000  0.000  0.000  0.000  0.000  0.000  0.000  0.000  0.000  0.000
   11  0.000  0.000  0.001  0.003  0.000  0.000  0.000  0.000  0.000  0.000  0.000  0.000  0.000  0.000  0.000  0.000  0.004
   12  0.000  0.000  0.002  0.002  0.000  0.000  0.000  0.000  0.000  0.000  0.000  0.000  0.000  0.000  0.000  0.000  0.004
   13  0.000  0.000  0.000  0.000  0.000  0.000  0.000  0.000  0.000  0.000  0.000  0.000  0.000  0.000  0.000  0.000  0.000
   14  0.000  0.000  0.002  0.000  0.000  0.000  0.000  0.000  0.000  0.000  0.000  0.000  0.000  0.000  0.000  0.000  0.003
   15  0.000  0.000  0.013  0.017  0.000  0.000  0.000  0.000  0.000  0.000  0.000  0.000  0.000  0.000  0.000  0.000  0.030
   16  0.000  0.001  0.010  0.003  0.000  0.000  0.000  0.000  0.000  0.000  0.000  0.000  0.000  0.000  0.000  0.000  0.015
   17  0.000  0.001  0.000  0.000  0.000  0.000  0.000  0.000  0.000  0.000  0.000  0.000  0.000  0.000  0.000  0.000  0.001
   18  0.000  0.000  0.004  0.009  0.000  0.000  0.000  0.000  0.000  0.000  0.000  0.000  0.000  0.000  0.000  0.000  0.013
   19  0.000  0.000  0.004  0.023  0.000  0.000  0.000  0.000  0.000  0.000  0.000  0.000  0.000  0.000  0.000  0.000  0.027
   20  0.000  0.001  0.033  0.001  0.000  0.000  0.000  0.000  0.000  0.000  0.000  0.000  0.000  0.000  0.000  0.000  0.035
   21  0.000  0.000  0.000  0.000  0.000  0.000  0.000  0.000  0.000  0.000  0.000  0.000  0.000  0.000  0.000  0.000  0.000
   22  0.000  0.001  0.001  0.000  0.000  0.000  0.000  0.000  0.000  0.000  0.000  0.000  0.000  0.000  0.000  0.000  0.002
   23  0.000  0.000  0.001  0.002  0.000  0.000  0.000  0.000  0.000  0.000  0.000  0.000  0.000  0.000  0.000  0.000  0.003
   24  0.000  0.000  0.001  0.002  0.000  0.000  0.000  0.000  0.000  0.000  0.000  0.000  0.000  0.000  0.000  0.000  0.004
   25  0.000  0.000  0.000  0.000  0.000  0.000  0.000  0.000  0.000  0.000  0.000  0.000  0.000  0.000  0.000  0.000  0.000
   26  0.000  0.000  0.001  0.000  0.000  0.000  0.000  0.000  0.000  0.000  0.000  0.000  0.000  0.000  0.000  0.000  0.002
   27  0.000  0.000  0.000  0.008  0.000  0.000  0.000  0.000  0.000  0.000  0.000  0.000  0.000  0.000  0.000  0.000  0.009
   28  0.000  0.000  0.001  0.002  0.000  0.000  0.000  0.000  0.000  0.000  0.000  0.000  0.000  0.000  0.000  0.000  0.002
   29  0.000  0.003  0.001  0.000  0.000  0.000  0.000  0.000  0.000  0.000  0.000  0.000  0.000  0.000  0.000  0.000  0.004
   30  0.000  0.000  0.001  0.000  0.000  0.000  0.000  0.000  0.000  0.000  0.000  0.000  0.000  0.000  0.000  0.000  0.001
   31  0.000  0.000  0.008  0.007  0.000  0.000  0.000  0.000  0.000  0.000  0.000  0.000  0.000  0.000  0.000  0.000  0.016
   32  0.000  0.000  0.029  0.007  0.000  0.000  0.000  0.000  0.000  0.000  0.000  0.000  0.000  0.000  0.000  0.000  0.037
   33  0.000  0.000  0.000  0.000  0.031  0.062  0.009  0.000  0.000  0.000  0.000  0.000  0.000  0.000  0.000  0.000  0.102
   34  0.000  0.000  0.000  0.000  0.002  0.002  0.000  0.000  0.000  0.000  0.000  0.000  0.000  0.000  0.000  0.000  0.004
   35  0.000  0.000  0.000  0.000  0.019  0.000  0.002  0.001  0.002  0.000  0.000  0.000  0.000  0.000  0.000  0.000  0.025
   36  0.000  0.000  0.000  0.000  0.001  0.001  0.001  0.000  0.000  0.000  0.000  0.000  0.000  0.000  0.000  0.000  0.003
   37  0.000  0.000  0.000  0.000  0.001  0.003  0.001  0.017  0.012  0.000  0.000  0.000  0.000  0.000  0.000  0.000  0.033
   38  0.000  0.000  0.000  0.001  0.001  0.006  0.008  0.060  0.008  0.000  0.000  0.000  0.000  0.000  0.000  0.000  0.085
   39  0.000  0.000  0.000  0.000  0.000  0.004  0.000  0.010  0.008  0.000  0.000  0.000  0.000  0.000  0.000  0.000  0.022
   40  0.000  0.000  0.000  0.002  0.001  0.013  0.030  0.123  0.025  0.000  0.000  0.000  0.000  0.000  0.000  0.000  0.194
   41  0.000  0.000  0.000  0.000  0.000  0.000  0.000  0.001  0.000  0.000  0.000  0.000  0.000  0.000  0.000  0.000  0.001
   42  0.000  0.000  0.000  0.000  0.000  0.000  0.000  0.000  0.000  0.000  0.000  0.000  0.000  0.000  0.000  0.000  0.000
   43  0.000  0.000  0.000  0.000  0.000  0.000  0.000  0.000  0.000  0.000  0.000  0.000  0.000  0.000  0.000  0.000  0.001
   44  0.000  0.000  0.000  0.000  0.000  0.000  0.000  0.000  0.000  0.000  0.000  0.000  0.000  0.000  0.000  0.000  0.000
tot    0.003  0.013  0.183  0.168  0.055  0.093  0.051  0.213  0.054  0.000  0.000  0.000  0.000  0.000  0.000  0.001  0.836
```

The filled states of r²SCAN+U, per eV and atom, summed from VASP's projections with a Gaussian of standard deviation 0.15 eV, and the two spectra in barns per eV and atom, are below. Rows with next to no filled states are left out.

| Binding energy (eV) | Cl s | Cl p | V s | V p | V d | V f | Mn s | Mn p | Mn d | Fe s | Fe p | Fe d | At 1.5 keV | At 6 keV |
| --- | --- | --- | --- | --- | --- | --- | --- | --- | --- | --- | --- | --- | --- | --- |
| -0.4 | 0.000 | 0.001 | 0.000 | 0.000 | 0.001 | 0.000 | 0.000 | 0.000 | 0.000 | 0.000 | 0.000 | 0.000 | 8.01 | 0.065 |
| -0.2 | 0.000 | 0.013 | 0.000 | 0.000 | 0.011 | 0.000 | 0.000 | 0.000 | 0.009 | 0.000 | 0.000 | 0.000 | 31.9 | 0.259 |
| 0.0 | 0.000 | 0.083 | 0.000 | 0.000 | 0.057 | 0.000 | 0.000 | 0.001 | 0.066 | 0.000 | 0.000 | 0.001 | 77.7 | 0.629 |
| 0.2 | 0.001 | 0.178 | 0.000 | 0.000 | 0.135 | 0.000 | 0.000 | 0.001 | 0.142 | 0.000 | 0.000 | 0.002 | 119 | 0.964 |
| 0.4 | 0.001 | 0.160 | 0.000 | 0.001 | 0.195 | 0.000 | 0.000 | 0.001 | 0.111 | 0.000 | 0.000 | 0.002 | 122 | 0.987 |
| 0.6 | 0.001 | 0.080 | 0.000 | 0.000 | 0.148 | 0.000 | 0.000 | 0.001 | 0.045 | 0.000 | 0.000 | 0.002 | 101 | 0.84 |
| 0.8 | 0.000 | 0.067 | 0.000 | 0.000 | 0.050 | 0.000 | 0.000 | 0.000 | 0.014 | 0.000 | 0.000 | 0.006 | 118 | 1.09 |
| 1.0 | 0.000 | 0.300 | 0.000 | 0.001 | 0.012 | 0.001 | 0.000 | 0.000 | 0.026 | 0.000 | 0.001 | 0.024 | 214 | 2.11 |
| 1.2 | 0.001 | 0.700 | 0.000 | 0.002 | 0.019 | 0.003 | 0.000 | 0.002 | 0.054 | 0.000 | 0.002 | 0.040 | 342 | 3.42 |
| 1.4 | 0.002 | 0.793 | 0.000 | 0.003 | 0.027 | 0.004 | 0.001 | 0.003 | 0.059 | 0.000 | 0.002 | 0.035 | 413 | 4.17 |
| 1.6 | 0.003 | 0.691 | 0.000 | 0.005 | 0.028 | 0.004 | 0.001 | 0.004 | 0.065 | 0.000 | 0.003 | 0.023 | 423 | 4.3 |
| 1.8 | 0.003 | 0.682 | 0.001 | 0.007 | 0.028 | 0.004 | 0.001 | 0.005 | 0.110 | 0.000 | 0.005 | 0.018 | 426 | 4.33 |
| 2.0 | 0.004 | 0.678 | 0.001 | 0.009 | 0.028 | 0.004 | 0.001 | 0.006 | 0.191 | 0.001 | 0.006 | 0.017 | 439 | 4.44 |
| 2.2 | 0.005 | 0.699 | 0.001 | 0.011 | 0.031 | 0.004 | 0.002 | 0.007 | 0.212 | 0.001 | 0.007 | 0.018 | 446 | 4.53 |
| 2.4 | 0.005 | 0.682 | 0.001 | 0.011 | 0.036 | 0.004 | 0.002 | 0.007 | 0.148 | 0.001 | 0.008 | 0.021 | 433 | 4.45 |
| 2.6 | 0.005 | 0.625 | 0.001 | 0.010 | 0.043 | 0.003 | 0.002 | 0.008 | 0.118 | 0.001 | 0.007 | 0.026 | 407 | 4.23 |
| 2.8 | 0.005 | 0.570 | 0.002 | 0.009 | 0.050 | 0.002 | 0.002 | 0.009 | 0.116 | 0.001 | 0.007 | 0.031 | 386 | 4.02 |
| 3.0 | 0.005 | 0.552 | 0.002 | 0.009 | 0.060 | 0.001 | 0.002 | 0.008 | 0.096 | 0.001 | 0.007 | 0.044 | 376 | 3.95 |
| 3.2 | 0.006 | 0.566 | 0.002 | 0.010 | 0.070 | 0.001 | 0.002 | 0.007 | 0.078 | 0.001 | 0.009 | 0.060 | 374 | 3.97 |
| 3.4 | 0.006 | 0.545 | 0.002 | 0.012 | 0.070 | 0.001 | 0.003 | 0.006 | 0.077 | 0.001 | 0.010 | 0.053 | 371 | 4.01 |
| 3.6 | 0.007 | 0.528 | 0.003 | 0.015 | 0.064 | 0.001 | 0.004 | 0.007 | 0.083 | 0.001 | 0.011 | 0.038 | 368 | 4.09 |
| 3.8 | 0.008 | 0.537 | 0.004 | 0.017 | 0.051 | 0.000 | 0.004 | 0.008 | 0.084 | 0.001 | 0.014 | 0.031 | 373 | 4.32 |
| 4.0 | 0.009 | 0.565 | 0.007 | 0.016 | 0.038 | 0.000 | 0.007 | 0.009 | 0.098 | 0.002 | 0.017 | 0.025 | 381 | 4.69 |
| 4.2 | 0.012 | 0.554 | 0.014 | 0.013 | 0.029 | 0.000 | 0.013 | 0.008 | 0.103 | 0.004 | 0.016 | 0.019 | 367 | 4.93 |
| 4.4 | 0.013 | 0.450 | 0.022 | 0.007 | 0.024 | 0.000 | 0.016 | 0.006 | 0.074 | 0.006 | 0.011 | 0.013 | 318 | 4.74 |
| 4.6 | 0.011 | 0.310 | 0.022 | 0.002 | 0.017 | 0.000 | 0.014 | 0.003 | 0.042 | 0.011 | 0.004 | 0.009 | 249 | 4.16 |
| 4.8 | 0.009 | 0.219 | 0.015 | 0.001 | 0.011 | 0.000 | 0.012 | 0.001 | 0.020 | 0.020 | 0.001 | 0.007 | 183 | 3.43 |
| 5.0 | 0.006 | 0.149 | 0.008 | 0.000 | 0.006 | 0.000 | 0.006 | 0.000 | 0.009 | 0.025 | 0.000 | 0.005 | 129 | 2.65 |
| 5.2 | 0.004 | 0.093 | 0.002 | 0.000 | 0.004 | 0.000 | 0.002 | 0.000 | 0.006 | 0.023 | 0.000 | 0.004 | 85.3 | 1.86 |
| 5.4 | 0.002 | 0.053 | 0.001 | 0.000 | 0.002 | 0.000 | 0.001 | 0.000 | 0.003 | 0.015 | 0.000 | 0.003 | 48.7 | 1.1 |
| 5.6 | 0.000 | 0.010 | 0.000 | 0.000 | 0.000 | 0.000 | 0.000 | 0.000 | 0.001 | 0.003 | 0.000 | 0.001 | 20.6 | 0.474 |
| 5.8 | 0.000 | 0.000 | 0.000 | 0.000 | 0.000 | 0.000 | 0.000 | 0.000 | 0.000 | 0.000 | 0.000 | 0.000 | 5.61 | 0.13 |
| 6.4 | 0.000 | 0.000 | 0.000 | 0.000 | 0.000 | 0.000 | 0.000 | 0.000 | 0.000 | 0.000 | 0.000 | 0.002 | 18.3 | 0.0951 |
| 6.6 | 0.000 | 0.002 | 0.000 | 0.000 | 0.000 | 0.000 | 0.000 | 0.000 | 0.000 | 0.000 | 0.000 | 0.056 | 73.3 | 0.382 |
| 6.8 | 0.003 | 0.018 | 0.000 | 0.000 | 0.000 | 0.000 | 0.000 | 0.000 | 0.000 | 0.000 | 0.000 | 0.413 | 171 | 0.896 |
| 7.0 | 0.006 | 0.043 | 0.000 | 0.000 | 0.000 | 0.000 | 0.000 | 0.000 | 0.001 | 0.001 | 0.000 | 0.797 | 237 | 1.25 |
| 7.2 | 0.004 | 0.036 | 0.000 | 0.000 | 0.000 | 0.000 | 0.000 | 0.000 | 0.000 | 0.000 | 0.000 | 0.533 | 199 | 1.06 |
| 7.4 | 0.001 | 0.011 | 0.000 | 0.000 | 0.000 | 0.000 | 0.000 | 0.000 | 0.000 | 0.000 | 0.000 | 0.137 | 102 | 0.549 |
| 7.6 | 0.000 | 0.001 | 0.000 | 0.000 | 0.000 | 0.000 | 0.000 | 0.000 | 0.000 | 0.000 | 0.000 | 0.011 | 32.4 | 0.174 |
| 14.0 | 0.001 | 0.000 | 0.000 | 0.000 | 0.000 | 0.000 | 0.000 | 0.000 | 0.000 | 0.000 | 0.000 | 0.000 | 45.1 | 1.62 |
| 14.2 | 0.039 | 0.000 | 0.000 | 0.000 | 0.000 | 0.000 | 0.000 | 0.000 | 0.000 | 0.000 | 0.000 | 0.000 | 195 | 6.97 |
| 14.4 | 0.279 | 0.001 | 0.000 | 0.001 | 0.001 | 0.000 | 0.000 | 0.001 | 0.001 | 0.000 | 0.001 | 0.002 | 538 | 19.2 |
| 14.6 | 0.747 | 0.002 | 0.001 | 0.004 | 0.006 | 0.001 | 0.001 | 0.003 | 0.003 | 0.000 | 0.003 | 0.005 | 1010 | 36 |
| 14.8 | 1.069 | 0.003 | 0.001 | 0.007 | 0.011 | 0.002 | 0.001 | 0.003 | 0.003 | 0.001 | 0.005 | 0.008 | 1370 | 49 |
| 15.0 | 1.117 | 0.003 | 0.001 | 0.010 | 0.010 | 0.002 | 0.001 | 0.002 | 0.002 | 0.001 | 0.006 | 0.008 | 1440 | 51.5 |
| 15.2 | 0.879 | 0.003 | 0.003 | 0.007 | 0.004 | 0.001 | 0.001 | 0.003 | 0.002 | 0.002 | 0.005 | 0.005 | 1210 | 43.5 |
| 15.4 | 0.527 | 0.002 | 0.005 | 0.003 | 0.001 | 0.000 | 0.002 | 0.002 | 0.001 | 0.004 | 0.003 | 0.001 | 867 | 31.2 |
| 15.6 | 0.359 | 0.002 | 0.007 | 0.001 | 0.000 | 0.000 | 0.002 | 0.001 | 0.000 | 0.005 | 0.001 | 0.000 | 568 | 20.5 |
| 15.8 | 0.226 | 0.001 | 0.005 | 0.000 | 0.000 | 0.000 | 0.002 | 0.000 | 0.000 | 0.004 | 0.000 | 0.000 | 343 | 12.4 |
| 16.0 | 0.081 | 0.001 | 0.001 | 0.000 | 0.000 | 0.000 | 0.001 | 0.000 | 0.000 | 0.002 | 0.000 | 0.000 | 169 | 6.1 |
| 16.2 | 0.012 | 0.000 | 0.000 | 0.000 | 0.000 | 0.000 | 0.000 | 0.000 | 0.000 | 0.000 | 0.000 | 0.000 | 59.1 | 2.14 |

The peaks at 1.5 keV are below. A peak's place in LAK is the energy that has the same share of the electrons above it.

| Phase | Binding energy (eV) | In LAK (eV) | Height (b/eV per atom) | Made of |
| --- | --- | --- | --- | --- |
| F3-11 | 2.2 ± <0.1 | 2.2 | 446 | Cl p 81%, Mn d 11% |
| F3-11 | 7.0 ± 0.3 | 7.3 | 237 | Fe d 90% |
| F3-11 | 14.9 ± 0.2 | 15.1 | 1450 | Cl s 99% |

### MnVFeCl8, polymorph F3, ordering F3-1

In r²SCAN+U, on a 5×5×2 mesh, the highest filled level is at 2.0838 eV. The settings and the last cycles are below, and then, as a sample of VASP's projections, those of the highest filled band of spin up at the first k-point. The atoms are 16 Cl, 2 V, 2 Mn, 2 Fe, in that order.

```
ENCUT = 500
ISMEAR = 0
SIGMA = 0.03
ISPIN = 2
LDAU = True
LDAUL = -1 2 2 2
LDAUU = 0.0 1.5 1.7 2.5
METAGGA = R2SCAN
LORBIT = 1
RWIGS = 1.1 1.45 1.39 1.32

       N       E                     dE             d eps       ncg     rms          rms(c)
DAV:  21    -0.219546008612E+03   -0.48690E-04   -0.21203E-04 14096   0.183E-01    0.338E-02
DAV:  22    -0.219546030014E+03   -0.21402E-04   -0.16044E-04 14896   0.996E-02
   1 F= -.21954603E+03 E0= -.21954603E+03  d E =-.103851E-84  mag=     4.0002

band   102 # energy    1.93925870 # occ.  1.00000000
ion      s     py     pz     px    dxy    dyz    dz2    dxz  x2-y2  fy3x2   fxyz   fyz2    fz3   fxz2   fzx2    fx3    tot
    1  0.000  0.001  0.000  0.002  0.000  0.000  0.000  0.000  0.000  0.000  0.000  0.000  0.000  0.000  0.000  0.000  0.004
    2  0.000  0.035  0.015  0.013  0.000  0.000  0.000  0.000  0.000  0.000  0.000  0.000  0.000  0.000  0.000  0.000  0.064
    3  0.000  0.035  0.015  0.013  0.000  0.000  0.000  0.000  0.000  0.000  0.000  0.000  0.000  0.000  0.000  0.000  0.064
    4  0.000  0.002  0.030  0.004  0.000  0.000  0.000  0.000  0.000  0.000  0.000  0.000  0.000  0.000  0.000  0.000  0.036
    5  0.000  0.000  0.002  0.001  0.000  0.000  0.000  0.000  0.000  0.000  0.000  0.000  0.000  0.000  0.000  0.000  0.003
    6  0.000  0.005  0.000  0.001  0.000  0.000  0.000  0.000  0.000  0.000  0.000  0.000  0.000  0.000  0.000  0.000  0.005
    7  0.000  0.005  0.000  0.001  0.000  0.000  0.000  0.000  0.000  0.000  0.000  0.000  0.000  0.000  0.000  0.000  0.005
    8  0.000  0.002  0.030  0.004  0.000  0.000  0.000  0.000  0.000  0.000  0.000  0.000  0.000  0.000  0.000  0.000  0.036
    9  0.000  0.000  0.000  0.000  0.000  0.000  0.000  0.000  0.000  0.000  0.000  0.000  0.000  0.000  0.000  0.000  0.000
   10  0.000  0.000  0.000  0.000  0.000  0.000  0.000  0.000  0.000  0.000  0.000  0.000  0.000  0.000  0.000  0.000  0.000
   11  0.001  0.016  0.006  0.005  0.000  0.000  0.000  0.000  0.000  0.000  0.000  0.000  0.000  0.000  0.000  0.000  0.028
   12  0.000  0.007  0.016  0.004  0.000  0.000  0.000  0.000  0.000  0.000  0.000  0.000  0.000  0.000  0.000  0.000  0.028
   13  0.000  0.001  0.000  0.002  0.000  0.000  0.000  0.000  0.000  0.000  0.000  0.000  0.000  0.000  0.000  0.000  0.004
   14  0.000  0.000  0.002  0.001  0.000  0.000  0.000  0.000  0.000  0.000  0.000  0.000  0.000  0.000  0.000  0.000  0.003
   15  0.001  0.016  0.006  0.005  0.000  0.000  0.000  0.000  0.000  0.000  0.000  0.000  0.000  0.000  0.000  0.000  0.028
   16  0.000  0.007  0.016  0.004  0.000  0.000  0.000  0.000  0.000  0.000  0.000  0.000  0.000  0.000  0.000  0.000  0.028
   17  0.000  0.000  0.000  0.000  0.012  0.000  0.005  0.009  0.069  0.000  0.000  0.000  0.000  0.000  0.000  0.000  0.096
   18  0.000  0.000  0.000  0.000  0.012  0.000  0.005  0.009  0.069  0.000  0.000  0.000  0.000  0.000  0.000  0.000  0.096
   19  0.000  0.001  0.000  0.001  0.011  0.052  0.014  0.064  0.010  0.000  0.000  0.000  0.000  0.000  0.000  0.000  0.154
   20  0.000  0.001  0.000  0.001  0.011  0.052  0.014  0.064  0.010  0.000  0.000  0.000  0.000  0.000  0.000  0.000  0.154
   21  0.000  0.000  0.000  0.000  0.001  0.000  0.000  0.000  0.000  0.000  0.000  0.000  0.000  0.000  0.000  0.000  0.002
   22  0.000  0.000  0.000  0.000  0.001  0.000  0.000  0.000  0.000  0.000  0.000  0.000  0.000  0.000  0.000  0.000  0.002
tot    0.004  0.134  0.138  0.060  0.048  0.106  0.039  0.146  0.161  0.000  0.000  0.001  0.000  0.000  0.000  0.001  0.839
```

In LAK+U, on a 5×5×2 mesh, the highest filled level is at 1.9969 eV. The settings and the last cycles are below, and then, as a sample of VASP's projections, those of the highest filled band of spin up at the first k-point. The atoms are 16 Cl, 2 V, 2 Mn, 2 Fe, in that order.

```
ENCUT = 500
ISMEAR = 0
SIGMA = 0.03
ISPIN = 2
LDAU = True
LDAUL = -1 2 2 2
LDAUU = 0.0 1.5 1.7 2.5
METAGGA = LAK
LORBIT = 1
RWIGS = 1.1 1.45 1.39 1.32

       N       E                     dE             d eps       ncg     rms          rms(c)
DAV:  41    -0.229408824025E+02   -0.38092E-03   -0.15549E-03 14312   0.274E-01    0.673E-02
DAV:  42    -0.229408849611E+02   -0.25586E-05   -0.15920E-04 14648   0.107E-01
   1 F= -.22940885E+02 E0= -.22940885E+02  d E =-.169639E-70  mag=     4.0000

band   102 # energy    1.92701028 # occ.  1.00000000
ion      s     py     pz     px    dxy    dyz    dz2    dxz  x2-y2  fy3x2   fxyz   fyz2    fz3   fxz2   fzx2    fx3    tot
    1  0.000  0.001  0.000  0.001  0.000  0.000  0.000  0.000  0.000  0.000  0.000  0.000  0.000  0.000  0.000  0.000  0.002
    2  0.000  0.036  0.018  0.012  0.000  0.000  0.000  0.000  0.000  0.000  0.000  0.000  0.000  0.000  0.000  0.000  0.066
    3  0.000  0.036  0.018  0.012  0.000  0.000  0.000  0.000  0.000  0.000  0.000  0.000  0.000  0.000  0.000  0.000  0.066
    4  0.000  0.003  0.031  0.005  0.000  0.000  0.000  0.000  0.000  0.000  0.000  0.000  0.000  0.000  0.000  0.000  0.040
    5  0.000  0.000  0.002  0.000  0.000  0.000  0.000  0.000  0.000  0.000  0.000  0.000  0.000  0.000  0.000  0.000  0.003
    6  0.000  0.004  0.000  0.000  0.000  0.000  0.000  0.000  0.000  0.000  0.000  0.000  0.000  0.000  0.000  0.000  0.005
    7  0.000  0.004  0.000  0.000  0.000  0.000  0.000  0.000  0.000  0.000  0.000  0.000  0.000  0.000  0.000  0.000  0.005
    8  0.000  0.003  0.031  0.005  0.000  0.000  0.000  0.000  0.000  0.000  0.000  0.000  0.000  0.000  0.000  0.000  0.040
    9  0.000  0.000  0.000  0.000  0.000  0.000  0.000  0.000  0.000  0.000  0.000  0.000  0.000  0.000  0.000  0.000  0.001
   10  0.000  0.000  0.000  0.000  0.000  0.000  0.000  0.000  0.000  0.000  0.000  0.000  0.000  0.000  0.000  0.000  0.001
   11  0.001  0.016  0.006  0.006  0.000  0.000  0.000  0.000  0.000  0.000  0.000  0.000  0.000  0.000  0.000  0.000  0.029
   12  0.000  0.008  0.017  0.003  0.000  0.000  0.000  0.000  0.000  0.000  0.000  0.000  0.000  0.000  0.000  0.000  0.029
   13  0.000  0.001  0.000  0.001  0.000  0.000  0.000  0.000  0.000  0.000  0.000  0.000  0.000  0.000  0.000  0.000  0.002
   14  0.000  0.000  0.002  0.000  0.000  0.000  0.000  0.000  0.000  0.000  0.000  0.000  0.000  0.000  0.000  0.000  0.003
   15  0.001  0.016  0.006  0.006  0.000  0.000  0.000  0.000  0.000  0.000  0.000  0.000  0.000  0.000  0.000  0.000  0.029
   16  0.000  0.008  0.017  0.003  0.000  0.000  0.000  0.000  0.000  0.000  0.000  0.000  0.000  0.000  0.000  0.000  0.029
   17  0.000  0.000  0.000  0.000  0.008  0.002  0.005  0.011  0.045  0.000  0.000  0.000  0.000  0.000  0.000  0.000  0.072
   18  0.000  0.000  0.000  0.000  0.008  0.002  0.005  0.011  0.045  0.000  0.000  0.000  0.000  0.000  0.000  0.000  0.072
   19  0.000  0.001  0.000  0.001  0.014  0.056  0.016  0.070  0.011  0.000  0.000  0.000  0.000  0.000  0.000  0.000  0.169
   20  0.000  0.001  0.000  0.001  0.014  0.056  0.016  0.070  0.011  0.000  0.000  0.000  0.000  0.000  0.000  0.000  0.169
   21  0.000  0.000  0.000  0.000  0.000  0.000  0.000  0.000  0.000  0.000  0.000  0.000  0.000  0.000  0.000  0.000  0.002
   22  0.000  0.000  0.000  0.000  0.000  0.000  0.000  0.000  0.000  0.000  0.000  0.000  0.000  0.000  0.000  0.000  0.002
tot    0.003  0.139  0.151  0.058  0.045  0.117  0.044  0.163  0.113  0.000  0.000  0.001  0.000  0.000  0.000  0.001  0.836
```

The filled states of r²SCAN+U, per eV and atom, summed from VASP's projections with a Gaussian of standard deviation 0.15 eV, and the two spectra in barns per eV and atom, are below. Rows with next to no filled states are left out.

| Binding energy (eV) | Cl s | Cl p | V s | V p | V d | V f | Mn s | Mn p | Mn d | Fe s | Fe p | Fe d | At 1.5 keV | At 6 keV |
| --- | --- | --- | --- | --- | --- | --- | --- | --- | --- | --- | --- | --- | --- | --- |
| -0.4 | 0.000 | 0.000 | 0.000 | 0.000 | 0.001 | 0.000 | 0.000 | 0.000 | 0.000 | 0.000 | 0.000 | 0.000 | 6.97 | 0.0566 |
| -0.2 | 0.000 | 0.012 | 0.000 | 0.000 | 0.013 | 0.000 | 0.000 | 0.000 | 0.008 | 0.000 | 0.000 | 0.000 | 26.6 | 0.216 |
| 0.0 | 0.000 | 0.068 | 0.000 | 0.000 | 0.067 | 0.000 | 0.000 | 0.001 | 0.049 | 0.000 | 0.000 | 0.001 | 62.8 | 0.51 |
| 0.2 | 0.001 | 0.131 | 0.000 | 0.000 | 0.105 | 0.000 | 0.000 | 0.001 | 0.108 | 0.000 | 0.000 | 0.002 | 98.2 | 0.797 |
| 0.4 | 0.001 | 0.138 | 0.000 | 0.000 | 0.123 | 0.000 | 0.000 | 0.001 | 0.112 | 0.000 | 0.000 | 0.002 | 111 | 0.905 |
| 0.6 | 0.001 | 0.106 | 0.000 | 0.000 | 0.168 | 0.000 | 0.000 | 0.001 | 0.073 | 0.000 | 0.001 | 0.003 | 107 | 0.885 |
| 0.8 | 0.001 | 0.078 | 0.000 | 0.000 | 0.119 | 0.000 | 0.000 | 0.001 | 0.029 | 0.000 | 0.001 | 0.006 | 124 | 1.11 |
| 1.0 | 0.000 | 0.258 | 0.000 | 0.000 | 0.025 | 0.001 | 0.000 | 0.000 | 0.015 | 0.000 | 0.001 | 0.028 | 206 | 2 |
| 1.2 | 0.001 | 0.647 | 0.000 | 0.002 | 0.015 | 0.003 | 0.000 | 0.001 | 0.037 | 0.000 | 0.001 | 0.051 | 333 | 3.33 |
| 1.4 | 0.002 | 0.832 | 0.000 | 0.004 | 0.026 | 0.004 | 0.001 | 0.002 | 0.051 | 0.000 | 0.002 | 0.037 | 422 | 4.27 |
| 1.6 | 0.003 | 0.776 | 0.000 | 0.006 | 0.030 | 0.004 | 0.001 | 0.003 | 0.068 | 0.000 | 0.003 | 0.023 | 438 | 4.47 |
| 1.8 | 0.003 | 0.660 | 0.001 | 0.008 | 0.026 | 0.004 | 0.001 | 0.004 | 0.099 | 0.000 | 0.004 | 0.018 | 423 | 4.31 |
| 2.0 | 0.004 | 0.626 | 0.001 | 0.010 | 0.025 | 0.004 | 0.001 | 0.005 | 0.167 | 0.000 | 0.005 | 0.017 | 422 | 4.27 |
| 2.2 | 0.005 | 0.667 | 0.002 | 0.011 | 0.031 | 0.004 | 0.002 | 0.006 | 0.223 | 0.000 | 0.007 | 0.019 | 434 | 4.4 |
| 2.4 | 0.006 | 0.685 | 0.002 | 0.010 | 0.034 | 0.004 | 0.002 | 0.007 | 0.172 | 0.001 | 0.008 | 0.024 | 430 | 4.41 |
| 2.6 | 0.005 | 0.621 | 0.001 | 0.009 | 0.036 | 0.003 | 0.001 | 0.007 | 0.117 | 0.001 | 0.008 | 0.027 | 407 | 4.22 |
| 2.8 | 0.005 | 0.572 | 0.001 | 0.010 | 0.048 | 0.002 | 0.001 | 0.007 | 0.107 | 0.001 | 0.007 | 0.026 | 387 | 4.04 |
| 3.0 | 0.005 | 0.586 | 0.002 | 0.012 | 0.068 | 0.002 | 0.002 | 0.008 | 0.095 | 0.001 | 0.007 | 0.029 | 382 | 4.01 |
| 3.2 | 0.005 | 0.579 | 0.002 | 0.013 | 0.074 | 0.001 | 0.002 | 0.007 | 0.081 | 0.001 | 0.008 | 0.047 | 383 | 4.05 |
| 3.4 | 0.006 | 0.573 | 0.002 | 0.013 | 0.068 | 0.001 | 0.002 | 0.007 | 0.082 | 0.001 | 0.010 | 0.064 | 379 | 4.05 |
| 3.6 | 0.007 | 0.534 | 0.003 | 0.013 | 0.058 | 0.001 | 0.002 | 0.007 | 0.077 | 0.001 | 0.013 | 0.045 | 367 | 4.04 |
| 3.8 | 0.007 | 0.502 | 0.004 | 0.012 | 0.046 | 0.001 | 0.003 | 0.008 | 0.075 | 0.001 | 0.016 | 0.029 | 361 | 4.17 |
| 4.0 | 0.009 | 0.533 | 0.009 | 0.013 | 0.038 | 0.000 | 0.005 | 0.010 | 0.089 | 0.002 | 0.018 | 0.023 | 367 | 4.51 |
| 4.2 | 0.012 | 0.546 | 0.015 | 0.012 | 0.030 | 0.000 | 0.008 | 0.010 | 0.113 | 0.004 | 0.016 | 0.017 | 366 | 4.86 |
| 4.4 | 0.013 | 0.482 | 0.020 | 0.009 | 0.023 | 0.000 | 0.014 | 0.007 | 0.102 | 0.009 | 0.009 | 0.011 | 331 | 4.84 |
| 4.6 | 0.012 | 0.336 | 0.019 | 0.004 | 0.016 | 0.000 | 0.015 | 0.004 | 0.056 | 0.014 | 0.002 | 0.008 | 265 | 4.34 |
| 4.8 | 0.010 | 0.225 | 0.013 | 0.001 | 0.011 | 0.000 | 0.012 | 0.002 | 0.029 | 0.020 | 0.000 | 0.007 | 198 | 3.64 |
| 5.0 | 0.007 | 0.176 | 0.008 | 0.000 | 0.009 | 0.000 | 0.012 | 0.001 | 0.017 | 0.023 | 0.000 | 0.007 | 147 | 2.94 |
| 5.2 | 0.004 | 0.130 | 0.005 | 0.000 | 0.007 | 0.000 | 0.007 | 0.000 | 0.008 | 0.024 | 0.000 | 0.007 | 100 | 2.11 |
| 5.4 | 0.001 | 0.045 | 0.001 | 0.000 | 0.002 | 0.000 | 0.001 | 0.000 | 0.002 | 0.012 | 0.000 | 0.004 | 53 | 1.16 |
| 5.6 | 0.000 | 0.005 | 0.000 | 0.000 | 0.000 | 0.000 | 0.000 | 0.000 | 0.000 | 0.002 | 0.000 | 0.001 | 18.9 | 0.422 |
| 6.4 | 0.000 | 0.001 | 0.000 | 0.000 | 0.000 | 0.000 | 0.000 | 0.000 | 0.000 | 0.000 | 0.000 | 0.014 | 36.2 | 0.199 |
| 6.6 | 0.002 | 0.008 | 0.000 | 0.000 | 0.000 | 0.000 | 0.000 | 0.000 | 0.000 | 0.000 | 0.000 | 0.176 | 106 | 0.571 |
| 6.8 | 0.005 | 0.025 | 0.000 | 0.000 | 0.000 | 0.000 | 0.000 | 0.000 | 0.000 | 0.001 | 0.000 | 0.552 | 191 | 1.02 |
| 7.0 | 0.004 | 0.038 | 0.000 | 0.000 | 0.000 | 0.000 | 0.000 | 0.000 | 0.000 | 0.001 | 0.001 | 0.669 | 221 | 1.17 |
| 7.2 | 0.003 | 0.032 | 0.000 | 0.000 | 0.000 | 0.000 | 0.000 | 0.000 | 0.000 | 0.000 | 0.000 | 0.421 | 168 | 0.888 |
| 7.4 | 0.001 | 0.010 | 0.000 | 0.000 | 0.000 | 0.000 | 0.000 | 0.000 | 0.000 | 0.000 | 0.000 | 0.109 | 82.9 | 0.439 |
| 7.6 | 0.000 | 0.001 | 0.000 | 0.000 | 0.000 | 0.000 | 0.000 | 0.000 | 0.000 | 0.000 | 0.000 | 0.007 | 25.6 | 0.136 |
| 14.2 | 0.007 | 0.000 | 0.000 | 0.000 | 0.000 | 0.000 | 0.000 | 0.000 | 0.000 | 0.000 | 0.000 | 0.000 | 137 | 4.91 |
| 14.4 | 0.162 | 0.000 | 0.000 | 0.001 | 0.001 | 0.000 | 0.000 | 0.000 | 0.001 | 0.000 | 0.000 | 0.001 | 472 | 16.9 |
| 14.6 | 0.769 | 0.002 | 0.001 | 0.006 | 0.008 | 0.001 | 0.001 | 0.002 | 0.003 | 0.000 | 0.002 | 0.005 | 988 | 35.4 |
| 14.8 | 1.123 | 0.003 | 0.001 | 0.009 | 0.012 | 0.002 | 0.002 | 0.003 | 0.004 | 0.001 | 0.005 | 0.007 | 1370 | 49.2 |
| 15.0 | 1.039 | 0.003 | 0.002 | 0.007 | 0.008 | 0.002 | 0.001 | 0.002 | 0.003 | 0.001 | 0.006 | 0.009 | 1430 | 51.2 |
| 15.2 | 0.913 | 0.003 | 0.002 | 0.007 | 0.004 | 0.001 | 0.001 | 0.003 | 0.003 | 0.002 | 0.005 | 0.005 | 1230 | 44 |
| 15.4 | 0.571 | 0.003 | 0.004 | 0.004 | 0.001 | 0.001 | 0.001 | 0.002 | 0.002 | 0.004 | 0.002 | 0.001 | 907 | 32.6 |
| 15.6 | 0.377 | 0.002 | 0.006 | 0.001 | 0.001 | 0.000 | 0.002 | 0.001 | 0.001 | 0.005 | 0.001 | 0.000 | 610 | 22 |
| 15.8 | 0.259 | 0.002 | 0.005 | 0.001 | 0.000 | 0.000 | 0.003 | 0.001 | 0.000 | 0.004 | 0.000 | 0.000 | 380 | 13.7 |
| 16.0 | 0.104 | 0.001 | 0.002 | 0.000 | 0.000 | 0.000 | 0.001 | 0.000 | 0.000 | 0.002 | 0.000 | 0.000 | 196 | 7.1 |
| 16.2 | 0.015 | 0.000 | 0.000 | 0.000 | 0.000 | 0.000 | 0.000 | 0.000 | 0.000 | 0.000 | 0.000 | 0.000 | 72.3 | 2.62 |
| 16.4 | 0.001 | 0.000 | 0.000 | 0.000 | 0.000 | 0.000 | 0.000 | 0.000 | 0.000 | 0.000 | 0.000 | 0.000 | 17.2 | 0.624 |

The peaks at 1.5 keV are below. A peak's place in LAK is the energy that has the same share of the electrons above it.

| Phase | Binding energy (eV) | In LAK (eV) | Height (b/eV per atom) | Made of |
| --- | --- | --- | --- | --- |
| F3-1 | 1.6 ± 0.1 | 1.5 | 438 | Cl p 89% |
| F3-1 | 7.0 ± 0.3 | 7.3 | 221 | Fe d 90% |
| F3-1 | 14.9 ± 0.1 | 15.0 | 1440 | Cl s 99% |

### FeCl3, a competing phase

In r²SCAN+U, on a 6×6×5 mesh, the highest filled level is at 0.9694 eV. The settings and the last cycles are below, and then, as a sample of VASP's projections, those of the highest filled band of spin up at the first k-point. The atoms are 6 Cl, 2 Fe, in that order.

```
ENCUT = 500
ISMEAR = 0
SIGMA = 0.03
ISPIN = 2
LDAU = True
LDAUL = -1 2
LDAUU = 0.0 2.5
METAGGA = R2SCAN
LORBIT = 1
RWIGS = 1.1 1.32

       N       E                     dE             d eps       ncg     rms          rms(c)
DAV:  18    -0.740568147767E+02   -0.12768E-04   -0.31887E-05 15688   0.795E-02    0.981E-03
DAV:  19    -0.740568179238E+02   -0.31471E-05   -0.35889E-06 11136   0.563E-02
   1 F= -.74056818E+02 E0= -.74056818E+02  d E =-.193132-104  mag=    10.0000

band    42 # energy    0.90352453 # occ.  1.00000000
ion      s     py     pz     px    dxy    dyz    dz2    dxz  x2-y2  fy3x2   fxyz   fyz2    fz3   fxz2   fzx2    fx3    tot
    1  0.000  0.011  0.003  0.058  0.000  0.000  0.000  0.000  0.000  0.000  0.000  0.000  0.000  0.000  0.000  0.000  0.073
    2  0.000  0.002  0.002  0.101  0.000  0.000  0.000  0.000  0.000  0.000  0.000  0.000  0.000  0.000  0.000  0.000  0.104
    3  0.000  0.020  0.000  0.114  0.000  0.000  0.000  0.000  0.000  0.000  0.000  0.000  0.000  0.000  0.000  0.000  0.133
    4  0.000  0.002  0.002  0.101  0.000  0.000  0.000  0.000  0.000  0.000  0.000  0.000  0.000  0.000  0.000  0.000  0.104
    5  0.000  0.011  0.003  0.058  0.000  0.000  0.000  0.000  0.000  0.000  0.000  0.000  0.000  0.000  0.000  0.000  0.073
    6  0.000  0.020  0.000  0.114  0.000  0.000  0.000  0.000  0.000  0.000  0.000  0.000  0.000  0.000  0.000  0.000  0.133
    7  0.000  0.000  0.000  0.000  0.003  0.002  0.000  0.026  0.034  0.000  0.000  0.000  0.000  0.000  0.000  0.000  0.066
    8  0.000  0.000  0.000  0.000  0.003  0.002  0.000  0.026  0.034  0.000  0.000  0.000  0.000  0.000  0.000  0.000  0.066
tot    0.000  0.066  0.011  0.545  0.007  0.005  0.000  0.052  0.069  0.000  0.000  0.000  0.000  0.000  0.000  0.000  0.755
```

In LAK+U, on a 6×6×5 mesh, the highest filled level is at 0.8788 eV. The settings and the last cycles are below, and then, as a sample of VASP's projections, those of the highest filled band of spin up at the first k-point. The atoms are 6 Cl, 2 Fe, in that order.

```
ENCUT = 500
ISMEAR = 0
SIGMA = 0.03
ISPIN = 2
LDAU = True
LDAUL = -1 2
LDAUU = 0.0 2.5
METAGGA = LAK
LORBIT = 1
RWIGS = 1.1 1.32

       N       E                     dE             d eps       ncg     rms          rms(c)
DAV:  20    -0.461713213122E+00    0.13986E-04   -0.25638E-06 11440   0.381E-02    0.406E-03
DAV:  21    -0.461712497659E+00    0.71546E-06   -0.16223E-06 11472   0.340E-02
   1 F= -.46171250E+00 E0= -.46171250E+00  d E =-.467083E-79  mag=    10.0000

band    42 # energy    0.80709061 # occ.  1.00000000
ion      s     py     pz     px    dxy    dyz    dz2    dxz  x2-y2  fy3x2   fxyz   fyz2    fz3   fxz2   fzx2    fx3    tot
    1  0.000  0.113  0.000  0.010  0.000  0.000  0.000  0.000  0.000  0.000  0.000  0.000  0.000  0.000  0.000  0.000  0.123
    2  0.000  0.064  0.002  0.010  0.000  0.000  0.000  0.000  0.000  0.000  0.000  0.000  0.000  0.000  0.000  0.000  0.076
    3  0.000  0.087  0.001  0.029  0.000  0.000  0.000  0.000  0.000  0.000  0.000  0.000  0.000  0.000  0.000  0.000  0.117
    4  0.000  0.064  0.002  0.010  0.000  0.000  0.000  0.000  0.000  0.000  0.000  0.000  0.000  0.000  0.000  0.000  0.076
    5  0.000  0.113  0.000  0.010  0.000  0.000  0.000  0.000  0.000  0.000  0.000  0.000  0.000  0.000  0.000  0.000  0.123
    6  0.000  0.087  0.001  0.029  0.000  0.000  0.000  0.000  0.000  0.000  0.000  0.000  0.000  0.000  0.000  0.000  0.117
    7  0.000  0.000  0.000  0.000  0.028  0.020  0.000  0.004  0.005  0.000  0.000  0.000  0.000  0.000  0.000  0.000  0.058
    8  0.000  0.000  0.000  0.000  0.028  0.020  0.000  0.004  0.005  0.000  0.000  0.000  0.000  0.000  0.000  0.000  0.058
tot    0.000  0.528  0.005  0.098  0.057  0.040  0.000  0.008  0.010  0.000  0.000  0.000  0.000  0.000  0.000  0.000  0.747
```

The filled states of r²SCAN+U, per eV and atom, summed from VASP's projections with a Gaussian of standard deviation 0.15 eV, and the two spectra in barns per eV and atom, are below. Rows with next to no filled states are left out.

| Binding energy (eV) | Cl s | Cl p | Cl d | Fe s | Fe p | Fe d | Fe f | At 1.5 keV | At 6 keV |
| --- | --- | --- | --- | --- | --- | --- | --- | --- | --- |
| -0.4 | 0.000 | 0.001 | 0.000 | 0.000 | 0.000 | 0.000 | 0.000 | 21 | 0.204 |
| -0.2 | 0.000 | 0.042 | 0.000 | 0.000 | 0.000 | 0.007 | 0.000 | 92.7 | 0.902 |
| 0.0 | 0.000 | 0.334 | 0.000 | 0.000 | 0.001 | 0.055 | 0.001 | 252 | 2.48 |
| 0.2 | 0.001 | 0.915 | 0.001 | 0.000 | 0.004 | 0.128 | 0.004 | 444 | 4.41 |
| 0.4 | 0.002 | 1.107 | 0.002 | 0.001 | 0.007 | 0.114 | 0.006 | 547 | 5.52 |
| 0.6 | 0.002 | 0.957 | 0.002 | 0.001 | 0.010 | 0.061 | 0.006 | 538 | 5.53 |
| 0.8 | 0.003 | 0.840 | 0.002 | 0.001 | 0.012 | 0.049 | 0.006 | 491 | 5.13 |
| 1.0 | 0.004 | 0.797 | 0.002 | 0.001 | 0.014 | 0.059 | 0.005 | 449 | 4.76 |
| 1.2 | 0.006 | 0.689 | 0.002 | 0.002 | 0.016 | 0.062 | 0.004 | 408 | 4.39 |
| 1.4 | 0.006 | 0.588 | 0.002 | 0.002 | 0.018 | 0.058 | 0.004 | 374 | 4.06 |
| 1.6 | 0.006 | 0.579 | 0.002 | 0.002 | 0.021 | 0.070 | 0.004 | 355 | 3.86 |
| 1.8 | 0.006 | 0.568 | 0.002 | 0.002 | 0.023 | 0.089 | 0.004 | 334 | 3.62 |
| 2.0 | 0.005 | 0.430 | 0.002 | 0.002 | 0.020 | 0.075 | 0.003 | 310 | 3.32 |
| 2.2 | 0.004 | 0.421 | 0.003 | 0.002 | 0.022 | 0.106 | 0.002 | 311 | 3.29 |
| 2.4 | 0.006 | 0.511 | 0.004 | 0.002 | 0.027 | 0.160 | 0.002 | 333 | 3.53 |
| 2.6 | 0.007 | 0.507 | 0.004 | 0.002 | 0.034 | 0.128 | 0.001 | 344 | 3.71 |
| 2.8 | 0.007 | 0.483 | 0.003 | 0.002 | 0.039 | 0.089 | 0.001 | 341 | 3.81 |
| 3.0 | 0.008 | 0.528 | 0.003 | 0.002 | 0.047 | 0.080 | 0.001 | 335 | 3.91 |
| 3.2 | 0.008 | 0.487 | 0.003 | 0.004 | 0.048 | 0.056 | 0.001 | 314 | 4 |
| 3.4 | 0.012 | 0.377 | 0.002 | 0.019 | 0.034 | 0.031 | 0.001 | 277 | 4.19 |
| 3.6 | 0.019 | 0.294 | 0.002 | 0.047 | 0.013 | 0.026 | 0.001 | 241 | 4.43 |
| 3.8 | 0.018 | 0.228 | 0.002 | 0.055 | 0.002 | 0.027 | 0.001 | 211 | 4.45 |
| 4.0 | 0.012 | 0.194 | 0.002 | 0.054 | 0.000 | 0.023 | 0.000 | 190 | 4.29 |
| 4.2 | 0.010 | 0.226 | 0.003 | 0.071 | 0.000 | 0.031 | 0.000 | 164 | 3.81 |
| 4.4 | 0.004 | 0.121 | 0.002 | 0.042 | 0.000 | 0.023 | 0.000 | 111 | 2.58 |
| 4.6 | 0.001 | 0.021 | 0.000 | 0.008 | 0.000 | 0.005 | 0.000 | 49 | 1.15 |
| 4.8 | 0.000 | 0.001 | 0.000 | 0.000 | 0.000 | 0.000 | 0.000 | 13.3 | 0.31 |
| 5.4 | 0.000 | 0.001 | 0.000 | 0.000 | 0.000 | 0.014 | 0.000 | 58.1 | 0.332 |
| 5.6 | 0.004 | 0.010 | 0.000 | 0.000 | 0.000 | 0.251 | 0.000 | 191 | 1.07 |
| 5.8 | 0.011 | 0.041 | 0.002 | 0.001 | 0.001 | 1.017 | 0.000 | 395 | 2.17 |
| 6.0 | 0.012 | 0.078 | 0.004 | 0.004 | 0.002 | 1.526 | 0.000 | 547 | 2.96 |
| 6.2 | 0.009 | 0.103 | 0.005 | 0.004 | 0.002 | 1.493 | 0.000 | 535 | 2.86 |
| 6.4 | 0.004 | 0.075 | 0.004 | 0.001 | 0.001 | 0.856 | 0.000 | 366 | 1.94 |
| 6.6 | 0.001 | 0.017 | 0.001 | 0.000 | 0.000 | 0.176 | 0.000 | 166 | 0.872 |
| 6.8 | 0.000 | 0.001 | 0.000 | 0.000 | 0.000 | 0.008 | 0.000 | 46.7 | 0.244 |
| 13.2 | 0.002 | 0.000 | 0.000 | 0.000 | 0.000 | 0.000 | 0.000 | 70.3 | 2.51 |
| 13.4 | 0.064 | 0.000 | 0.000 | 0.000 | 0.000 | 0.002 | 0.000 | 283 | 10.1 |
| 13.6 | 0.455 | 0.001 | 0.000 | 0.000 | 0.003 | 0.010 | 0.001 | 693 | 24.8 |
| 13.8 | 0.889 | 0.003 | 0.000 | 0.001 | 0.011 | 0.015 | 0.002 | 1140 | 40.9 |
| 14.0 | 1.021 | 0.004 | 0.000 | 0.002 | 0.015 | 0.019 | 0.002 | 1440 | 51.4 |
| 14.2 | 1.210 | 0.005 | 0.000 | 0.005 | 0.016 | 0.025 | 0.002 | 1460 | 52.2 |
| 14.4 | 0.817 | 0.004 | 0.000 | 0.008 | 0.012 | 0.011 | 0.002 | 1170 | 42 |
| 14.6 | 0.430 | 0.003 | 0.000 | 0.012 | 0.005 | 0.002 | 0.001 | 772 | 27.8 |
| 14.8 | 0.286 | 0.003 | 0.000 | 0.012 | 0.002 | 0.001 | 0.000 | 479 | 17.3 |
| 15.0 | 0.196 | 0.002 | 0.000 | 0.010 | 0.001 | 0.000 | 0.000 | 294 | 10.7 |
| 15.2 | 0.087 | 0.001 | 0.000 | 0.005 | 0.000 | 0.000 | 0.000 | 156 | 5.68 |
| 15.4 | 0.017 | 0.000 | 0.000 | 0.001 | 0.000 | 0.000 | 0.000 | 61.4 | 2.23 |
| 15.6 | 0.001 | 0.000 | 0.000 | 0.000 | 0.000 | 0.000 | 0.000 | 16.1 | 0.584 |

The peaks at 1.5 keV are below. A peak's place in LAK is the energy that has the same share of the electrons above it.

| Phase | Binding energy (eV) | In LAK (eV) | Height (b/eV per atom) | Made of |
| --- | --- | --- | --- | --- |
| FeCl3 | 0.5 ± 0.1 | 0.4 | 553 | Cl p 92% |
| FeCl3 | 2.6 ± 0.1 | 2.5 | 344 | Cl p 76%, Fe d 14% |
| FeCl3 | 6.1 ± 0.2 | 6.3 | 565 | Fe d 90% |
| FeCl3 | 14.1 ± 0.1 | 14.2 | 1490 | Cl s 98% |

### VCl3, a competing phase

In r²SCAN+U, on a 6×6×5 mesh, the highest filled level is at 2.3231 eV. The settings and the last cycles are below, and then, as a sample of VASP's projections, those of the highest filled band of spin up at the first k-point. The atoms are 6 Cl, 2 V, in that order.

```
ENCUT = 500
ISMEAR = 0
SIGMA = 0.03
ISPIN = 2
LDAU = True
LDAUL = -1 2
LDAUU = 0.0 1.5
METAGGA = R2SCAN
LORBIT = 1
RWIGS = 1.1 1.45

       N       E                     dE             d eps       ncg     rms          rms(c)
DAV:  16    -0.798785180375E+02   -0.96472E-04   -0.23561E-04 24964   0.157E-01    0.472E-02
DAV:  17    -0.798785228251E+02   -0.47875E-05   -0.31145E-05 13696   0.951E-02
   1 F= -.79878523E+02 E0= -.79878523E+02  d E =-.306973E-15  mag=     4.0000

band    36 # energy    2.14564586 # occ.  1.00000000
ion      s     py     pz     px    dxy    dyz    dz2    dxz  x2-y2  fy3x2   fxyz   fyz2    fz3   fxz2   fzx2    fx3    tot
    1  0.000  0.005  0.000  0.006  0.000  0.000  0.000  0.000  0.000  0.000  0.000  0.000  0.000  0.000  0.000  0.000  0.012
    2  0.000  0.041  0.004  0.013  0.000  0.000  0.000  0.000  0.000  0.000  0.000  0.000  0.000  0.000  0.000  0.000  0.058
    3  0.000  0.001  0.003  0.017  0.000  0.000  0.000  0.000  0.000  0.000  0.000  0.000  0.000  0.000  0.000  0.000  0.021
    4  0.000  0.041  0.004  0.013  0.000  0.000  0.000  0.000  0.000  0.000  0.000  0.000  0.000  0.000  0.000  0.000  0.058
    5  0.000  0.005  0.000  0.006  0.000  0.000  0.000  0.000  0.000  0.000  0.000  0.000  0.000  0.000  0.000  0.000  0.012
    6  0.000  0.001  0.003  0.017  0.000  0.000  0.000  0.000  0.000  0.000  0.000  0.000  0.000  0.000  0.000  0.000  0.021
    7  0.000  0.000  0.000  0.000  0.069  0.054  0.000  0.079  0.149  0.000  0.000  0.000  0.000  0.000  0.000  0.000  0.352
    8  0.000  0.000  0.000  0.000  0.069  0.054  0.000  0.079  0.149  0.000  0.000  0.000  0.000  0.000  0.000  0.000  0.352
tot    0.000  0.094  0.013  0.072  0.138  0.109  0.001  0.157  0.299  0.000  0.001  0.000  0.000  0.000  0.000  0.000  0.886
```

In LAK+U, on a 6×6×5 mesh, the highest filled level is at 2.2205 eV. The settings and the last cycles are below, and then, as a sample of VASP's projections, those of the highest filled band of spin up at the first k-point. The atoms are 6 Cl, 2 V, in that order.

```
ENCUT = 500
ISMEAR = 0
SIGMA = 0.03
ISPIN = 2
LDAU = True
LDAUL = -1 2
LDAUU = 0.0 1.5
METAGGA = LAK
LORBIT = 1
RWIGS = 1.1 1.45

       N       E                     dE             d eps       ncg     rms          rms(c)
DAV:  17    -0.142773554440E+02   -0.46884E-04   -0.95867E-05 20872   0.138E-01    0.292E-02
DAV:  18    -0.142773596980E+02   -0.42540E-05   -0.23339E-05 11236   0.706E-02
   1 F= -.14277360E+02 E0= -.14277360E+02  d E =-.437575E-22  mag=     3.9999

band    36 # energy    2.02473287 # occ.  1.00000000
ion      s     py     pz     px    dxy    dyz    dz2    dxz  x2-y2  fy3x2   fxyz   fyz2    fz3   fxz2   fzx2    fx3    tot
    1  0.000  0.008  0.002  0.000  0.000  0.000  0.000  0.000  0.000  0.000  0.000  0.000  0.000  0.000  0.000  0.000  0.010
    2  0.000  0.022  0.000  0.003  0.000  0.000  0.000  0.000  0.000  0.000  0.000  0.000  0.000  0.000  0.000  0.000  0.026
    3  0.000  0.000  0.004  0.059  0.000  0.000  0.000  0.000  0.000  0.000  0.000  0.000  0.000  0.000  0.000  0.000  0.063
    4  0.000  0.022  0.000  0.003  0.000  0.000  0.000  0.000  0.000  0.000  0.000  0.000  0.000  0.000  0.000  0.000  0.026
    5  0.000  0.008  0.002  0.000  0.000  0.000  0.000  0.000  0.000  0.000  0.000  0.000  0.000  0.000  0.000  0.000  0.010
    6  0.000  0.000  0.004  0.059  0.000  0.000  0.000  0.000  0.000  0.000  0.000  0.000  0.000  0.000  0.000  0.000  0.063
    7  0.000  0.000  0.000  0.000  0.203  0.130  0.000  0.001  0.006  0.000  0.000  0.000  0.000  0.000  0.001  0.000  0.341
    8  0.000  0.000  0.000  0.000  0.203  0.130  0.000  0.001  0.006  0.000  0.000  0.000  0.000  0.000  0.001  0.000  0.341
tot    0.000  0.059  0.012  0.126  0.405  0.261  0.001  0.002  0.012  0.000  0.000  0.000  0.000  0.000  0.001  0.000  0.880
```

The filled states of r²SCAN+U, per eV and atom, summed from VASP's projections with a Gaussian of standard deviation 0.15 eV, and the two spectra in barns per eV and atom, are below. Rows with next to no filled states are left out.

| Binding energy (eV) | Cl s | Cl p | Cl d | V s | V p | V d | V f | At 1.5 keV | At 6 keV |
| --- | --- | --- | --- | --- | --- | --- | --- | --- | --- |
| -0.4 | 0.000 | 0.001 | 0.000 | 0.000 | 0.000 | 0.001 | 0.000 | 8.91 | 0.0701 |
| -0.2 | 0.000 | 0.016 | 0.000 | 0.000 | 0.000 | 0.034 | 0.000 | 33.8 | 0.264 |
| 0.0 | 0.000 | 0.089 | 0.001 | 0.000 | 0.001 | 0.212 | 0.001 | 78.6 | 0.609 |
| 0.2 | 0.001 | 0.155 | 0.002 | 0.001 | 0.002 | 0.436 | 0.001 | 119 | 0.913 |
| 0.4 | 0.001 | 0.143 | 0.003 | 0.001 | 0.003 | 0.493 | 0.002 | 124 | 0.946 |
| 0.6 | 0.001 | 0.083 | 0.002 | 0.002 | 0.002 | 0.343 | 0.001 | 96.7 | 0.752 |
| 0.8 | 0.000 | 0.030 | 0.001 | 0.001 | 0.001 | 0.112 | 0.000 | 83.7 | 0.744 |
| 1.0 | 0.000 | 0.132 | 0.000 | 0.000 | 0.002 | 0.016 | 0.003 | 146 | 1.49 |
| 1.2 | 0.001 | 0.540 | 0.001 | 0.000 | 0.008 | 0.022 | 0.010 | 287 | 3 |
| 1.4 | 0.002 | 0.930 | 0.002 | 0.001 | 0.013 | 0.055 | 0.014 | 413 | 4.35 |
| 1.6 | 0.003 | 0.861 | 0.003 | 0.002 | 0.014 | 0.075 | 0.012 | 448 | 4.74 |
| 1.8 | 0.003 | 0.704 | 0.002 | 0.002 | 0.019 | 0.078 | 0.011 | 425 | 4.54 |
| 2.0 | 0.004 | 0.712 | 0.002 | 0.002 | 0.025 | 0.072 | 0.011 | 407 | 4.4 |
| 2.2 | 0.005 | 0.701 | 0.003 | 0.003 | 0.028 | 0.081 | 0.011 | 400 | 4.36 |
| 2.4 | 0.006 | 0.665 | 0.003 | 0.004 | 0.027 | 0.107 | 0.010 | 392 | 4.29 |
| 2.6 | 0.006 | 0.648 | 0.003 | 0.004 | 0.025 | 0.127 | 0.008 | 380 | 4.18 |
| 2.8 | 0.006 | 0.612 | 0.003 | 0.005 | 0.022 | 0.138 | 0.007 | 368 | 4.04 |
| 3.0 | 0.005 | 0.559 | 0.004 | 0.005 | 0.019 | 0.150 | 0.005 | 371 | 4.07 |
| 3.2 | 0.007 | 0.662 | 0.005 | 0.005 | 0.026 | 0.212 | 0.004 | 397 | 4.36 |
| 3.4 | 0.008 | 0.735 | 0.006 | 0.006 | 0.040 | 0.233 | 0.004 | 413 | 4.56 |
| 3.6 | 0.007 | 0.605 | 0.005 | 0.006 | 0.040 | 0.167 | 0.002 | 398 | 4.49 |
| 3.8 | 0.007 | 0.583 | 0.004 | 0.008 | 0.044 | 0.116 | 0.002 | 391 | 4.57 |
| 4.0 | 0.009 | 0.688 | 0.004 | 0.015 | 0.054 | 0.122 | 0.002 | 398 | 4.91 |
| 4.2 | 0.012 | 0.627 | 0.004 | 0.030 | 0.045 | 0.113 | 0.002 | 373 | 5.03 |
| 4.4 | 0.012 | 0.425 | 0.003 | 0.046 | 0.019 | 0.076 | 0.001 | 311 | 4.75 |
| 4.6 | 0.010 | 0.328 | 0.002 | 0.064 | 0.004 | 0.042 | 0.001 | 243 | 4.2 |
| 4.8 | 0.007 | 0.254 | 0.002 | 0.058 | 0.001 | 0.029 | 0.001 | 177 | 3.3 |
| 5.0 | 0.003 | 0.131 | 0.001 | 0.032 | 0.001 | 0.020 | 0.000 | 106 | 2.03 |
| 5.2 | 0.001 | 0.029 | 0.000 | 0.007 | 0.000 | 0.005 | 0.000 | 45.4 | 0.876 |
| 5.4 | 0.000 | 0.002 | 0.000 | 0.000 | 0.000 | 0.000 | 0.000 | 12.7 | 0.246 |
| 14.4 | 0.038 | 0.000 | 0.000 | 0.000 | 0.001 | 0.001 | 0.000 | 401 | 14.3 |
| 14.6 | 0.584 | 0.002 | 0.000 | 0.000 | 0.009 | 0.016 | 0.002 | 1140 | 40.8 |
| 14.8 | 1.867 | 0.006 | 0.000 | 0.002 | 0.034 | 0.046 | 0.008 | 1870 | 66.8 |
| 15.0 | 1.540 | 0.005 | 0.000 | 0.006 | 0.033 | 0.028 | 0.008 | 1830 | 65.7 |
| 15.2 | 0.604 | 0.003 | 0.000 | 0.010 | 0.013 | 0.005 | 0.003 | 1220 | 43.6 |
| 15.4 | 0.362 | 0.003 | 0.000 | 0.016 | 0.005 | 0.001 | 0.001 | 704 | 25.3 |
| 15.6 | 0.322 | 0.003 | 0.000 | 0.018 | 0.003 | 0.001 | 0.000 | 449 | 16.2 |
| 15.8 | 0.174 | 0.001 | 0.000 | 0.011 | 0.001 | 0.000 | 0.000 | 269 | 9.74 |
| 16.0 | 0.041 | 0.000 | 0.000 | 0.003 | 0.000 | 0.000 | 0.000 | 119 | 4.31 |
| 16.2 | 0.003 | 0.000 | 0.000 | 0.000 | 0.000 | 0.000 | 0.000 | 34.5 | 1.25 |

The peaks at 1.5 keV are below. A peak's place in LAK is the energy that has the same share of the electrons above it.

| Phase | Binding energy (eV) | In LAK (eV) | Height (b/eV per atom) | Made of |
| --- | --- | --- | --- | --- |
| VCl3 | 0.3 ± <0.1 | 0.3 | 127 | Cl p 53%, V d 45% |
| VCl3 | 1.6 ± 0.1 | 1.5 | 448 | Cl p 95% |
| VCl3 | 3.4 ± 0.1 | 3.3 | 413 | Cl p 85% |
| VCl3 | 14.9 ± 0.1 | 15.0 | 1960 | Cl s 99% |

### MnCl2, a competing phase

In r²SCAN+U, on a 9×9×5 mesh, the highest filled level is at 2.2067 eV. The settings and the last cycles are below, and then, as a sample of VASP's projections, those of the highest filled band of spin up at the first k-point. The atoms are 2 Cl, 1 Mn, in that order.

```
ENCUT = 500
ISMEAR = 0
SIGMA = 0.03
ISPIN = 2
LDAU = True
LDAUL = -1 2
LDAUU = 0.0 1.7
METAGGA = R2SCAN
LORBIT = 1
RWIGS = 1.1 1.39

       N       E                     dE             d eps       ncg     rms          rms(c)
DAV:  17    -0.328936808419E+02    0.21560E-04   -0.25173E-06  8632   0.414E-02    0.418E-03
DAV:  18    -0.328936789576E+02    0.18843E-05   -0.62077E-07  7312   0.307E-02
   1 F= -.32893679E+02 E0= -.32893679E+02  d E =-.805568E-83  mag=     5.0000

band    17 # energy    2.13925089 # occ.  1.00000000
ion      s     py     pz     px    dxy    dyz    dz2    dxz  x2-y2  fy3x2   fxyz   fyz2    fz3   fxz2   fzx2    fx3    tot
    1  0.000  0.003  0.000  0.205  0.000  0.000  0.000  0.001  0.000  0.000  0.000  0.000  0.000  0.000  0.000  0.000  0.209
    2  0.000  0.003  0.000  0.205  0.000  0.000  0.000  0.001  0.000  0.000  0.000  0.000  0.000  0.000  0.000  0.000  0.209
    3 -0.000  0.000  0.000  0.000  0.262  0.002  0.000  0.145  0.004  0.000  0.000  0.000  0.000  0.000  0.000  0.000  0.414
tot   -0.000  0.006  0.000  0.410  0.263  0.002  0.000  0.147  0.004  0.000  0.000  0.000  0.000  0.000  0.000  0.000  0.831
```

In LAK+U, on a 9×9×5 mesh, the highest filled level is at 2.1798 eV. The settings and the last cycles are below, and then, as a sample of VASP's projections, those of the highest filled band of spin up at the first k-point. The atoms are 2 Cl, 1 Mn, in that order.

```
ENCUT = 500
ISMEAR = 0
SIGMA = 0.03
ISPIN = 2
LDAU = True
LDAUL = -1 2
LDAUU = 0.0 1.7
METAGGA = LAK
LORBIT = 1
RWIGS = 1.1 1.39

       N       E                     dE             d eps       ncg     rms          rms(c)
DAV:  17    -0.418668261735E+01   -0.35128E-05   -0.35437E-06 12512   0.554E-02    0.740E-03
DAV:  18    -0.418668231537E+01    0.30197E-06   -0.18778E-06  7592   0.173E-02
   1 F= -.41866823E+01 E0= -.41866823E+01  d E =-.266184E-90  mag=     5.0000

band    17 # energy    2.11298083 # occ.  1.00000000
ion      s     py     pz     px    dxy    dyz    dz2    dxz  x2-y2  fy3x2   fxyz   fyz2    fz3   fxz2   fzx2    fx3    tot
    1  0.000  0.005  0.000  0.200  0.000  0.000  0.000  0.001  0.000  0.000  0.000  0.000  0.000  0.000  0.000  0.000  0.206
    2  0.000  0.005  0.000  0.200  0.000  0.000  0.000  0.001  0.000  0.000  0.000  0.000  0.000  0.000  0.000  0.000  0.206
    3  0.000  0.000  0.000  0.000  0.263  0.004  0.000  0.148  0.007  0.000  0.000  0.000  0.000  0.000  0.000  0.000  0.421
tot    0.000  0.010  0.000  0.399  0.263  0.004  0.000  0.149  0.007  0.000  0.000  0.000  0.000  0.000  0.000  0.000  0.833
```

The filled states of r²SCAN+U, per eV and atom, summed from VASP's projections with a Gaussian of standard deviation 0.15 eV, and the two spectra in barns per eV and atom, are below. Rows with next to no filled states are left out.

| Binding energy (eV) | Cl s | Cl p | Cl d | Mn s | Mn p | Mn d | Mn f | At 1.5 keV | At 6 keV |
| --- | --- | --- | --- | --- | --- | --- | --- | --- | --- |
| -0.4 | 0.000 | 0.001 | 0.000 | 0.000 | 0.000 | 0.001 | 0.000 | 15 | 0.122 |
| -0.2 | 0.000 | 0.022 | 0.000 | 0.000 | 0.000 | 0.022 | 0.000 | 64.3 | 0.523 |
| 0.0 | 0.001 | 0.175 | 0.001 | 0.000 | 0.000 | 0.180 | 0.000 | 165 | 1.35 |
| 0.2 | 0.003 | 0.409 | 0.002 | 0.000 | 0.001 | 0.447 | 0.001 | 263 | 2.15 |
| 0.4 | 0.004 | 0.373 | 0.002 | 0.000 | 0.001 | 0.458 | 0.001 | 271 | 2.23 |
| 0.6 | 0.004 | 0.195 | 0.001 | 0.000 | 0.001 | 0.275 | 0.001 | 188 | 1.56 |
| 0.8 | 0.002 | 0.053 | 0.000 | 0.000 | 0.000 | 0.084 | 0.000 | 93 | 0.783 |
| 1.0 | 0.000 | 0.012 | 0.000 | 0.000 | 0.000 | 0.010 | 0.000 | 48.9 | 0.442 |
| 1.2 | 0.000 | 0.057 | 0.000 | 0.000 | 0.001 | 0.012 | 0.001 | 80.4 | 0.77 |
| 1.4 | 0.001 | 0.226 | 0.000 | 0.000 | 0.007 | 0.084 | 0.003 | 191 | 1.79 |
| 1.6 | 0.002 | 0.511 | 0.001 | 0.001 | 0.019 | 0.277 | 0.006 | 354 | 3.25 |
| 1.8 | 0.003 | 0.724 | 0.002 | 0.003 | 0.027 | 0.532 | 0.008 | 511 | 4.61 |
| 2.0 | 0.004 | 0.773 | 0.002 | 0.006 | 0.026 | 0.680 | 0.006 | 624 | 5.58 |
| 2.2 | 0.006 | 0.826 | 0.003 | 0.011 | 0.026 | 0.931 | 0.006 | 688 | 6.17 |
| 2.4 | 0.006 | 0.891 | 0.004 | 0.012 | 0.028 | 0.861 | 0.005 | 672 | 6.16 |
| 2.6 | 0.004 | 0.795 | 0.004 | 0.006 | 0.032 | 0.421 | 0.005 | 572 | 5.41 |
| 2.8 | 0.003 | 0.605 | 0.003 | 0.004 | 0.032 | 0.291 | 0.004 | 447 | 4.36 |
| 3.0 | 0.002 | 0.432 | 0.003 | 0.005 | 0.025 | 0.238 | 0.003 | 354 | 3.54 |
| 3.2 | 0.003 | 0.381 | 0.003 | 0.009 | 0.023 | 0.228 | 0.002 | 311 | 3.21 |
| 3.4 | 0.007 | 0.357 | 0.002 | 0.008 | 0.021 | 0.255 | 0.002 | 321 | 3.44 |
| 3.6 | 0.010 | 0.444 | 0.003 | 0.011 | 0.025 | 0.301 | 0.001 | 379 | 4.25 |
| 3.8 | 0.012 | 0.620 | 0.004 | 0.026 | 0.033 | 0.343 | 0.002 | 458 | 5.36 |
| 4.0 | 0.013 | 0.688 | 0.005 | 0.043 | 0.027 | 0.459 | 0.001 | 497 | 6.05 |
| 4.2 | 0.011 | 0.587 | 0.004 | 0.047 | 0.022 | 0.371 | 0.001 | 461 | 5.89 |
| 4.4 | 0.010 | 0.486 | 0.003 | 0.046 | 0.021 | 0.243 | 0.001 | 373 | 5.08 |
| 4.6 | 0.007 | 0.310 | 0.002 | 0.043 | 0.009 | 0.141 | 0.000 | 265 | 3.94 |
| 4.8 | 0.004 | 0.187 | 0.001 | 0.036 | 0.003 | 0.075 | 0.000 | 169 | 2.73 |
| 5.0 | 0.002 | 0.100 | 0.001 | 0.023 | 0.001 | 0.036 | 0.000 | 94.7 | 1.64 |
| 5.2 | 0.000 | 0.037 | 0.000 | 0.009 | 0.000 | 0.013 | 0.000 | 43.9 | 0.793 |
| 5.4 | 0.000 | 0.006 | 0.000 | 0.001 | 0.000 | 0.002 | 0.000 | 15.2 | 0.28 |
| 14.2 | 0.002 | 0.000 | 0.000 | 0.000 | 0.000 | 0.000 | 0.000 | 101 | 3.63 |
| 14.4 | 0.084 | 0.000 | 0.000 | 0.000 | 0.001 | 0.001 | 0.000 | 428 | 15.3 |
| 14.6 | 0.670 | 0.001 | 0.000 | 0.001 | 0.006 | 0.009 | 0.001 | 1070 | 38.5 |
| 14.8 | 1.537 | 0.003 | 0.000 | 0.003 | 0.016 | 0.020 | 0.003 | 1650 | 59.3 |
| 15.0 | 1.358 | 0.004 | 0.000 | 0.007 | 0.017 | 0.014 | 0.003 | 1640 | 58.9 |
| 15.2 | 0.674 | 0.003 | 0.000 | 0.010 | 0.008 | 0.003 | 0.001 | 1140 | 41.1 |
| 15.4 | 0.358 | 0.002 | 0.000 | 0.011 | 0.003 | 0.001 | 0.000 | 636 | 22.9 |
| 15.6 | 0.166 | 0.001 | 0.000 | 0.006 | 0.001 | 0.000 | 0.000 | 307 | 11.1 |
| 15.8 | 0.039 | 0.000 | 0.000 | 0.002 | 0.000 | 0.000 | 0.000 | 120 | 4.34 |
| 16.0 | 0.003 | 0.000 | 0.000 | 0.000 | 0.000 | 0.000 | 0.000 | 33.3 | 1.21 |

The peaks at 1.5 keV are below. A peak's place in LAK is the energy that has the same share of the electrons above it.

| Phase | Binding energy (eV) | In LAK (eV) | Height (b/eV per atom) | Made of |
| --- | --- | --- | --- | --- |
| MnCl2 | 0.3 ± <0.1 | 0.3 | 281 | Cl p 60%, Mn d 38% |
| MnCl2 | 2.3 ± <0.1 | 2.3 | 692 | Cl p 63%, Mn d 32% |
| MnCl2 | 4.0 ± 0.1 | 3.9 | 497 | Cl p 65%, Mn d 22% |
| MnCl2 | 14.9 ± 0.2 | 15.1 | 1730 | Cl s 99% |

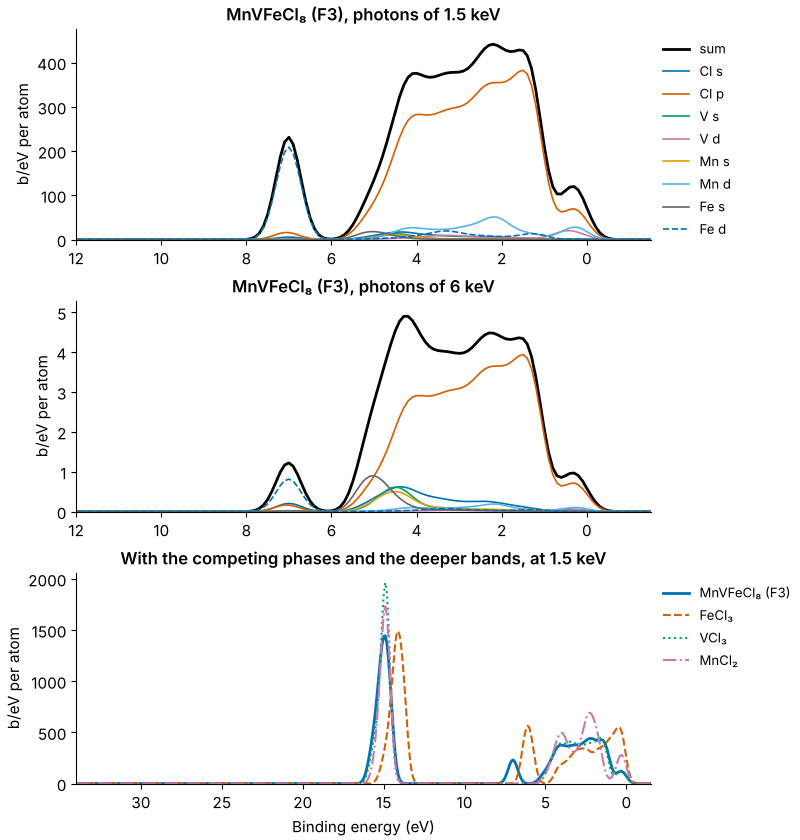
The valence photoemission of MnVFeCl8 (F3) in r²SCAN+U without spin–orbit coupling, by orbital at two photon energies, and beside its competing phases. Each crystal's energies are counted from its own valence top, or Fermi level if it has no gap, and lines are drawn 0.6 eV wide. The first two panels are scaled to the upper band, so a deeper peak may run off them.


Each is the whole time from the start to the converged result. Like runs can differ several times over from one machine to another.

```
```

## Surface energies, cleavage and equilibrium shape of MnVFeCl₈, polymorph F3

### Set-up

The slabs are cut from F3-11, the ordering of polymorph F3 that stands for the most weight at 300 K, 64%. All the spins start parallel. No other order or filling of the orbitals was tried in the slabs. U is 1.5 eV on V, 1.7 eV on Mn and 2.5 eV on Fe, as calculated for this crystal. The crystal's cell and atoms were relaxed without U, and are kept. Miller indices refer to the conventional P1 cell with a = 6.799, b = 11.040 and c = 13.918 Å, α = 96.5°, β = 102.7° and γ = 95.9°.

A face's energy γ is what it costs to make a unit of its area, found from a slab with two faces: γ = (E_slab − N e_crystal)/2A, where the slab has N atoms and A is the area of one side. It sets which faces a crystal shows, where it cleaves, and how much small particles or thin films pay for their surface.

The many faces and cuts are ranked first in PET-OMat, an open machine-learned potential trained on PBE and PBE+U, with the D3 dispersion correction added. D3 alone treats Mn as Cu and Fe as Cu. The faces tried are the lattice's densest planes and those whose planes of atoms lie furthest apart. Each is cut between every two planes of atoms, through a plane whose atoms can be shared between the two sides, and along the path that breaks the weakest bonds, which needn't be flat. Every slab has the crystal's own composition. The lowest cuts are relaxed with their middle held, first in their own symmetry and then after a random shake of 0.1 Å.

### The ranking in PET-OMat

| Face | Spacing of lattice planes (Å) | Widest empty space between planes of atoms (Å) | Faces of its kind, with their opposites |
| --- | --- | --- | --- |
| (001) | 13.44 | 1.02 | 2 |
| (010) | 10.87 | 1.94 | 2 |
| (0 1 −1) | 9.10 | 0.53 | 2 |
| (011) | 7.93 | 0.82 | 2 |
| (100) | 6.58 | 0.52 | 2 |
| (1 0 −1) | 6.54 | 1.38 | 2 |
| (0 1 −2) | 6.11 | 0.80 | 2 |
| (1 −1 0) | 5.99 | 0.43 | 2 |
| (−1 1 1) | 5.77 | 2.97 | 2 |
| (1 1 −1) | 5.46 | 1.04 | 2 |
| (101) | 5.43 | 1.98 | 2 |
| (1 1 −5) | 2.70 | 1.96 | 2 |
| (121) | 3.56 | 1.51 | 2 |

For the cuts that were relaxed the program returned the following, with energies in J/m². Each relaxation has at most 90 steps, and a shake is kept only if it gains over 0.02 J/m² and 4%. A result is rejected if an atom moves over 3 Å, atoms come too close, the slab swells by 2.4 Å or its surface energy falls below −0.03 J/m², which may also drop a real reconstruction. Broken bonds are counted for one surface cell, whose area is given. A bond's cutoff is put in the widest gap among that pair's distances in the crystal, between 1.15 and 1.4 times the shortest, which gives 2.98 Å for Fe–Cl, 3.10 Å for Mn–Cl and 2.96 Å for V–Cl.

| Face | Atoms | Area (Å²) | Like sides | Broken bonds | Largest move (Å) | As cut | Relaxed | Shaken |
| --- | --- | --- | --- | --- | --- | --- | --- | --- |
| (−1 1 1) | 88 | 174.0 | no | none | 0.15 | 0.102 | 0.095 | 0.095 |
| (1 −1 0) | 88 | 167.7 | no | 4 Fe–Cl | 1.34 | 0.304 | 0.166 | 0.166 |
| (1 −1 0) | 88 | 167.7 | no | 8 Mn–Cl | 1.19 | 0.300 | 0.167 | 0.167 |
| (001) | 44 | 74.7 | no | 3 Fe–Cl, 1 V–Cl | 1.15 | 0.440 | 0.176 | 0.176 |
| (1 −1 0) | 88 | 167.7 | no | 1 Fe–Cl, 3 V–Cl | 0.85 | 0.291 | 0.196 | 0.187 |
| (100) | 88 | 152.7 | no | 3 V–Cl, 1 Fe–Cl, 4 Mn–Cl | 1.54 | 0.391 | 0.197 | 0.197 |
| (100) | 88 | 152.7 | no | 1 V–Cl, 4 Mn–Cl, 3 Fe–Cl | 1.27 | 0.368 | 0.198 | 0.198 |
| (001) | 88 | 149.3 | no | 8 Fe–Cl | 0.71 | 0.452 | 0.198 | 0.198 |
| (001) | 44 | 74.7 | no | 4 Fe–Cl | 0.71 | 0.452 | 0.198 | 0.198 |
| (001) | 88 | 149.3 | no | 7 Fe–Cl, 1 V–Cl | 1.37 | 0.498 | 0.210 | 0.210 |
| (010) | 88 | 184.6 | no | 6 Fe–Cl, 6 Mn–Cl | 1.70 | 0.480 | 0.218 | 0.218 |
| (010) | 44 | 92.3 | no | 3 Fe–Cl, 3 Mn–Cl | 1.70 | 0.480 | 0.218 | 0.218 |
| (100) | 88 | 152.7 | no | 3 Fe–Cl, 1 V–Cl, 4 Mn–Cl | 1.90 | 0.415 | 0.219 | 0.219 |
| (100) | 88 | 152.7 | no | 4 Fe–Cl, 4 Mn–Cl, 2 V–Cl | 1.88 | 0.502 | 0.221 | 0.221 |
| (011) | 88 | 126.6 | no | 3 V–Cl, 4 Mn–Cl, 1 Fe–Cl | 1.70 | 0.459 | 0.221 | 0.221 |
| (1 0 −1) | 88 | 153.4 | no | 2 Fe–Cl, 4 Mn–Cl | 0.96 | 0.364 | 0.225 | 0.224 |
| (010) | 44 | 92.3 | no | 1 V–Cl, 3 Mn–Cl, 2 Fe–Cl | 1.61 | 0.495 | 0.229 | 0.229 |
| (1 0 −1) | 88 | 153.4 | no | 4 Mn–Cl, 2 Fe–Cl | 1.03 | 0.377 | 0.230 | 0.230 |
| (100) | 88 | 152.7 | no | 6 Mn–Cl, 3 Fe–Cl | 2.71 | 0.448 | 0.232 | 0.223 |
| (1 0 −1) | 88 | 153.4 | no | 4 Mn–Cl, 2 V–Cl | 1.08 | 0.381 | 0.233 | 0.233 |
| (0 1 −2) | 88 | 164.2 | no | 3 V–Cl, 5 Fe–Cl, 4 Mn–Cl | 2.28 | 0.542 | 0.236 | 0.236 |
| (1 1 −5) | 176 | 372.2 | no | 6 V–Cl, 10 Fe–Cl, 8 Mn–Cl | 2.10 | 0.499 | 0.237 | 0.237 |
| (100) | 88 | 152.7 | no | 3 Fe–Cl, 4 Mn–Cl, 3 V–Cl | 1.55 | 0.515 | 0.237 | 0.237 |
| (0 1 −2) | 88 | 164.2 | no | 2 V–Cl, 6 Fe–Cl, 4 Mn–Cl | 2.31 | 0.555 | 0.238 | 0.238 |
| (011) | 88 | 126.6 | no | 6 Mn–Cl, 3 Fe–Cl | 2.47 | 0.516 | 0.241 | 0.241 |
| (0 1 −2) | 88 | 164.2 | no | 2 V–Cl, 6 Fe–Cl, 4 Mn–Cl | 1.48 | 0.534 | 0.242 | 0.242 |
| (101) | 88 | 185.0 | no | 4 V–Cl, 4 Fe–Cl, 4 Mn–Cl | 1.35 | 0.476 | 0.244 | 0.244 |
| (001) | 44 | 74.7 | no | 8 Mn–Cl | 1.07 | 0.509 | 0.245 | 0.245 |
| (1 0 −1) | 88 | 153.4 | no | 2 Fe–Cl, 4 Mn–Cl | 1.24 | 0.404 | 0.246 | 0.246 |
| (1 1 −5) | 176 | 372.2 | no | 8 Fe–Cl, 8 V–Cl, 8 Mn–Cl | 1.46 | 0.500 | 0.250 | 0.248 |
| (101) | 88 | 185.0 | no | 4 V–Cl, 4 Mn–Cl, 4 Fe–Cl | 1.19 | 0.496 | 0.252 | 0.252 |
| (0 1 −2) | 88 | 164.2 | no | 4 V–Cl, 4 Mn–Cl, 4 Fe–Cl | 1.62 | 0.548 | 0.259 | 0.259 |
| (1 1 −5) | 176 | 372.2 | no | 7 V–Cl, 9 Fe–Cl, 8 Mn–Cl | 2.36 | 0.559 | 0.277 | 0.276 |
| (1 1 −1) | 88 | 183.9 | no | 4 Fe–Cl, 8 Mn–Cl | 1.00 | 0.539 | 0.297 | 0.297 |
| (011) | 88 | 126.6 | no | 4 Mn–Cl, 4 V–Cl, 3 Fe–Cl | 2.85 | 0.756 | 0.300 (cut to 40 steps, as more were rejected) | rejected |
| (0 1 −1) | 44 | 110.3 | no | 2 Fe–Cl, 4 Mn–Cl, 2 V–Cl | 2.30 | 0.489 | 0.304 | 0.304 |
| (010) | 44 | 92.3 | no | 2 Fe–Cl, 4 Mn–Cl | 1.33 | 0.500 | 0.307 | 0.307 |
| (1 0 −1) | 88 | 153.4 | no | 4 V–Cl, 4 Mn–Cl, 4 Fe–Cl | 2.22 | 0.806 | 0.313 (cut to 40 steps, as more were rejected) | rejected |
| (001) | 44 | 74.7 | no | 2 V–Cl, 2 Fe–Cl | 2.11 | 0.673 | 0.318 | 0.318 |
| (011) | 88 | 126.6 | no | 4 Mn–Cl, 2 V–Cl, 5 Fe–Cl | 2.59 | 0.740 | 0.322 (cut to 40 steps, as more were rejected) | rejected |
| (1 1 −5) | 176 | 372.2 | no | 24 Mn–Cl, 4 Fe–Cl, 4 V–Cl | 1.08 | 0.500 | 0.327 (cut to 15 steps, as more were rejected) | rejected |
| (011) | 176 | 253.2 | no | 6 Mn–Cl, 5 V–Cl, 10 Fe–Cl | 2.19 | 0.760 | 0.336 (cut to 40 steps, as more were rejected) | rejected |
| (010) | 44 | 92.3 | no | 4 Mn–Cl, 2 V–Cl | 1.64 | 0.534 | 0.344 | 0.344 |
| (101) | 88 | 185.0 | no | 3 V–Cl, 12 Mn–Cl, 1 Fe–Cl | 1.48 | 0.523 | 0.346 (cut to 40 steps, as more were rejected) | rejected |
| (121) | 132 | 282.1 | no | 8 V–Cl, 7 Fe–Cl, 9 Mn–Cl | 2.00 | 0.700 | 0.347 (cut to 40 steps, as more were rejected) | 0.346 |
| (121) | 132 | 282.1 | no | 3 V–Cl, 12 Mn–Cl, 5 Fe–Cl | 2.00 | 0.572 | 0.351 | 0.351 |
| (121) | 132 | 282.1 | no | 5 V–Cl, 12 Mn–Cl, 3 Fe–Cl | 1.67 | 0.564 | 0.351 | 0.351 |
| (121) | 132 | 282.1 | no | 5 V–Cl, 12 Mn–Cl, 3 Fe–Cl | 1.98 | 0.589 | 0.354 | 0.354 |
| (1 1 −1) | 88 | 183.9 | no | 8 Mn–Cl, 2 V–Cl, 2 Fe–Cl | 0.95 | 0.614 | 0.358 | 0.358 |
| (0 1 −1) | 44 | 110.3 | no | 4 Fe–Cl, 4 Mn–Cl | 1.63 | 0.619 | 0.366 | 0.366 |
| (1 −1 0) | 88 | 167.7 | no | 5 V–Cl, 7 Fe–Cl | 2.63 | 0.795 | 0.367 (cut to 40 steps, as more were rejected) | rejected |
| (1 1 −1) | 88 | 183.9 | no | 1 Fe–Cl, 3 V–Cl, 8 Mn–Cl | 1.55 | 0.546 | 0.376 (cut to 15 steps, as more were rejected) | rejected |
| (0 1 −2) | 88 | 164.2 | no | 12 Mn–Cl, 2 Fe–Cl, 2 V–Cl | 1.74 | 0.563 | 0.388 | 0.388 |
| (0 1 −1) | 88 | 220.6 | no | 8 Fe–Cl, 6 V–Cl, 4 Mn–Cl | 1.97 | 0.734 | 0.395 | 0.395 |
| (1 −1 0) | 88 | 167.7 | no | 6 Mn–Cl, 1 V–Cl, 7 Fe–Cl | 2.55 | 0.799 | 0.395 (cut to 40 steps, as more were rejected) | rejected |
| (0 1 −1) | 44 | 110.3 | no | 4 Fe–Cl, 3 V–Cl, 2 Mn–Cl | 1.97 | 0.734 | 0.395 | 0.395 |
| (101) | 88 | 185.0 | no | 7 Fe–Cl, 4 Mn–Cl, 1 V–Cl | 1.25 | 0.535 | 0.411 | 0.411 |
| (1 0 −1) | 88 | 153.4 | no | 6 Fe–Cl, 4 Mn–Cl, 2 V–Cl | 1.31 | 0.753 | 0.412 (cut to 15 steps, as more were rejected) | rejected |
| (0 1 −1) | 44 | 110.3 | no | 3 Fe–Cl, 6 Mn–Cl | 1.22 | 0.596 | 0.413 (cut to 15 steps, as more were rejected) | rejected |
| (1 1 −1) | 88 | 183.9 | no | 8 Mn–Cl, 4 V–Cl, 7 Fe–Cl | 2.90 | 0.918 | 0.431 (cut to 40 steps, as more were rejected) | rejected |
| (1 1 −1) | 88 | 183.9 | no | 8 Mn–Cl, 4 V–Cl, 7 Fe–Cl | 2.75 | 0.924 | 0.441 (cut to 40 steps, as more were rejected) | rejected |
| (0 1 −2) | 88 | 164.2 | no | 4 Mn–Cl, 7 V–Cl, 1 Fe–Cl | 1.60 | 0.774 | 0.455 | 0.454 |
| (1 1 −1) | 88 | 183.9 | no | 8 Mn–Cl, 4 V–Cl, 7 Fe–Cl | 2.51 | 0.918 | 0.466 (cut to 40 steps, as more were rejected) | rejected |
| (101) | 88 | 185.0 | no | 6 Mn–Cl, 4 Fe–Cl, 5 V–Cl | 2.08 | 0.931 | 0.493 | 0.492 |

A face's best cut is its lowest, though a tie within 5% goes to one with like sides, and then to the one with fewest atoms.

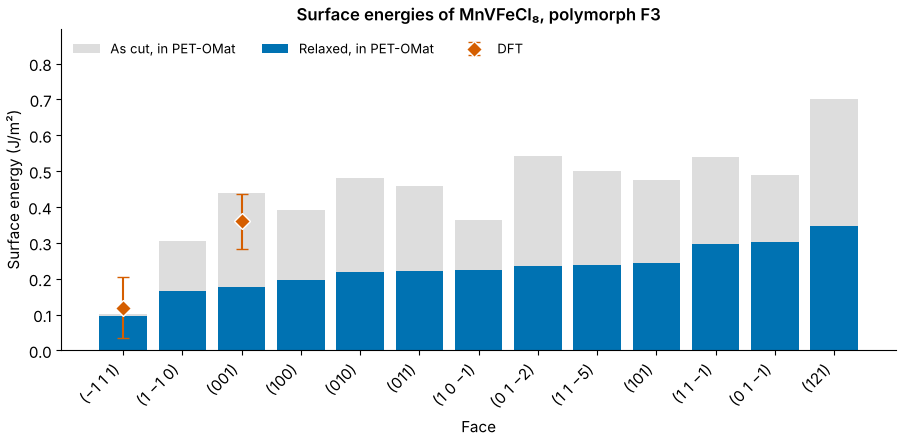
The energy of each face's best cut, before and after relaxing in PET-OMat, and in DFT for the faces that were run there, with their numerical errors where those are larger than the markers.

### The equilibrium shape

By Wulff's construction, the shape of least surface energy for its volume has each face at a distance from the centre in proportion to its γ. A face whose plane lies outside the others' doesn't appear. Where a slab's sides differ, both get their mean energy.

| Face | γ (J/m²) | Share of the area |
| --- | --- | --- |
| (−1 1 1) | 0.095 | 45% |
| (1 −1 0) | 0.166 | 2% |
| (001) | 0.176 | 19% |
| (100) | 0.197 | 9% |
| (010) | 0.218 | 14% |
| (011) | 0.221 | 4% |
| (1 0 −1) | 0.225 | under 1% |
| (0 1 −2) | 0.236 | 6% |
| (1 1 −5) | 0.237 | 2% |
| (101) | 0.244 | none |
| (1 1 −1) | 0.297 | under 1% |
| (0 1 −1) | 0.304 | none |
| (121) | 0.347 | none |

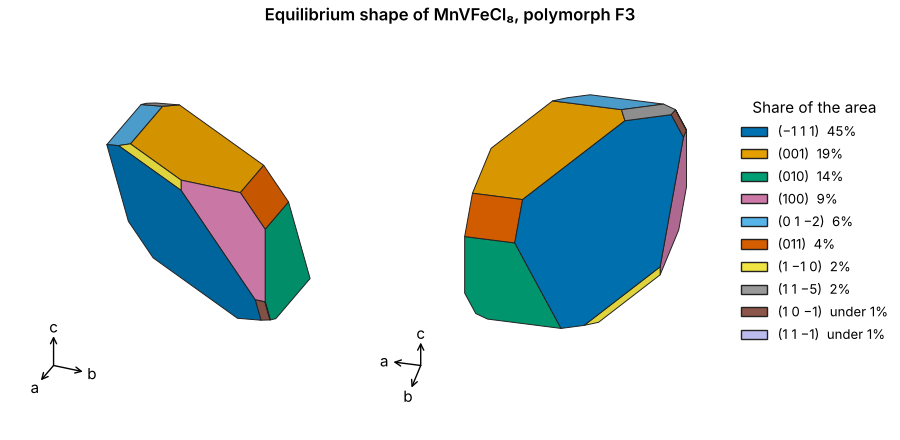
The equilibrium shape by Wulff's construction from PET-OMat's surface energies, seen from two directions. Faces that symmetry makes equal share a colour with their opposites, and the arrows are the cell's edges.

The mean over the area is Σ share × γ = 0.154 J/m², and the faces' spread about it is 36% of that. With the distances in units of γ, the shape has an area of 0.598 and a volume of 0.03061, so its shape factor A/V^(2/3) is 6.11, against (36π)^(1/3) = 4.84 for a sphere. The crystal has 22.81 Å³ an atom, so a particle whose volume is that of a cube of side L has a surface energy per atom of 9.58 meV/Å² × 6.11 × 22.81 Å³/L, which is 27 meV for 5 nm, 7 meV for 20 nm and 1 meV for 100 nm.

### Slabs in DFT

The faces (−1 1 1) and (001) are calculated in r²SCAN+rVV10+U, in VASP with a 600 eV cutoff. Each run starts from PET-OMat's slab. After each DFT point, the next geometry is the least of PET-OMat's energy with its slope corrected to DFT's forces, within 0.2 Å.

#### The (−1 1 1) face

The slab has 88 atoms in 2 repeats of the crystal, and as cut is 8.6 Å thick between its outermost atoms, with 14.6 Å of vacuum. Its surface cell is 12.359 by 14.082 Å at 89.9°, with an area of 174.04 Å², and its k-mesh is 2×2×1. The cut breaks no bond of the crystal's first shells. For speed the projectors are applied in real space, here and in the crystal's run. Its two sides differ, so a dipole correction is applied, and the energy is the mean of the two. The 32 atoms nearest the middle are held.

The crystal itself is calculated first, in a cell with the same surface vectors and a 2×2×4 mesh, so that errors of the mesh cancel. VASP printed:

```
  FREE ENERGIE OF THE ION-ELECTRON SYSTEM (eV)
  ---------------------------------------------------
  free  energy   TOTEN  =      -427.60161826 eV

  energy  without entropy=     -427.60161826  energy(sigma->0) =     -427.60161826

 POSITION                                       TOTAL-FORCE (eV/Angst)
 -----------------------------------------------------------------------------------
      2.50635     11.44227      4.26251         0.052045     -0.032989      0.059334
      3.48942     13.24294      1.51922         0.030614     -0.040603     -0.079679
      2.74885      4.43585      4.25192         0.010410      0.077954      0.102090
     12.77244      4.45430      1.55979         0.012861      0.076831     -0.116354
     11.96781      9.61842      4.26308        -0.034388      0.036386      0.060620
      5.57462      6.25760      4.26678         0.040420     -0.021200      0.054666
     13.05890     11.42030      1.52539        -0.047746     -0.051022     -0.061095
      5.87063     13.22899      4.25475        -0.015930     -0.041358      0.070746
      2.66589      8.08363      4.28089        -0.010401     -0.042088      0.068038
      3.56521      9.55259      1.55248         0.000180      0.048453     -0.057233
      5.64415      2.77600      4.25057        -0.020126     -0.004771      0.069874
      9.85004      2.75412      1.48443         0.030550     -0.016201     -0.073769
      3.74294      6.24679      1.55577        -0.035437      0.013572     -0.081486
      6.68062      8.09634      1.55348         0.034525     -0.084761     -0.126270
     12.93606      0.84239      1.51137         0.018856     -0.045800     -0.070502
      8.75999     14.91214      4.27475        -0.037709     -0.020458      0.055696
      8.67621     11.42938      4.24535         0.045022     -0.019182      0.065507
      9.66479     13.24342      1.51359         0.021592     -0.044213     -0.077823
      8.92949      4.42069      4.24562        -0.017939      0.069909      0.109001
      6.58801      4.48040      1.54420         0.002113      0.076625     -0.106740
      5.74878      9.58452      4.23689        -0.028917      0.078161      0.133351
     11.72738      6.27379      4.26338         0.051827     -0.002098      0.076524
      6.86718     11.42146      1.52639        -0.051552     -0.028487     -0.060468
     12.04629     13.23481      4.24997        -0.031490     -0.036850      0.072334
      8.86747      8.11719      4.27056        -0.000676     -0.056107      0.054874
      9.77312      9.57777      1.54387         0.030216      0.031079     -0.062032
     11.81716      2.77414      4.26206        -0.023412     -0.004536      0.067414
      3.67980      2.76365      1.49756         0.030836     -0.009367     -0.072605
      9.94474      6.22674      1.54359        -0.043750      0.043923     -0.059440
     12.83840      8.08826      1.54490         0.037362     -0.038213     -0.054237
      6.74495      0.83286      1.50376         0.024040     -0.043755     -0.062018
      2.58345     14.91287      4.28338        -0.032304     -0.022091      0.061402
      4.65029      4.53808      2.87902         0.009556     -0.105840      0.043983
      4.67596      7.99366      2.92523        -0.064115      0.068501     -0.007118
     10.82488      4.52436      2.87873         0.007635     -0.027724      0.020182
      7.76975      9.64803      2.88866         0.041784      0.032775      0.001125
     10.85361     14.88238      2.88448         0.010895      0.005817      0.003259
      7.75025      2.78274      2.85334         0.008713     -0.063184      0.025068
      4.67471     14.87629      2.89718        -0.001036      0.012969     -0.009617
      1.58136      2.78033      2.88627        -0.015430     -0.059933      0.007083
      1.58468     13.10925      2.88622         0.012785      0.151061      0.010465
     13.94582      9.66660      2.93797         0.006028      0.018649     -0.051859
      7.77069     13.11531      2.88769        -0.001457      0.130183      0.008394
     10.87974      8.00160      2.90131        -0.057048     -0.010015     -0.010687
 -----------------------------------------------------------------------------------
    total drift:                               -0.025614      0.000542     -0.004089
```

Its 44 atoms have −427.6016 eV, or −9.71822 eV each, and its largest force is 0.157 eV/Å. Those leftover forces are taken off the slab's, and the work that they do is added back to its energy, so that only the face moves the atoms.

The slab's point 1, which is its lowest:

```
       N       E                     dE             d eps       ncg     rms          rms(c)
DAV:   1    -0.853437400356E+03   -0.85344E+03   -0.21472E+01 15645   0.313E+01    0.174E+01
DAV:   2    -0.852904741110E+03    0.53266E+00   -0.24463E+01 15615   0.312E+01    0.122E+01
DAV:   3    -0.852626441255E+03    0.27830E+00   -0.17001E+00 15945   0.136E+01    0.809E+00
DAV:   4    -0.852594866876E+03    0.31574E-01   -0.71750E-01 16005   0.901E+00    0.541E+00
DAV:   5    -0.852624815537E+03   -0.29949E-01   -0.43098E-01 16635   0.611E+00    0.324E+00
DAV:   6    -0.852626143515E+03   -0.13280E-02   -0.14659E-01 16155   0.320E+00    0.160E+00
DAV:   7    -0.852633919494E+03   -0.77760E-02   -0.55969E-02 16350   0.129E+00    0.781E-01
DAV:   8    -0.852635704377E+03   -0.17849E-02   -0.15688E-02 16485   0.110E+00    0.481E-01
DAV:   9    -0.852636145294E+03   -0.44092E-03   -0.49594E-03 16725   0.384E-01    0.312E-01
DAV:  10    -0.852636868866E+03   -0.72357E-03   -0.25395E-03 16080   0.398E-01    0.190E-01
DAV:  11    -0.852637736158E+03   -0.86729E-03   -0.12568E-03 16080   0.197E-01    0.148E-01
DAV:  12    -0.852638116820E+03   -0.38066E-03   -0.62780E-04 14700   0.132E-01    0.141E-01
DAV:  13    -0.852638852857E+03   -0.73604E-03   -0.44376E-04  9615   0.128E-01    0.131E-01
DAV:  14    -0.852640173664E+03   -0.13208E-02   -0.16118E-03 12870   0.200E-01    0.126E-01
DAV:  15    -0.852640524713E+03   -0.35105E-03   -0.10343E-03 14805   0.101E-01    0.122E-01
DAV:  16    -0.852641073974E+03   -0.54926E-03   -0.31920E-04  8790   0.107E-01    0.116E-01
DAV:  17    -0.852643590899E+03   -0.25169E-02   -0.11533E-02 14400   0.582E-01    0.123E-01
DAV:  18    -0.852644592109E+03   -0.10012E-02   -0.53513E-03 15450   0.242E-01    0.107E-01
DAV:  19    -0.852644789129E+03   -0.19702E-03   -0.71305E-04 10890   0.129E-01    0.935E-02
DAV:  20    -0.852644895829E+03   -0.10670E-03   -0.54428E-04 12690   0.915E-02    0.749E-02
DAV:  21    -0.852645510110E+03   -0.61428E-03   -0.55612E-03 14340   0.392E-01    0.897E-02
DAV:  22    -0.852645783112E+03   -0.27300E-03   -0.19324E-03 14070   0.145E-01    0.753E-02
DAV:  23    -0.852645984250E+03   -0.20114E-03   -0.42681E-04  9540   0.112E-01    0.664E-02
DAV:  24    -0.852646112971E+03   -0.12872E-03   -0.39598E-03 13680   0.316E-01    0.675E-02
DAV:  25    -0.852646266680E+03   -0.15371E-03   -0.22492E-03 15180   0.166E-01    0.584E-02
DAV:  26    -0.852646353140E+03   -0.86460E-04   -0.38943E-04  9195   0.112E-01    0.532E-02
DAV:  27    -0.852646690959E+03   -0.33782E-03   -0.45609E-04 11430   0.825E-02    0.384E-02
DAV:  28    -0.852646804273E+03   -0.11331E-03   -0.42890E-04 10185   0.109E-01    0.368E-02
DAV:  29    -0.852647105124E+03   -0.30085E-03   -0.33480E-04 10860   0.761E-02    0.296E-02
DAV:  30    -0.852647248444E+03   -0.14332E-03   -0.22163E-04  9120   0.808E-02    0.269E-02
DAV:  31    -0.852647476436E+03   -0.22799E-03   -0.33638E-04 10620   0.801E-02    0.232E-02
DAV:  32    -0.852647610184E+03   -0.13375E-03   -0.20582E-04  9825   0.539E-02    0.207E-02
DAV:  33    -0.852647686487E+03   -0.76303E-04   -0.86495E-05  7875   0.604E-02    0.176E-02
DAV:  34    -0.852647819078E+03   -0.13259E-03   -0.12023E-04  8340   0.575E-02    0.181E-02
DAV:  35    -0.852647861870E+03   -0.42792E-04   -0.11365E-04  8985   0.514E-02    0.199E-02
DAV:  36    -0.852647871893E+03   -0.10023E-04   -0.44174E-05  7440   0.437E-02
   1 F= -.85264787E+03 E0= -.85264787E+03  d E =-.340707E-13  mag=    95.9999

  FREE ENERGIE OF THE ION-ELECTRON SYSTEM (eV)
  ---------------------------------------------------
  free  energy   TOTEN  =      -852.64787189 eV

  energy  without entropy=     -852.64787189  energy(sigma->0) =     -852.64787189

 dipolmoment           0.000000      0.000000      0.007380 electrons x Angstroem

 POSITION                                       TOTAL-FORCE (eV/Angst)
 -----------------------------------------------------------------------------------
      9.84961      2.73571      7.27747         0.025009      0.022599     -0.057696
      3.67947      2.75935      7.29382         0.024754      0.013365     -0.058550
      6.73941      0.83991      7.28038         0.058585     -0.080591     -0.006919
      0.58275      0.84318      7.30352         0.012602     -0.044334     -0.055928
      9.65968     13.24930      7.28472        -0.026226     -0.063013     -0.031927
      3.48612     13.24882      7.30340         0.023934     -0.060469     -0.068293
      0.69526     11.46710      7.27826         0.046358     -0.354623      0.147590
      6.85029     11.42393      7.32342         0.035799     -0.039279      0.018932
      9.93358      6.17868      7.28787         0.165348      0.308256      0.192131
      9.74089      9.59032      7.27519         0.207894     -0.242181      0.237554
      6.58834      4.46915      7.33379        -0.024429      0.073576     -0.098791
      0.49840      8.08070      7.19052        -0.104462      0.169837      0.433109
      3.60222      9.55069      7.31820        -0.274711      0.052617      0.126441
      6.68186      8.09248      7.34409        -0.001085     -0.056528     -0.069469
      3.74720      6.24265      7.34641        -0.005675      0.025691     -0.046266
      0.41741      4.43631      7.34727        -0.031236      0.080909     -0.127232
      5.74878      9.58452     10.03246        -0.049669      0.059702      0.163951
      8.67621     11.42938     10.04092         0.047677     -0.018110      0.038578
      8.92949      4.42069     10.04119         0.010034      0.046698      0.076945
     12.04629     13.23481     10.04554        -0.028803     -0.061256      0.083620
      5.64415      2.77600     10.04614        -0.020758     -0.023931      0.083342
      2.74885      4.43585     10.04749        -0.000068      0.074456      0.107779
      5.87063     13.22899     10.05032         0.007112     -0.026705      0.052583
     11.81716      2.77414     10.05763        -0.028851     -0.003244      0.074011
      2.50635     11.44227     10.05808        -0.033710     -0.249237     -0.099222
     11.96781      9.61842     10.05865         0.036342     -0.085885     -0.285431
     11.72738      6.27379     10.05895        -0.018880      0.198416     -0.238377
      5.57462      6.25760     10.06235         0.030490     -0.024160      0.049509
      8.86747      8.11719     10.06613         0.247661     -0.026242     -0.197671
      8.73576      0.83053     10.07032        -0.023383     -0.056435      0.014887
      2.66589      8.08363     10.07646        -0.161537      0.096722     -0.146346
      2.55922      0.83127     10.07895        -0.006032     -0.045854      0.065930
      0.60989      4.55342     13.04781         0.007675     -0.009217     -0.111608
      6.79877      4.56295     13.06094         0.021748     -0.003579     -0.088444
      9.86392      2.63216     13.06714         0.038301     -0.062790     -0.045605
      3.69592      2.64169     13.07475         0.020278     -0.055766     -0.092462
      0.40041      0.96112     13.07697         0.002244     -0.050548     -0.053929
      6.58415      0.96063     13.08260         0.047284     -0.053517     -0.101441
      3.81876     13.21960     13.08877        -0.040005     -0.239189      0.119877
      9.98615     13.22075     13.08977        -0.035054     -0.030107     -0.007508
      0.70459      8.02604     13.10697         0.075723      0.250068      0.169073
      0.53297     11.37707     13.10725         0.177196     -0.126084      0.216941
      9.70698      6.27970     13.10758         0.009553      0.059961     -0.105806
      3.59825      9.88756     13.10829        -0.039173      0.110090      0.333174
      6.68418     11.35189     13.11586        -0.232928      0.039736      0.147690
      9.79959      9.89564     13.11686         0.063263     -0.058826     -0.134451
      6.86190      8.04608     13.11915        -0.048061      0.039878     -0.090062
      3.53229      6.25360     13.12317        -0.017851      0.076569     -0.098128
      8.86209     11.39253     15.80033         0.017549      0.056699      0.104755
     11.79088     13.23567     15.82191        -0.001886     -0.050633      0.012927
     12.04872      6.20873     15.82052         0.015197      0.063578      0.075147
      2.79351      0.98141     15.82555        -0.037247     -0.077198      0.088130
      8.76349      4.57982     15.82831        -0.017314      0.004169      0.011755
      5.87676      6.22731     15.82545         0.011721      0.087477      0.094404
      8.96563      0.98049     15.84699         0.066064     -0.072136      0.001123
      2.57374      4.57197     15.83398        -0.019346      0.031050      0.024923
      5.64230     13.28880     15.86013        -0.090723     -0.344833     -0.114399
      2.73202     11.45801     15.96994         0.026223     -0.225090     -0.385780
      2.48103      8.04119     15.87644        -0.050891      0.316316     -0.167113
      8.69424      8.05879     15.82444         0.010849      0.001521      0.028381
     11.94335      9.92907     15.88405         0.327238     -0.058193     -0.156709
     11.86495      2.64028     15.84746        -0.066473     -0.078633     -0.016345
      5.81084      9.87956     15.89887        -0.146408      0.161383     -0.161434
      5.68007      2.64073     15.84162        -0.027088     -0.032103      0.040047
     10.82166      4.51367      8.67125        -0.025077      0.029433     -0.029808
      4.64900      4.53211      8.68031         0.027911     -0.092715     -0.016149
      7.76666      9.63895      8.69488         0.072371      0.055072     -0.156119
      4.67634      7.99306      8.71978        -0.004663      0.036228     -0.075923
      1.57296      6.32822     14.43252         0.031349     -0.024479      0.139168
      7.76818      6.33945     14.43620         0.028928     -0.137694      0.128759
     10.89124     11.44195     14.46037        -0.025088      0.098819      0.025659
      7.79947      9.80227     14.47994        -0.098610      0.023100      0.114887
      7.75181      2.77469      8.65112         0.002252     -0.043975     -0.005553
     10.83365      0.78851      8.66923         0.004751      0.044947     -0.003442
      1.58091      2.77344      8.68304         0.007695     -0.062565      0.000448
      4.65520      0.78627      8.68254         0.002680      0.055838      0.001823
     10.86855      4.58030     14.41890        -0.022952     -0.060656      0.052712
      1.58932      2.60268     14.44509        -0.003135      0.045523      0.020180
      4.69685      4.58259     14.45120        -0.007127     -0.070991      0.046769
      7.77036      2.59931     14.45741        -0.021790      0.047538      0.029323
      1.59522     13.10013      8.69469        -0.000956      0.246620     -0.078183
      7.77377     13.11218      8.67798        -0.037859      0.140472     -0.057244
     10.94627      8.02290      8.62337        -0.529226     -0.254930     -0.002552
      1.55336      9.64205      8.68827         0.356525      0.195683     -0.087087
      4.68043      0.81752     14.43917         0.041211      0.293342      0.078606
     10.86365      0.82747     14.45227        -0.018830      0.204011      0.073505
      1.69132      9.85005     14.53588        -0.434971     -0.305631     -0.031938
      4.66653     11.44934     14.56657         0.446868      0.206191     -0.083741
 -----------------------------------------------------------------------------------
    total drift:                                0.013392      0.009944     -0.020918

 magnetization (x)

# of ion       s       p       d       f       tot
--------------------------------------------------
    1        0.006   0.033   0.000   0.000   0.039
    2        0.006   0.030   0.000   0.000   0.036
    3        0.009   0.078   0.000   0.000   0.088
    4        0.009   0.079   0.000   0.000   0.088
    5        0.008   0.094   0.000   0.000   0.102
    6        0.008   0.094   0.000   0.000   0.102
    7        0.009   0.137   0.000   0.000   0.146
    8        0.005   0.072   0.000   0.000   0.077
    9        0.004   0.047   0.000   0.000   0.051
   10        0.005   0.078   0.000   0.000   0.083
   11        0.003   0.013   0.000   0.000   0.016
   12        0.009   0.139   0.000   0.000   0.148
   13        0.004   0.049   0.000   0.000   0.052
   14       -0.000  -0.011   0.000   0.000  -0.011
   15        0.000  -0.012   0.000   0.000  -0.012
   16        0.003   0.013   0.000   0.000   0.017
   17       -0.000  -0.012   0.000   0.000  -0.012
   18        0.005   0.072   0.000   0.000   0.077
   19        0.003   0.004   0.000   0.000   0.007
   20        0.008   0.096   0.000   0.000   0.104
   21        0.006   0.024   0.000   0.000   0.030
   22        0.003   0.008   0.000   0.000   0.011
   23        0.008   0.094   0.000   0.000   0.102
   24        0.006   0.024   0.000   0.000   0.030
   25        0.010   0.143   0.000   0.000   0.152
   26        0.009   0.140   0.000   0.000   0.149
   27        0.005   0.077   0.000   0.000   0.082
   28        0.001  -0.001   0.000   0.000  -0.000
   29        0.004   0.043   0.000   0.000   0.047
   30        0.010   0.080   0.000   0.000   0.090
   31        0.005   0.087   0.000   0.000   0.093
   32        0.010   0.081   0.000   0.000   0.091
   33        0.006   0.034   0.000   0.000   0.040
   34        0.006   0.030   0.000   0.000   0.036
   35        0.010   0.079   0.000   0.000   0.088
   36        0.010   0.080   0.000   0.000   0.089
   37        0.008   0.095   0.000   0.000   0.103
   38        0.008   0.095   0.000   0.000   0.103
   39        0.009   0.137   0.000   0.000   0.146
   40        0.005   0.072   0.000   0.000   0.077
   41        0.004   0.046   0.000   0.000   0.050
   42        0.005   0.079   0.000   0.000   0.084
   43        0.003   0.012   0.000   0.000   0.015
   44        0.009   0.143   0.000   0.000   0.152
   45        0.004   0.048   0.000   0.000   0.052
   46        0.000  -0.011   0.000   0.000  -0.011
   47        0.000  -0.012   0.000   0.000  -0.012
   48        0.003   0.013   0.000   0.000   0.016
   49       -0.000  -0.012   0.000   0.000  -0.012
   50        0.005   0.071   0.000   0.000   0.076
   51        0.002   0.004   0.000   0.000   0.007
   52        0.008   0.094   0.000   0.000   0.102
   53        0.006   0.025   0.000   0.000   0.030
   54        0.003   0.008   0.000   0.000   0.011
   55        0.008   0.092   0.000   0.000   0.100
   56        0.006   0.025   0.000   0.000   0.031
   57        0.009   0.141   0.000   0.000   0.151
   58        0.009   0.138   0.000   0.000   0.147
   59        0.005   0.078   0.000   0.000   0.083
   60        0.001  -0.000   0.000   0.000   0.001
   61        0.004   0.045   0.000   0.000   0.048
   62        0.009   0.081   0.000   0.000   0.090
   63        0.005   0.087   0.000   0.000   0.092
   64        0.010   0.080   0.000   0.000   0.090
   65        0.008   0.010   1.746   0.000   1.765
   66        0.008   0.010   1.741   0.000   1.759
   67        0.008   0.011   1.741   0.000   1.761
   68        0.009   0.011   1.739   0.000   1.759
   69        0.008   0.010   1.746   0.000   1.765
   70        0.008   0.010   1.742   0.000   1.760
   71        0.008   0.011   1.742   0.000   1.761
   72        0.009   0.011   1.738   0.000   1.758
   73        0.022   0.020   4.388   0.000   4.430
   74        0.021   0.021   4.393   0.000   4.436
   75        0.021   0.020   4.384   0.000   4.426
   76        0.021   0.021   4.391   0.000   4.434
   77        0.022   0.020   4.388   0.000   4.430
   78        0.021   0.021   4.392   0.000   4.434
   79        0.021   0.020   4.385   0.000   4.427
   80        0.021   0.021   4.391   0.000   4.434
   81        0.018   0.013   4.090  -0.000   4.121
   82        0.018   0.012   4.092  -0.000   4.122
   83        0.020   0.012   4.101  -0.000   4.133
   84        0.019   0.010   4.097  -0.000   4.125
   85        0.018   0.013   4.090  -0.000   4.121
   86        0.018   0.012   4.092  -0.000   4.123
   87        0.020   0.012   4.101  -0.000   4.133
   88        0.018   0.011   4.096  -0.000   4.125
--------------------------------------------------
tot          0.746   4.134  81.807   0.005  86.691
```

The slab's point 2:

```
       N       E                     dE             d eps       ncg     rms          rms(c)
DAV:   1    -0.557820052894E+03   -0.55782E+03   -0.56948E+03 14415   0.972E+02    0.157E+02
DAV:   2    -0.804386701851E+03   -0.24657E+03   -0.24111E+03 16575   0.183E+02    0.317E+01
DAV:   3    -0.843283502067E+03   -0.38897E+02   -0.26773E+02 16785   0.692E+01    0.270E+01
DAV:   4    -0.849398024812E+03   -0.61145E+01   -0.42422E+01 16800   0.293E+01    0.210E+01
DAV:   5    -0.849955419671E+03   -0.55739E+00   -0.75575E+00 16680   0.149E+01    0.142E+01
DAV:   6    -0.849773874964E+03    0.18154E+00   -0.26456E+00 16800   0.717E+00    0.760E+00
DAV:   7    -0.849828613217E+03   -0.54738E-01   -0.13801E+00 16770   0.466E+00    0.319E+00
DAV:   8    -0.849864446690E+03   -0.35833E-01   -0.29613E-01 16740   0.287E+00    0.232E+00
DAV:   9    -0.849861716983E+03    0.27297E-02   -0.53262E-02 16740   0.132E+00    0.213E+00
DAV:  10    -0.849857619488E+03    0.40975E-02   -0.76955E-02 16230   0.117E+00    0.619E-01
DAV:  11    -0.849858735776E+03   -0.11163E-02   -0.25944E-02 16170   0.721E-01    0.472E-01
DAV:  12    -0.849858108645E+03    0.62713E-03   -0.57741E-03 16575   0.356E-01    0.438E-01
DAV:  13    -0.849858143660E+03   -0.35015E-04   -0.35731E-03 16065   0.254E-01    0.316E-01
DAV:  14    -0.849859018877E+03   -0.87522E-03   -0.26704E-03 16215   0.245E-01    0.172E-01
DAV:  15    -0.849859663534E+03   -0.64466E-03   -0.15220E-03 15825   0.177E-01    0.159E-01
DAV:  16    -0.849859831989E+03   -0.16846E-03   -0.37291E-04 13530   0.107E-01    0.134E-01
DAV:  17    -0.849860239657E+03   -0.40767E-03   -0.56030E-05  7830   0.664E-02    0.943E-02
DAV:  18    -0.849862597298E+03   -0.23576E-02   -0.24240E-03 14670   0.193E-01    0.160E-01
DAV:  19    -0.849862904334E+03   -0.30704E-03   -0.65150E-04 14850   0.111E-01    0.156E-01
DAV:  20    -0.849863076569E+03   -0.17223E-03   -0.66668E-05  8085   0.587E-02    0.120E-01
DAV:  21    -0.849864402340E+03   -0.13258E-02   -0.15096E-03 14445   0.136E-01    0.777E-02
DAV:  22    -0.849864636558E+03   -0.23422E-03   -0.61260E-04 14715   0.968E-02    0.849E-02
DAV:  23    -0.849865010198E+03   -0.37364E-03   -0.53934E-05  7935   0.587E-02    0.847E-02
DAV:  24    -0.849865981552E+03   -0.97135E-03   -0.81846E-04 12300   0.148E-01    0.653E-02
DAV:  25    -0.849866522751E+03   -0.54120E-03   -0.12443E-03 14145   0.141E-01    0.821E-02
DAV:  26    -0.849866638522E+03   -0.11577E-03   -0.21782E-04 10335   0.786E-02    0.796E-02
DAV:  27    -0.849866975097E+03   -0.33657E-03   -0.51382E-04 10035   0.140E-01    0.645E-02
DAV:  28    -0.849867228809E+03   -0.25371E-03   -0.17307E-03 15060   0.167E-01    0.708E-02
DAV:  29    -0.849867353234E+03   -0.12442E-03   -0.30469E-04 10410   0.886E-02    0.665E-02
DAV:  30    -0.849867521547E+03   -0.16831E-03   -0.17773E-04  9345   0.797E-02    0.627E-02
DAV:  31    -0.849867902515E+03   -0.38097E-03   -0.12928E-03 12780   0.172E-01    0.918E-02
DAV:  32    -0.849868088891E+03   -0.18638E-03   -0.65988E-04 12255   0.988E-02    0.856E-02
DAV:  33    -0.849868119112E+03   -0.30221E-04   -0.97064E-05  8565   0.586E-02    0.785E-02
DAV:  34    -0.849868500839E+03   -0.38173E-03   -0.33401E-04  9720   0.104E-01    0.590E-02
DAV:  35    -0.849868643742E+03   -0.14290E-03   -0.64499E-04 12045   0.914E-02    0.478E-02
DAV:  36    -0.849868555036E+03    0.88705E-04   -0.77269E-05  8610   0.618E-02    0.437E-02
DAV:  37    -0.849868022156E+03    0.53288E-03   -0.12573E-03  9810   0.221E-01    0.480E-02
DAV:  38    -0.849868096822E+03   -0.74666E-04   -0.60502E-04 11415   0.741E-02    0.441E-02
DAV:  39    -0.849868341591E+03   -0.24477E-03   -0.98471E-05  7740   0.830E-02    0.417E-02
DAV:  40    -0.849868149529E+03    0.19206E-03   -0.11117E-04  7635   0.893E-02    0.418E-02
DAV:  41    -0.849868114872E+03    0.34657E-04   -0.42456E-05  7125   0.299E-02    0.429E-02
DAV:  42    -0.849868678198E+03   -0.56333E-03   -0.49543E-04  9570   0.162E-01    0.457E-02
DAV:  43    -0.849868907843E+03   -0.22964E-03   -0.47444E-04 10050   0.101E-01    0.420E-02
DAV:  44    -0.849869124688E+03   -0.21685E-03   -0.31976E-04  9795   0.971E-02    0.390E-02
DAV:  45    -0.849869340162E+03   -0.21547E-03   -0.64692E-04 11685   0.105E-01    0.393E-02
DAV:  46    -0.849869383159E+03   -0.42998E-04   -0.16343E-04  9375   0.564E-02    0.354E-02
DAV:  47    -0.849869410909E+03   -0.27750E-04   -0.36876E-05  7380   0.389E-02    0.345E-02
DAV:  48    -0.849869421073E+03   -0.10164E-04   -0.32019E-05  7080   0.418E-02
   1 F= -.84986942E+03 E0= -.84986942E+03  d E =-.418790E-23  mag=    96.0000

  FREE ENERGIE OF THE ION-ELECTRON SYSTEM (eV)
  ---------------------------------------------------
  free  energy   TOTEN  =      -849.86942107 eV

  energy  without entropy=     -849.86942107  energy(sigma->0) =     -849.86942107

 dipolmoment           0.000000      0.000000      0.025843 electrons x Angstroem
```

For each point the relaxation's driver returned the following. Its force is the largest on a free atom, after the crystal's are taken off.

| Point | Energy (eV) | Work added back (eV) | Largest force (eV/Å) | Surface energy (J/m²) | Expected further fall (J/m²) | Electronic cycles |
| --- | --- | --- | --- | --- | --- | --- |
| 1 | −852.6479 | 0.0314 | 0.540 | 0.1191 | 0.0851 | 36 |
| 2 | −849.8694 | −0.1547 | 2.011 | 0.2384 | 0.3623 | 48 |

At the lowest point, γ = (E_slab + W − N e_crystal)/2A = (−852.6479 + (0.0314) − 88 × (−9.71822))/(2 × 174.04) = 0.00743 eV/Å², or 0.119 J/m². The later steps didn't lower it. PET-OMat gave 0.095. The largest force on a held atom is 0.35 eV/Å. The relaxation was stopped before it finished, and a further step is expected to gain 0.085 J/m², so this is an upper bound.

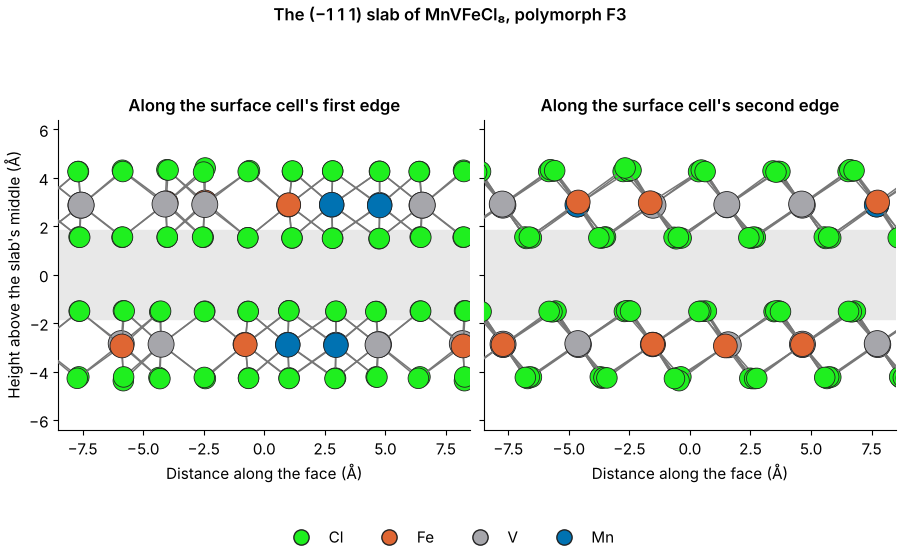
The (−1 1 1) slab as PET-OMat relaxed it, seen edge on from two directions, with vacuum above and below. The grey band spans the atoms that were held where the crystal has them.

To test the thickness, the same cut is relaxed in PET-OMat with more repeats and a deeper skin of free atoms, in the cut's own symmetry. It returned:

| Atoms | Thickness (Å) | Energy (eV) | Crystal's energy per atom (eV) | γ (J/m²) |
| --- | --- | --- | --- | --- |
| 88 | 8.57 | −432.4547 | −4.937649 | 0.0947 |
| 132 | 14.33 | −649.7284 | −4.937649 | 0.0940 |

Once relaxed it has Cl outermost. The atom that moved most is Cl 12, by 0.15 Å. The atoms are numbered in the order of VASP's output. In the table x and y lie in the face and z is the height above the slab's middle, all in Å. The move is from the atom's place in the crystal, and a positive outward move is away from the middle. Neighbours are counted out to the bonds' cutoffs.

| Atom | x | y | z | Move | Outward | Neighbours in the crystal, as cut and relaxed |
| --- | --- | --- | --- | --- | --- | --- |
| Cl 1 | 9.850 | 2.736 | −4.286 | 0.019 | +0.003 | 3, 3, 3 |
| Cl 2 | 3.679 | 2.759 | −4.270 | 0.004 | −0.001 | 3, 3, 3 |
| Cl 3 | 6.739 | 0.840 | −4.283 | 0.021 | +0.019 | 3, 3, 3 |
| Cl 4 | 0.583 | 0.843 | −4.260 | 0.007 | +0.003 | 3, 3, 3 |
| Cl 5 | 9.660 | 13.249 | −4.279 | 0.026 | +0.024 | 2, 2, 2 |
| Cl 6 | 3.486 | 13.249 | −4.260 | 0.013 | +0.011 | 2, 2, 2 |
| Cl 7 | 0.695 | 11.467 | −4.285 | 0.064 | +0.043 | 2, 2, 2 |
| Cl 8 | 6.850 | 11.424 | −4.240 | 0.017 | −0.001 | 2, 2, 2 |
| Cl 9 | 9.934 | 6.179 | −4.276 | 0.071 | +0.051 | 2, 2, 2 |
| Cl 10 | 9.741 | 9.590 | −4.288 | 0.073 | +0.064 | 2, 2, 2 |
| Cl 11 | 6.588 | 4.469 | −4.230 | 0.013 | +0.006 | 2, 2, 2 |
| Cl 12 | 0.498 | 8.081 | −4.373 | 0.151 | +0.150 | 2, 2, 2 |
| Cl 13 | 3.602 | 9.551 | −4.245 | 0.048 | +0.030 | 2, 2, 2 |
| Cl 14 | 6.682 | 8.092 | −4.219 | 0.006 | +0.005 | 2, 2, 2 |
| Cl 15 | 3.747 | 6.243 | −4.217 | 0.008 | +0.005 | 2, 2, 2 |
| Cl 16 | 0.417 | 4.436 | −4.216 | 0.020 | +0.008 | 2, 2, 2 |
| Cl 17 | 5.749 | 9.585 | −1.531 | held |  | 2, 2, 2 |
| Cl 18 | 8.676 | 11.429 | −1.522 | held |  | 2, 2, 2 |
| Cl 19 | 8.929 | 4.421 | −1.522 | held |  | 2, 2, 2 |
| Cl 20 | 12.046 | 13.235 | −1.518 | held |  | 2, 2, 2 |
| Cl 21 | 5.644 | 2.776 | −1.517 | held |  | 3, 3, 3 |
| Cl 22 | 2.749 | 4.436 | −1.516 | held |  | 2, 2, 2 |
| Cl 23 | 5.871 | 13.229 | −1.513 | held |  | 2, 2, 2 |
| Cl 24 | 11.817 | 2.774 | −1.506 | held |  | 3, 3, 3 |
| Cl 25 | 2.506 | 11.442 | −1.505 | held |  | 2, 2, 2 |
| Cl 26 | 11.968 | 9.618 | −1.505 | held |  | 2, 2, 2 |
| Cl 27 | 11.727 | 6.274 | −1.504 | held |  | 2, 2, 2 |
| Cl 28 | 5.575 | 6.258 | −1.501 | held |  | 2, 2, 2 |
| Cl 29 | 8.867 | 8.117 | −1.497 | held |  | 2, 2, 2 |
| Cl 30 | 8.736 | 0.831 | −1.493 | held |  | 3, 3, 3 |
| Cl 31 | 2.666 | 8.084 | −1.487 | held |  | 2, 2, 2 |
| Cl 32 | 2.559 | 0.831 | −1.484 | held |  | 3, 3, 3 |
| Cl 33 | 0.610 | 4.553 | 1.484 | held |  | 3, 3, 3 |
| Cl 34 | 6.799 | 4.563 | 1.498 | held |  | 3, 3, 3 |
| Cl 35 | 9.864 | 2.632 | 1.504 | held |  | 3, 3, 3 |
| Cl 36 | 3.696 | 2.642 | 1.511 | held |  | 3, 3, 3 |
| Cl 37 | 0.400 | 0.961 | 1.514 | held |  | 2, 2, 2 |
| Cl 38 | 6.584 | 0.961 | 1.519 | held |  | 2, 2, 2 |
| Cl 39 | 3.819 | 13.220 | 1.525 | held |  | 2, 2, 2 |
| Cl 40 | 9.986 | 13.221 | 1.526 | held |  | 2, 2, 2 |
| Cl 41 | 0.705 | 8.026 | 1.544 | held |  | 2, 2, 2 |
| Cl 42 | 0.533 | 11.377 | 1.544 | held |  | 2, 2, 2 |
| Cl 43 | 9.707 | 6.280 | 1.544 | held |  | 2, 2, 2 |
| Cl 44 | 3.598 | 9.888 | 1.545 | held |  | 2, 2, 2 |
| Cl 45 | 6.684 | 11.352 | 1.552 | held |  | 2, 2, 2 |
| Cl 46 | 9.800 | 9.896 | 1.553 | held |  | 2, 2, 2 |
| Cl 47 | 6.862 | 8.046 | 1.556 | held |  | 2, 2, 2 |
| Cl 48 | 3.532 | 6.254 | 1.560 | held |  | 2, 2, 2 |
| Cl 49 | 8.862 | 11.393 | 4.237 | 0.010 | 0.000 | 2, 2, 2 |
| Cl 50 | 11.791 | 13.236 | 4.259 | 0.016 | +0.013 | 2, 2, 2 |
| Cl 51 | 12.049 | 6.209 | 4.257 | 0.016 | +0.012 | 2, 2, 2 |
| Cl 52 | 2.794 | 0.981 | 4.262 | 0.033 | +0.012 | 2, 2, 2 |
| Cl 53 | 8.763 | 4.580 | 4.265 | 0.015 | +0.014 | 3, 3, 3 |
| Cl 54 | 5.877 | 6.227 | 4.262 | 0.016 | +0.010 | 2, 2, 2 |
| Cl 55 | 8.966 | 0.980 | 4.284 | 0.044 | +0.029 | 2, 2, 2 |
| Cl 56 | 2.574 | 4.572 | 4.271 | 0.009 | +0.009 | 3, 3, 3 |
| Cl 57 | 5.642 | 13.289 | 4.297 | 0.061 | +0.034 | 2, 2, 2 |
| Cl 58 | 2.732 | 11.458 | 4.407 | 0.149 | +0.143 | 2, 2, 2 |
| Cl 59 | 2.481 | 8.041 | 4.313 | 0.059 | +0.050 | 2, 2, 2 |
| Cl 60 | 8.694 | 8.059 | 4.261 | 0.006 | −0.006 | 2, 2, 2 |
| Cl 61 | 11.943 | 9.929 | 4.321 | 0.067 | +0.050 | 2, 2, 2 |
| Cl 62 | 11.865 | 2.640 | 4.284 | 0.017 | +0.009 | 3, 3, 3 |
| Cl 63 | 5.811 | 9.880 | 4.335 | 0.061 | +0.055 | 2, 2, 2 |
| Cl 64 | 5.680 | 2.641 | 4.278 | 0.012 | −0.005 | 3, 3, 3 |
| V 65 | 10.822 | 4.514 | −2.892 | 0.012 | +0.003 | 6, 6, 6 |
| V 66 | 4.649 | 4.532 | −2.883 | 0.008 | −0.006 | 6, 6, 6 |
| V 67 | 7.767 | 9.639 | −2.869 | 0.014 | −0.011 | 6, 6, 6 |
| V 68 | 4.676 | 7.993 | −2.844 | 0.001 | +0.001 | 6, 6, 6 |
| V 69 | 1.573 | 6.328 | 2.869 | 0.016 | −0.010 | 6, 6, 6 |
| V 70 | 7.768 | 6.339 | 2.873 | 0.007 | −0.006 | 6, 6, 6 |
| V 71 | 10.891 | 11.442 | 2.897 | 0.010 | +0.008 | 6, 6, 6 |
| V 72 | 7.799 | 9.802 | 2.917 | 0.014 | −0.009 | 6, 6, 6 |
| Mn 73 | 7.752 | 2.775 | −2.912 | 0.008 | −0.002 | 6, 6, 6 |
| Mn 74 | 10.834 | 0.789 | −2.894 | 0.017 | +0.011 | 6, 6, 6 |
| Mn 75 | 1.581 | 2.773 | −2.880 | 0.007 | −0.001 | 6, 6, 6 |
| Mn 76 | 4.655 | 0.786 | −2.881 | 0.014 | +0.010 | 6, 6, 6 |
| Mn 77 | 10.869 | 4.580 | 2.856 | 0.003 | +0.002 | 6, 6, 6 |
| Mn 78 | 1.589 | 2.603 | 2.882 | 0.004 | −0.003 | 6, 6, 6 |
| Mn 79 | 4.697 | 4.583 | 2.888 | 0.005 | +0.002 | 6, 6, 6 |
| Mn 80 | 7.770 | 2.599 | 2.894 | 0.006 | −0.003 | 6, 6, 6 |
| Fe 81 | 1.595 | 13.100 | −2.869 | 0.019 | −0.013 | 6, 6, 6 |
| Fe 82 | 7.774 | 13.112 | −2.885 | 0.007 | +0.005 | 6, 6, 6 |
| Fe 83 | 10.946 | 8.023 | −2.940 | 0.101 | +0.074 | 6, 6, 6 |
| Fe 84 | 1.553 | 9.642 | −2.875 | 0.061 | +0.045 | 6, 6, 6 |
| Fe 85 | 4.680 | 0.818 | 2.876 | 0.014 | −0.010 | 6, 6, 6 |
| Fe 86 | 10.864 | 0.827 | 2.889 | 0.006 | +0.001 | 6, 6, 6 |
| Fe 87 | 1.691 | 9.850 | 2.972 | 0.101 | +0.071 | 6, 6, 6 |
| Fe 88 | 4.667 | 11.449 | 3.003 | 0.078 | +0.065 | 6, 6, 6 |

These are the cut slab's bonds that have an atom within 2 Å of the outermost ones, with the same pairs of atoms after relaxing.

| Bond | Count | Mean and range as cut (Å) | Relaxed (Å) |
| --- | --- | --- | --- |
| Fe–Cl | 48 | 2.390 (2.34 to 2.49) | 2.410 (2.33 to 2.53) |
| Mn–Cl | 48 | 2.518 (2.43 to 2.61) | 2.518 (2.43 to 2.61) |
| V–Cl | 48 | 2.388 (2.32 to 2.46) | 2.390 (2.32 to 2.46) |

The surface stress f is the face's pull on the crystal along it. VASP printed these stresses for the slab's lowest point and then for the crystal, where a negative one is tension. x and y are those of the coordinates above, in which the surface cell's edges are (12.359, 0.000) and (0.024, 14.082) Å.

```
  Direction    XX          YY          ZZ          XY          YZ          ZX
  in kB      -0.58420    -1.06843    -3.14080     0.35830    -0.04596    -0.05647

  Direction    XX          YY          ZZ          XY          YZ          ZX
  in kB       1.93807     1.81725     0.34136     0.00027     0.04688    -0.31175
```

With the slab's cell of 4024.9 Å³, and the 2007.6 Å³ that its atoms fill in the crystal, f = −0.01 (σ_slab V_slab − σ_crystal V_crystal)/2A in N/m. So f_xx = −0.01 × (−0.584 × 4024.9 − (1.938) × 2007.6)/(2 × 174.04) = 0.18 N/m, and likewise f_yy = 0.23 and f_xy = −0.04. Its principal values are 0.16 and 0.25 N/m. A positive value means that the face would shrink, and each is the mean of the slab's two sides.

At point 2, one step from the lowest, the slab's stress was:

```
  Direction    XX          YY          ZZ          XY          YZ          ZX
  in kB      12.88202    11.93701    16.04334    -0.51982     0.05305     0.16860
```

That step changes a principal value by at most 1.56 N/m.

The error bar of this face's principal stresses, in N/m, is 1.561 for the last step. It leaves out the mesh, the thickness and the held atoms.

#### The (001) face

The slab has 44 atoms in 1 repeat of the crystal, and as cut is 12.6 Å thick between its outermost atoms, with 14.6 Å of vacuum. Its surface cell is 6.799 by 11.040 Å at 95.9°, with an area of 74.67 Å², and its k-mesh is 4×2×1. The cut breaks 3 Fe–Cl bonds and 1 V–Cl bond in each surface cell. Its two sides differ, so a dipole correction is applied, and the energy is the mean of the two. The 16 atoms nearest the middle are held.

The crystal itself is calculated first, in a cell with the same surface vectors and a 4×2×2 mesh, so that errors of the mesh cancel. VASP printed:

```
  FREE ENERGIE OF THE ION-ELECTRON SYSTEM (eV)
  ---------------------------------------------------
  free  energy   TOTEN  =      -427.57557203 eV

  energy  without entropy=     -427.57557203  energy(sigma->0) =     -427.57557203

 POSITION                                       TOTAL-FORCE (eV/Angst)
 -----------------------------------------------------------------------------------
     -0.75874      6.61818      8.78718         0.063683      0.025782     -0.050163
     -2.15836      8.44702     11.32310        -0.063284      0.067941     -0.015452
      4.28895      7.79540      2.10180         0.112243     -0.048024      0.044773
      0.93885      6.89642      2.92114        -0.072377      0.052624      0.109538
      4.22942      4.29225      7.04591         0.043574     -0.062912      0.016018
     -0.71967     10.05098      3.83648         0.057615      0.015107     -0.038283
      2.88443      6.21446      9.58132        -0.089601     -0.009118     -0.031631
      1.25069      9.36697     10.49514         0.040930     -0.039687     -0.061000
     -1.55875      7.21070      5.57545         0.040381     -0.033747     -0.062989
      3.72756      9.00391      7.79028        -0.036615      0.019096      0.063312
      5.17666     10.59546      0.51766         0.048545     -0.048371     -0.025515
      5.88398      4.56487      1.32054        -0.052146      0.061845      0.007455
      2.93708      9.61198      4.63349        -0.082043      0.002028      0.038190
     -0.89710      0.98856      6.39981        -0.115351      0.097303     -0.043831
     -3.04503      5.65437     12.93022        -0.064341      0.054742     -0.023404
     -2.63078      0.71358     12.09596         0.023684     -0.056272     -0.035197
      3.18372      1.12776      8.77999         0.070788      0.012066     -0.038909
      1.79996      2.95462     11.32524        -0.068010      0.058758     -0.019713
      1.44548      2.31011      2.08921         0.102413     -0.075021      0.034834
      4.89518      1.40428      2.95070        -0.069551      0.037854      0.104989
      0.21524      9.76436      7.02135         0.120855     -0.093517      0.033078
      3.23432      4.53537      3.85294         0.086574      0.012906     -0.026126
      0.04540      0.71198      9.58212        -0.083474     -0.014532     -0.009722
     -1.58821      3.87373     10.50212         0.036879     -0.054735     -0.056976
      2.41636      1.73913      5.61056         0.030728     -0.016275     -0.071371
      0.90532      3.53836      7.81688        -0.031812      0.049227      0.047320
      2.34831      5.09379      0.51248         0.043437     -0.050223     -0.025600
      1.93703     10.05718      1.32573        -0.050459      0.060224      0.013542
      0.09705      4.14874      4.61798        -0.059240     -0.020591      0.059874
      1.91811      6.46515      6.39465        -0.040743      0.061980     -0.022331
      0.90559      0.15765     12.92339        -0.053747      0.055104     -0.022392
      0.21272      6.20346     12.09409         0.030459     -0.053107     -0.039191
      4.02361     10.07222      2.60824         0.015047      0.005055     -0.114887
     -1.81048      9.60275      5.89328        -0.018118     -0.066310      0.067029
      1.18285      4.57873      2.59523         0.012662      0.003196     -0.035440
      1.14570      1.15972      7.48348         0.027075      0.033342      0.029694
     -2.85762      3.18680     12.48158         0.014129      0.004378      0.011924
      6.08958      2.09567      0.94020         0.000399      0.004716     -0.069179
     -0.01356      8.67374     12.47198         0.005874     -0.000399      0.017577
      2.15688      7.58214      0.92810        -0.008353      0.000741     -0.056313
     -1.90787      6.17415     10.78838         0.048445     -0.018427      0.144451
      4.02545      6.62357      7.48652        -0.025595      0.024501      0.032234
      2.06283      0.68733     10.79373         0.036988     -0.025644      0.127386
      2.14733      4.14258      5.90798        -0.028546     -0.033606     -0.007599
 -----------------------------------------------------------------------------------
    total drift:                                0.019241     -0.008700      0.015771
```

Its 44 atoms have −427.5756 eV, or −9.71763 eV each, and its largest force is 0.157 eV/Å. Those leftover forces are taken off the slab's, and the work that they do is added back to its energy, so that only the face moves the atoms.

The slab's point 1:

```
       N       E                     dE             d eps       ncg     rms          rms(c)
DAV:   1    -0.424201466585E+03   -0.42420E+03   -0.16270E-04  7575   0.871E-02    0.111E-01
DAV:   2    -0.424201515709E+03   -0.49125E-04   -0.15957E-04 10260   0.569E-02    0.873E-02
DAV:   3    -0.424201755643E+03   -0.23993E-03   -0.31426E-04  8385   0.105E-01    0.527E-02
DAV:   4    -0.424201953595E+03   -0.19795E-03   -0.32628E-04 10950   0.707E-02    0.473E-02
DAV:   5    -0.424201972150E+03   -0.18555E-04   -0.21028E-05  6060   0.445E-02    0.449E-02
DAV:   6    -0.424202285590E+03   -0.31344E-03   -0.51319E-04  7860   0.917E-02    0.427E-02
DAV:   7    -0.424202360468E+03   -0.74878E-04   -0.13223E-04  8205   0.470E-02    0.417E-02
DAV:   8    -0.424202423461E+03   -0.62992E-04   -0.70463E-05  6600   0.445E-02    0.411E-02
DAV:   9    -0.424202800616E+03   -0.37716E-03   -0.32899E-03 10545   0.197E-01    0.432E-02
DAV:  10    -0.424202939024E+03   -0.13841E-03   -0.17219E-03 10245   0.143E-01    0.414E-02
DAV:  11    -0.424202979372E+03   -0.40348E-04   -0.53747E-04  9270   0.852E-02    0.377E-02
DAV:  12    -0.424202970497E+03    0.88754E-05   -0.97436E-04  8670   0.111E-01    0.358E-02
DAV:  13    -0.424202713782E+03    0.25671E-03   -0.55334E-03 11655   0.251E-01    0.382E-02
DAV:  14    -0.424202853532E+03   -0.13975E-03   -0.37367E-04 10890   0.815E-02    0.289E-02
DAV:  15    -0.424202855353E+03   -0.18208E-05   -0.30353E-04  7125   0.769E-02    0.265E-02
DAV:  16    -0.424202982333E+03   -0.12698E-03   -0.87118E-04  8205   0.114E-01    0.228E-02
DAV:  17    -0.424203129842E+03   -0.14751E-03   -0.16863E-04  9495   0.544E-02    0.203E-02
DAV:  18    -0.424203156440E+03   -0.26598E-04   -0.12611E-04  6435   0.515E-02    0.207E-02
DAV:  19    -0.424203329696E+03   -0.17326E-03   -0.45125E-05  7215   0.457E-02    0.226E-02
DAV:  20    -0.424203424087E+03   -0.94391E-04   -0.22831E-04  7680   0.631E-02    0.252E-02
DAV:  21    -0.424203468924E+03   -0.44836E-04   -0.88462E-05  7725   0.440E-02    0.259E-02
DAV:  22    -0.424203493515E+03   -0.24591E-04   -0.15525E-05  5730   0.293E-02    0.260E-02
DAV:  23    -0.424203568476E+03   -0.74962E-04   -0.12635E-04  6645   0.553E-02    0.280E-02
DAV:  24    -0.424203652788E+03   -0.84312E-04   -0.39299E-04  9060   0.764E-02    0.321E-02
DAV:  25    -0.424203663089E+03   -0.10301E-04   -0.10816E-04  7995   0.492E-02
   1 F= -.42420366E+03 E0= -.42420366E+03  d E =-.644426E-11  mag=    48.0000

  FREE ENERGIE OF THE ION-ELECTRON SYSTEM (eV)
  ---------------------------------------------------
  free  energy   TOTEN  =      -424.20366309 eV

  energy  without entropy=     -424.20366309  energy(sigma->0) =     -424.20366309

 dipolmoment           0.000000      0.000000      0.196018 electrons x Angstroem

 POSITION                                       TOTAL-FORCE (eV/Angst)
 -----------------------------------------------------------------------------------
      2.91524      6.16752      7.35044        -0.265278      0.029572     -0.239168
      6.57100      0.66978      7.53515        -0.248464      0.054767     -0.407994
      1.27647      9.56451      8.10035        -0.023663     -0.180503     -0.023260
      5.32012      4.00839      8.15708         0.001917     -0.254182      0.025737
      4.79866      8.39743      8.80884        -0.096271      0.230571      0.053753
      1.99619      2.87746      8.71207        -0.089209      0.206197     -0.043502
      0.14711      6.19608      9.77756         0.134668     -0.064677      0.176178
      4.08791      0.65759      9.85440         0.099915     -0.052163      0.070046
      0.79703      0.13258     10.73103        -0.118869     -0.055721      0.204140
      3.63873      5.58587     10.71131        -0.110395     -0.063199      0.297197
      6.08573      3.19174     11.65385         0.149135     -0.019897     -0.122917
      2.11459      8.69340     11.65904         0.076570     -0.096157     -0.167050
      2.82192      2.66281     12.46192        -0.044534      0.085753     -0.139622
      5.67445      8.15512     12.46710        -0.067543      0.025647     -0.133201
      5.18290      0.40806     13.23058         0.117776     -0.016570      0.111979
      1.22688      5.89335     13.24318         0.081879     -0.070880      0.027960
      4.67627      4.99437     14.06251        -0.033386      0.072985      0.086018
      0.70283     10.48439     14.09207        -0.034840      0.005038      0.101521
      3.01776      8.14893     14.97785        -0.070762      0.079806     -0.164987
      0.17226      2.63331     14.99432         0.012596      0.127504      0.170362
      3.83447      2.24669     15.75935         0.136228      0.021470     -0.001736
     -0.12499      7.70993     15.77487        -0.218340     -0.066976     -0.183615
      2.25111      5.25163     16.58498        -0.053617      0.102949     -0.012455
      5.14299     10.74057     16.69073         0.242887      0.542005     -0.432514
      5.63841      4.59944     17.78423         0.093075     -0.307079     -0.104637
      1.63050     10.01543     17.69455        -0.579253     -0.210149     -0.268019
      3.93975      7.79775     18.07556        -0.003305     -0.122874     -0.114899
      1.16773      2.29951     18.22704        -0.360876      0.212696     -0.195483
      0.63331      7.09449     18.91517         0.085634     -0.193493     -0.199287
      4.55720      1.56232     18.88838         0.274551      0.352385     -0.313404
      4.73499      9.93487     20.27754         0.194387     -0.033232      0.452808
      2.43411      4.62649     20.17215        -0.152259     -0.038429     -0.130221
      4.92028      2.67667     13.73660        -0.101955     -0.134513      0.126420
      0.96154      8.17016     13.74962         0.024213      0.027816      0.015174
      1.89838      7.65183     17.01912         0.112702      0.152145      0.417528
      3.76871     10.22553     18.35491         0.183936     -0.184375      0.629407
      0.05871      8.62508     10.13581        -0.019126      0.003425     -0.110433
      4.04859      3.06678     10.11342        -0.072121      0.004613     -0.099481
      5.89430      5.68009     12.06947         0.073411      0.062404     -0.020573
      3.02752      0.19362     12.08157         0.076881      0.090417      0.016492
      4.58856      6.11581      8.70116         0.182682      0.094723     -0.221748
      1.60366      0.64452      8.62852         0.315514      0.010319      0.169682
      5.89556      2.33701     17.08628        -0.150464     -0.469662      0.201388
      1.10424      4.70744     18.45222         0.243972      0.039523      0.496415
 -----------------------------------------------------------------------------------
    total drift:                               -0.030304     -0.001807     -0.007771

 magnetization (x)

# of ion       s       p       d       f       tot
--------------------------------------------------
    1        0.008   0.165   0.000   0.000   0.173
    2        0.008   0.172   0.000   0.000   0.180
    3        0.008   0.092   0.000   0.000   0.100
    4        0.008   0.093   0.000   0.000   0.100
    5        0.008   0.091   0.000   0.000   0.099
    6        0.008   0.090   0.000   0.000   0.098
    7        0.009   0.067   0.000   0.000   0.075
    8        0.008   0.062   0.000   0.000   0.070
    9        0.011   0.096   0.000   0.000   0.107
   10        0.010   0.096   0.000   0.000   0.106
   11        0.006   0.024   0.000   0.000   0.029
   12        0.006   0.025   0.000   0.000   0.030
   13        0.006   0.035   0.000   0.000   0.041
   14        0.006   0.031   0.000   0.000   0.036
   15        0.003   0.005   0.000   0.000   0.008
   16        0.003   0.011   0.000   0.000   0.014
   17        0.003   0.014   0.000   0.000   0.017
   18        0.003   0.012   0.000   0.000   0.015
   19        0.001   0.001   0.000   0.000   0.001
   20        0.005   0.073   0.000   0.000   0.078
   21        0.004   0.043   0.000   0.000   0.047
   22        0.000  -0.010   0.000   0.000  -0.010
   23        0.005   0.090   0.000   0.000   0.095
   24        0.003   0.033   0.000   0.000   0.036
   25        0.009   0.126   0.000   0.000   0.134
   26       -0.000  -0.011   0.000   0.000  -0.011
   27       -0.000  -0.015   0.000   0.000  -0.016
   28        0.009   0.142   0.000   0.000   0.152
   29        0.004   0.047   0.000   0.000   0.051
   30        0.005   0.083   0.000   0.000   0.088
   31       -0.000  -0.013   0.000   0.000  -0.013
   32        0.007   0.159   0.000   0.000   0.166
   33        0.008   0.010   1.745   0.000   1.763
   34        0.008   0.010   1.744   0.000   1.762
   35        0.009   0.011   1.743   0.000   1.763
   36        0.008   0.009   1.721   0.000   1.739
   37        0.022   0.020   4.402   0.000   4.445
   38        0.022   0.021   4.401   0.000   4.445
   39        0.022   0.020   4.386   0.000   4.428
   40        0.022   0.021   4.382   0.000   4.425
   41        0.020   0.034   4.007  -0.000   4.061
   42        0.021   0.040   3.996  -0.000   4.057
   43        0.020   0.014   4.090  -0.000   4.125
   44        0.021   0.029   4.022  -0.000   4.072
--------------------------------------------------
tot          0.375   2.166  40.638   0.002  43.182
```

For each point the relaxation's driver returned the following. Its force is the largest on a free atom, after the crystal's are taken off.

| Point | Energy (eV) | Work added back (eV) | Largest force (eV/Å) | Surface energy (J/m²) | Expected further fall (J/m²) | Electronic cycles |
| --- | --- | --- | --- | --- | --- | --- |
| 1 | −424.2037 | −0.0191 | 0.700 | 0.3597 | 0.0606 | 25 |

At the lowest point, γ = (E_slab + W − N e_crystal)/2A = (−424.2037 + (−0.0191) − 44 × (−9.71763))/(2 × 74.67) = 0.02245 eV/Å², or 0.360 J/m². PET-OMat gave 0.176. The largest force on a held atom is 0.29 eV/Å. No step was taken in DFT, so this is its energy at PET-OMat's geometry, and a step is expected to gain 0.0606 J/m².

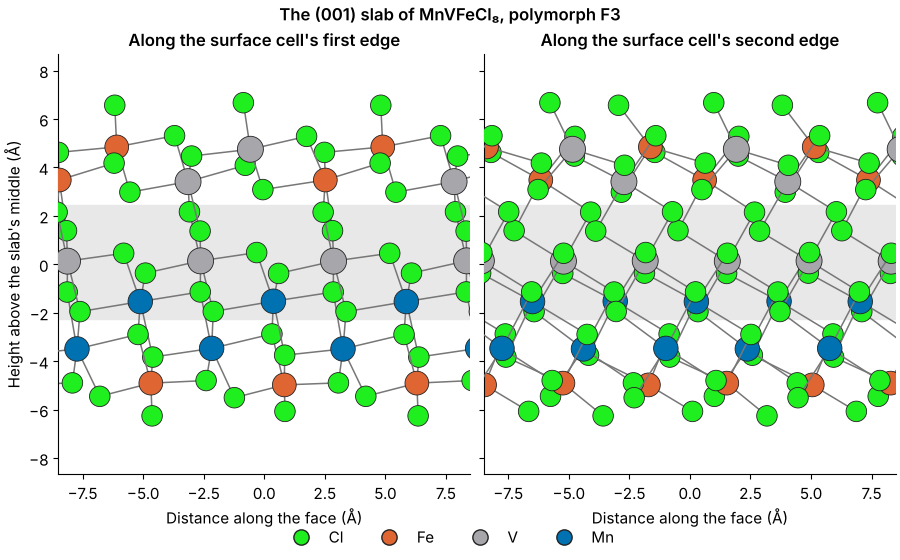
The (001) slab as PET-OMat relaxed it, seen edge on from two directions, with vacuum above and below. The grey band spans the atoms that were held where the crystal has them.

To test the thickness, the same cut is relaxed in PET-OMat with more repeats and a deeper skin of free atoms, in the cut's own symmetry. It returned:

| Atoms | Thickness (Å) | Energy (eV) | Crystal's energy per atom (eV) | γ (J/m²) |
| --- | --- | --- | --- | --- |
| 44 | 12.65 | −215.6072 | −4.937440 | 0.1760 |
| 88 | 26.09 | −432.9381 | −4.937440 | 0.1670 |
| 132 | 39.53 | −650.5556 | −4.937440 | 0.1273 |

The last repeat changes γ about as much as the one before, or more, so this test hasn't settled. The freed atoms may be relaxing as they would in the crystal, and not because of the face.

Once relaxed it has Cl outermost. The atom that moved most is Cl 31, by 1.15 Å. The atoms are numbered in the order of VASP's output. In the table x and y lie in the face and z is the height above the slab's middle, all in Å. The move is from the atom's place in the crystal, and a positive outward move is away from the middle. Neighbours are counted out to the bonds' cutoffs.

| Atom | x | y | z | Move | Outward | Neighbours in the crystal, as cut and relaxed |
| --- | --- | --- | --- | --- | --- | --- |
| Cl 1 | 2.915 | 6.168 | −6.254 | 0.090 | −0.070 | 2, 1, 1 |
| Cl 2 | −0.228 | 0.670 | −6.069 | 0.376 | −0.254 | 2, 1, 1 |
| Cl 3 | 1.276 | 9.565 | −5.504 | 0.220 | +0.093 | 2, 2, 2 |
| Cl 4 | 5.320 | 4.008 | −5.447 | 0.179 | +0.044 | 2, 2, 2 |
| Cl 5 | 4.799 | 8.397 | −4.795 | 0.269 | +0.213 | 2, 2, 2 |
| Cl 6 | 1.996 | 2.877 | −4.892 | 0.376 | +0.312 | 2, 2, 2 |
| Cl 7 | 0.147 | 6.196 | −3.827 | 0.068 | +0.015 | 3, 3, 3 |
| Cl 8 | 4.088 | 0.658 | −3.750 | 0.115 | −0.060 | 3, 3, 3 |
| Cl 9 | 0.797 | 0.133 | −2.873 | 0.156 | −0.109 | 3, 3, 3 |
| Cl 10 | 3.639 | 5.586 | −2.893 | 0.158 | −0.082 | 3, 3, 3 |
| Cl 11 | 6.086 | 3.192 | −1.950 | held |  | 3, 3, 3 |
| Cl 12 | 2.115 | 8.693 | −1.945 | held |  | 3, 3, 3 |
| Cl 13 | 2.822 | 2.663 | −1.142 | held |  | 3, 3, 3 |
| Cl 14 | 5.674 | 8.155 | −1.137 | held |  | 3, 3, 3 |
| Cl 15 | 5.183 | 0.408 | −0.374 | held |  | 2, 2, 2 |
| Cl 16 | 1.227 | 5.893 | −0.361 | held |  | 2, 2, 2 |
| Cl 17 | 4.676 | 4.994 | 0.458 | held |  | 2, 2, 2 |
| Cl 18 | 0.703 | 10.484 | 0.488 | held |  | 2, 2, 2 |
| Cl 19 | 3.018 | 8.149 | 1.374 | held |  | 2, 2, 2 |
| Cl 20 | 0.172 | 2.633 | 1.390 | held |  | 2, 2, 2 |
| Cl 21 | 3.834 | 2.247 | 2.155 | held |  | 2, 2, 2 |
| Cl 22 | −0.125 | 7.710 | 2.171 | held |  | 2, 2, 2 |
| Cl 23 | 2.251 | 5.252 | 2.981 | 0.161 | −0.132 | 2, 2, 2 |
| Cl 24 | 5.143 | 10.741 | 3.086 | 0.156 | −0.061 | 2, 2, 2 |
| Cl 25 | 5.638 | 4.599 | 4.180 | 0.251 | +0.248 | 2, 2, 2 |
| Cl 26 | 1.631 | 10.015 | 4.090 | 0.181 | +0.153 | 2, 2, 2 |
| Cl 27 | 3.940 | 7.798 | 4.471 | 0.109 | −0.087 | 2, 2, 2 |
| Cl 28 | 1.168 | 2.300 | 4.623 | 0.099 | +0.040 | 2, 2, 2 |
| Cl 29 | 0.633 | 7.094 | 5.311 | 0.037 | −0.016 | 2, 2, 2 |
| Cl 30 | 4.557 | 1.562 | 5.284 | 0.133 | −0.070 | 2, 2, 2 |
| Cl 31 | −2.064 | 9.935 | 6.673 | 1.147 | +0.356 | 2, 1, 1 |
| Cl 32 | 2.434 | 4.626 | 6.568 | 0.603 | +0.244 | 2, 1, 1 |
| V 33 | 4.920 | 2.677 | 0.132 | held |  | 6, 6, 6 |
| V 34 | 0.962 | 8.170 | 0.145 | held |  | 6, 6, 6 |
| V 35 | 1.898 | 7.652 | 3.415 | 0.059 | −0.016 | 6, 6, 6 |
| V 36 | 3.769 | 10.226 | 4.751 | 0.271 | −0.270 | 6, 5, 5 |
| Mn 37 | 0.059 | 8.625 | −3.468 | 0.094 | +0.035 | 6, 6, 6 |
| Mn 38 | 4.049 | 3.067 | −3.491 | 0.174 | +0.067 | 6, 6, 6 |
| Mn 39 | 5.894 | 5.680 | −1.535 | held |  | 6, 6, 6 |
| Mn 40 | 3.028 | 0.194 | −1.523 | held |  | 6, 6, 6 |
| Fe 41 | 4.589 | 6.116 | −4.903 | 0.376 | −0.214 | 6, 5, 5 |
| Fe 42 | 1.604 | 0.645 | −4.976 | 0.481 | −0.136 | 6, 5, 5 |
| Fe 43 | 5.896 | 2.337 | 3.482 | 0.104 | +0.037 | 6, 6, 6 |
| Fe 44 | 1.104 | 4.707 | 4.848 | 0.226 | −0.176 | 6, 5, 5 |

These are the cut slab's bonds that have an atom within 2 Å of the outermost ones, with the same pairs of atoms after relaxing.

| Bond | Count | Mean and range as cut (Å) | Relaxed (Å) |
| --- | --- | --- | --- |
| Fe–Cl | 16 | 2.392 (2.34 to 2.49) | 2.340 (2.13 to 2.77) |
| Mn–Cl | 4 | 2.446 (2.44 to 2.45) | 2.505 (2.46 to 2.55) |
| V–Cl | 6 | 2.378 (2.32 to 2.43) | 2.306 (2.17 to 2.45) |

The surface stress f is the face's pull on the crystal along it. VASP printed these stresses for the slab's lowest point and then for the crystal, where a negative one is tension. x and y are those of the coordinates above, in which the surface cell's edges are (6.799, 0.000) and (−1.130, 10.982) Å.

```
  Direction    XX          YY          ZZ          XY          YZ          ZX
  in kB       2.03588     1.69167     1.82165     1.61226    -0.91146     1.48332

  Direction    XX          YY          ZZ          XY          YZ          ZX
  in kB       0.54999     1.89439     1.74241     0.42864    -0.13324     0.43868
```

With the slab's cell of 2031.7 Å³, and the 1003.8 Å³ that its atoms fill in the crystal, f = −0.01 (σ_slab V_slab − σ_crystal V_crystal)/2A in N/m. So f_xx = −0.01 × (2.036 × 2031.7 − (0.550) × 1003.8)/(2 × 74.67) = −0.24 N/m, and likewise f_yy = −0.10 and f_xy = −0.19. Its principal values are −0.37 and 0.03 N/m. A positive value means that the face would shrink, and each is the mean of the slab's two sides.

By Tersoff and Hamann's rule, an STM's current follows the density of the states between the Fermi level and the bias, at the tip. The tip is set to follow the density that those states have on average 2.5 Å above the outermost atom, or 8 times their largest near 5 Å if that is more. From VASP's partial densities the program returned:

| States | Window on the slab's zero (eV) | Levels in it | Density followed (e/Å³) | Lowest and highest tip (Å) | Corrugation (Å) |
| --- | --- | --- | --- | --- | --- |
| filled | −2.58 to −2.07 | 12 | 7.67e−06 | −1.84 and 3.07 | at least 4.91 |
| empty | −1.45 to −0.94 | 84 | 4.13e−05 | −1.84 and 2.08 | at least 3.92 |

The tip is kept between −2.0 and 5 Å. An image that rests on few levels depends on the k-mesh. A crystal with a gap would have to be doped, or be a thin film on a conductor, to be imaged.

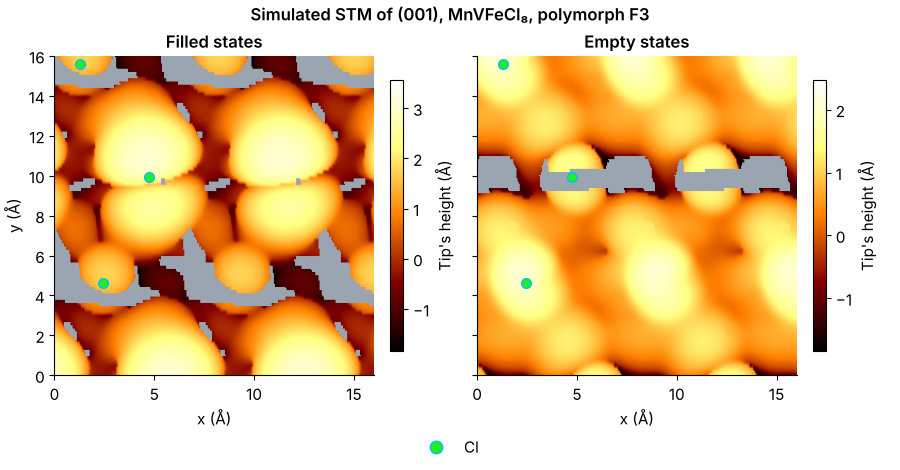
The (001) slab's upper side in a simulated constant-current STM, from its filled and empty states within 0.5 eV of the gap. Heights are from the outermost atom, and the atoms within 1.2 Å of that are marked in the left half. In the grey areas the tip came within 1.5 Å of an atom, or within 0.15 Å of its lowest allowed height, before it reached that current, and gaps of under about 1 Å between such areas are grey too.

### What the slabs give

| Face | DFT (J/m²) | PET-OMat (J/m²) | Ratio | 2γ in DFT (meV/Å²) |
| --- | --- | --- | --- | --- |
| (−1 1 1) | 0.119 | 0.095 | 1.26 | 14.9 |
| (001) | 0.360 | 0.176 | 2.04 | 44.9 |

The errors of (−1 1 1) in J/m² are 0.085 for further relaxation and 0.001 for the thickness, which combine as √(0.085² + 0.001²) = 0.085. The errors of (001) in J/m² are 0.061 for further relaxation and 0.049 for the thickness, which combine as √(0.061² + 0.049²) = 0.078. The error bars cover further relaxation and the thickness. They don't cover the mesh, any difference between the slab's and the crystal's filling of the orbitals or the functional's own error.

The least work that parts the crystal along (−1 1 1) is that of making two faces, 2γ = 0.238 J/m², or less once the slab is fully relaxed. Since that cut breaks no bond of the first shells, it is also the energy of peeling thick flakes apart there.

### Other orderings of this polymorph

Each of these is ranked in the same way, and the faces below are calculated in DFT. Its indices refer to its own conventional cell, so they needn't name the same plane.

#### F3-1

It stands for 36% of the weight, and its P-1 cell has a = 6.166, b = 6.760 and c = 13.952 Å, α = 90.9°, β = 102.7° and γ = 116.7°. In PET-OMat its faces have (0 1 −1) 0.087, (010) 0.134, (001) 0.141, (011) 0.175, (1 0 −5) 0.196, (1 −1 0) 0.249, (1 −1 1) 0.250, (−1 1 1) 0.252, (1 0 −1) 0.252, (1 0 −2) 0.255, (100) 0.263, (112) 0.270 and (3 −1 2) 0.312 J/m².

##### The (0 1 −1) face of F3-1

The slab has 66 atoms in 3 repeats of the crystal, and as cut is 14.3 Å thick between its outermost atoms, with 14.6 Å of vacuum. Its surface cell is 6.166 by 14.141 Å at 90.2°, with an area of 87.19 Å², and its k-mesh is 4×2×1. The cut breaks no bond of the crystal's first shells. For speed the projectors are applied in real space, here and in the crystal's run. A symmetry turns one side into the other, so the slab has no dipole. The 22 atoms nearest the middle are held.

The crystal itself is calculated first, in a cell with the same surface vectors and a 4×2×4 mesh, so that errors of the mesh cancel. VASP printed:

```
  FREE ENERGIE OF THE ION-ELECTRON SYSTEM (eV)
  ---------------------------------------------------
  free  energy   TOTEN  =      -213.88219413 eV

  energy  without entropy=     -213.88219413  energy(sigma->0) =     -213.88219413

 POSITION                                       TOTAL-FORCE (eV/Angst)
 -----------------------------------------------------------------------------------
      3.72946      7.88680      1.53919        -0.021676     -0.026140     -0.034247
      2.72225      9.69488      4.24619        -0.024807     -0.079405      0.109692
      3.47592      0.82442      1.51301         0.024807      0.079405     -0.109692
     -0.35462      0.85447      4.21257        -0.015941      0.078753      0.113984
      0.43674      6.02810      1.52409        -0.026580      0.089785     -0.065167
      0.67480      2.66957      1.50547        -0.029882     -0.053207     -0.057286
     -0.64223      7.84972      4.25374         0.029882      0.053207      0.057286
      0.38719      9.66483      1.54664         0.015941     -0.078753     -0.113984
      3.53593      4.52963      1.51944         0.015180     -0.066120     -0.063515
      2.66223      5.98967      4.23977        -0.015180      0.066120      0.063515
      0.55731     13.29887      1.51297         0.007825      0.015156     -0.062194
      2.56043     -0.85350      4.28240        -0.034245     -0.005124      0.057953
      2.46871      2.63250      4.22002         0.021676      0.026140      0.034247
     -0.40417      4.49120      4.23512         0.026580     -0.089785      0.065167
     -0.57467     11.36184      4.24624        -0.007825     -0.015156      0.062194
      3.63774     11.37280      1.47681         0.034245      0.005124     -0.057953
      1.59177      0.92909      2.89519        -0.021322      0.047980     -0.029397
      4.60640      9.59021      2.86402         0.021322     -0.047980      0.029397
      1.54952     11.33865      2.86957        -0.012477      0.053460      0.021376
     -1.51696     -0.81935      2.88964         0.012477     -0.053460     -0.021376
     -1.51944      6.10832      2.93526        -0.018911      0.071286     -0.097740
      1.55201      4.41098      2.82395         0.018911     -0.071286      0.097740
 -----------------------------------------------------------------------------------
    total drift:                                0.000083      0.000923      0.000532
```

Its 22 atoms have −213.8822 eV, or −9.72192 eV each, and its largest force is 0.139 eV/Å. Those leftover forces are taken off the slab's, and the work that they do is added back to its energy, so that only the face moves the atoms.

The slab's point 1, which is its lowest:

```
       N       E                     dE             d eps       ncg     rms          rms(c)
DAV:   1    -0.640532158092E+03   -0.64053E+03   -0.16093E+01 16184   0.273E+01    0.835E+00
DAV:   2    -0.640259134876E+03    0.27302E+00   -0.22101E+00 17360   0.165E+01    0.544E+00
DAV:   3    -0.640269286318E+03   -0.10151E-01   -0.75392E-01 17800   0.740E+00    0.413E+00
DAV:   4    -0.640275683486E+03   -0.63972E-02   -0.20375E-01 15800   0.522E+00    0.246E+00
DAV:   5    -0.640276526445E+03   -0.84296E-03   -0.12380E-01 17464   0.228E+00    0.865E-01
DAV:   6    -0.640281472360E+03   -0.49459E-02   -0.41938E-02 17368   0.172E+00    0.651E-01
DAV:   7    -0.640282119853E+03   -0.64749E-03   -0.81031E-03 17576   0.602E-01    0.624E-01
DAV:   8    -0.640282263384E+03   -0.14353E-03   -0.18469E-03 16192   0.233E-01    0.682E-01
DAV:   9    -0.640282773683E+03   -0.51030E-03   -0.22692E-03 16928   0.441E-01    0.369E-01
DAV:  10    -0.640283127912E+03   -0.35423E-03   -0.14108E-03 16328   0.217E-01    0.216E-01
DAV:  11    -0.640283187769E+03   -0.59856E-04   -0.32593E-04 11952   0.202E-01    0.151E-01
DAV:  12    -0.640283350007E+03   -0.16224E-03   -0.44802E-04 12696   0.217E-01    0.906E-02
DAV:  13    -0.640283542851E+03   -0.19284E-03   -0.38332E-04 12376   0.138E-01    0.699E-02
DAV:  14    -0.640283754631E+03   -0.21178E-03   -0.14366E-04  9080   0.979E-02    0.641E-02
DAV:  15    -0.640284318889E+03   -0.56426E-03   -0.58816E-04 12424   0.162E-01    0.724E-02
DAV:  16    -0.640284665036E+03   -0.34615E-03   -0.73857E-04 11800   0.144E-01    0.760E-02
DAV:  17    -0.640284855417E+03   -0.19038E-03   -0.50656E-04 11792   0.152E-01    0.824E-02
DAV:  18    -0.640284981308E+03   -0.12589E-03   -0.61858E-04 11344   0.153E-01    0.630E-02
DAV:  19    -0.640285070989E+03   -0.89681E-04   -0.10045E-03 12632   0.184E-01    0.468E-02
DAV:  20    -0.640285074628E+03   -0.36396E-05   -0.43027E-04 11592   0.986E-02    0.343E-02
DAV:  21    -0.640285142805E+03   -0.68177E-04   -0.79504E-05  8520   0.753E-02    0.222E-02
DAV:  22    -0.640285209153E+03   -0.66348E-04   -0.58950E-05  7960   0.668E-02    0.200E-02
DAV:  23    -0.640285251514E+03   -0.42361E-04   -0.67215E-05  8104   0.554E-02    0.207E-02
DAV:  24    -0.640285307426E+03   -0.55912E-04   -0.66913E-05  8096   0.617E-02    0.214E-02
DAV:  25    -0.640285346243E+03   -0.38817E-04   -0.57315E-05  7792   0.603E-02    0.200E-02
DAV:  26    -0.640285413272E+03   -0.67029E-04   -0.17871E-04  8696   0.810E-02    0.169E-02
DAV:  27    -0.640285424699E+03   -0.11427E-04   -0.25240E-04 10488   0.824E-02    0.159E-02
DAV:  28    -0.640285397611E+03    0.27088E-04   -0.26126E-04 10112   0.710E-02    0.154E-02
DAV:  29    -0.640285398370E+03   -0.75938E-06   -0.39859E-05  7720   0.440E-02
   1 F= -.64028540E+03 E0= -.64028540E+03  d E =-.279193E-67  mag=    12.0000

  FREE ENERGIE OF THE ION-ELECTRON SYSTEM (eV)
  ---------------------------------------------------
  free  energy   TOTEN  =      -640.28539837 eV

  energy  without entropy=     -640.28539837  energy(sigma->0) =     -640.28539837

 POSITION                                       TOTAL-FORCE (eV/Angst)
 -----------------------------------------------------------------------------------
      3.63409     11.38535      7.27041         0.025866     -0.033210     -0.032780
      0.66795      2.64487      7.31459         0.067440      0.213237      0.064555
      0.56328     13.29379      7.30167         0.010610      0.053888     -0.026678
      3.47046      0.81107      7.30459         0.013888      0.073699     -0.110348
      3.55367      4.52336      7.26481        -0.112527      0.114707      0.328305
      0.43462      6.04777      7.26452        -0.144214     -0.124107      0.341651
      3.72141      7.91683      7.32940         0.105792     -0.236273      0.184763
      0.38820      9.68582      7.34162        -0.032937     -0.053723     -0.101220
      5.81726      0.83786     10.01766        -0.004251      0.063911      0.132869
      2.48266      2.60549     10.02985        -0.055903      0.272149     -0.121900
      5.74549      4.46245     10.08478         0.163842      0.083545     -0.302095
      2.63228      6.00662     10.07874         0.100908     -0.118353     -0.305921
      2.72426      9.70439     10.05309        -0.014501     -0.063031      0.124314
      5.59156     11.37087     10.05059        -0.011714     -0.052107      0.070426
      5.53453      7.86843     10.05361        -0.065150     -0.215967     -0.071328
      2.52052     13.27497     10.09014        -0.015088      0.025125      0.074344
      0.59619      9.56174     13.03921         0.028109      0.008365     -0.060042
      3.79884      0.85852     13.06787        -0.030357     -0.035410     -0.052433
      3.68136     11.48781     13.07536         0.012177      0.024658     -0.051810
      0.38444     13.15477     13.07541         0.007719      0.069193     -0.094174
      0.49438      2.71857     13.08184         0.018771     -0.069339     -0.054203
      3.56079      4.21705     13.08649        -0.027316      0.087442     -0.060929
      0.68790      6.07574     13.10159        -0.025542     -0.013631     -0.024006
      3.51123      7.85377     13.10904         0.013827     -0.071544     -0.117221
      2.71950     13.18483     15.77496        -0.013827      0.071544      0.117221
      5.59275      0.82145     15.78242         0.025542      0.013631      0.024006
      2.71987      2.68014     15.79752         0.027316     -0.087442      0.060929
      5.78628      4.17862     15.80217        -0.018771      0.069339      0.054203
      5.84629      7.88382     15.80859        -0.007719     -0.069193      0.094174
      2.54938      9.55078     15.80864        -0.012177     -0.024658      0.051810
      2.48182      6.03867     15.81614         0.030357      0.035410      0.052433
      5.63455     11.47686     15.84479        -0.028109     -0.008365      0.060042
      3.71021      7.76363     18.79387         0.015088     -0.025125     -0.074344
      0.69620     13.17017     18.83040         0.065150      0.215967      0.071328
      0.63918      9.66772     18.83341         0.011714      0.052107     -0.070426
      3.50647     11.33421     18.83091         0.014501      0.063031     -0.124314
      3.64837      0.89056     18.80526        -0.100908      0.118353      0.305921
      0.53517      2.43473     18.79922        -0.163842     -0.083545      0.302095
      3.79800      4.29170     18.85416         0.055903     -0.272149      0.121900
      0.46339      6.05933     18.86634         0.004251     -0.063911     -0.132869
      5.84253     11.35278     21.54238         0.032937      0.053723      0.101220
      2.50933     13.12177     21.55460        -0.105792      0.236273     -0.184763
      5.84604      0.84942     21.61948         0.144214      0.124107     -0.341651
      2.72699      2.37383     21.61919         0.112527     -0.114707     -0.328305
      2.81020      6.08612     21.57941        -0.013888     -0.073699      0.110348
      5.66746      7.74481     21.58233        -0.010610     -0.053888      0.026678
      5.61271      4.25232     21.56941        -0.067440     -0.213237     -0.064555
      2.59664      9.65325     21.61360        -0.025866      0.033210      0.032780
      4.59926      9.60340      8.66633         0.041997     -0.106224     -0.079859
      1.60466      0.91935      8.71069        -0.047620      0.060655     -0.093717
      1.56485      7.77915     14.42642         0.000686     -0.049107      0.044810
      4.66589     13.25944     14.45759        -0.000686      0.049107     -0.044810
      4.67600      5.97784     20.17331         0.047620     -0.060655      0.093717
      1.63147     11.43520     20.21767        -0.041997      0.106224      0.079859
      1.55057     11.34958      8.67652        -0.003323      0.035255     -0.021733
      4.60577     13.32134      8.68082         0.000876     -0.061061     -0.042064
      4.67357      9.52759     14.43197        -0.006205      0.055481      0.026730
      1.55717     11.51101     14.45203         0.006205     -0.055481     -0.026730
      1.62496      7.71726     20.20318        -0.000876      0.061061      0.042064
      4.68016      9.68902     20.20748         0.003323     -0.035255      0.021733
      1.55609      4.45591      8.57659        -0.008887     -0.346695      0.136337
      4.64232      6.05646      8.78599        -0.010496      0.412739     -0.242279
      4.67606      2.59992     14.38634         0.006826     -0.081388      0.070920
      1.60460      4.29727     14.49766        -0.006826      0.081388     -0.070920
      1.63833      0.84073     20.09801         0.010496     -0.412739      0.242279
      4.72457      2.44127     20.30741         0.008887      0.346695     -0.136337
 -----------------------------------------------------------------------------------
    total drift:                               -0.000194     -0.000200     -0.002860

 magnetization (x)

# of ion       s       p       d       f       tot
--------------------------------------------------
    1        0.006   0.032   0.000   0.000   0.037
    2       -0.005  -0.074   0.000   0.000  -0.079
    3        0.005   0.022   0.000   0.000   0.028
    4        0.002   0.002   0.000   0.000   0.004
    5       -0.009  -0.134   0.000   0.000  -0.143
    6       -0.009  -0.137   0.000   0.000  -0.145
    7       -0.004  -0.071   0.000   0.000  -0.075
    8        0.003   0.010   0.000   0.000   0.013
    9        0.003   0.009   0.000   0.000   0.012
   10       -0.004  -0.072   0.000   0.000  -0.076
   11       -0.009  -0.137   0.000   0.000  -0.146
   12       -0.009  -0.134   0.000   0.000  -0.143
   13        0.002   0.002   0.000   0.000   0.004
   14        0.006   0.022   0.000   0.000   0.027
   15       -0.005  -0.073   0.000   0.000  -0.078
   16        0.006   0.031   0.000   0.000   0.037
   17        0.006   0.031   0.000   0.000   0.036
   18       -0.005  -0.073   0.000   0.000  -0.077
   19        0.005   0.022   0.000   0.000   0.027
   20        0.002   0.002   0.000   0.000   0.005
   21       -0.009  -0.135   0.000   0.000  -0.145
   22       -0.009  -0.136   0.000   0.000  -0.145
   23       -0.005  -0.075   0.000   0.000  -0.080
   24        0.003   0.009   0.000   0.000   0.012
   25        0.003   0.009   0.000   0.000   0.012
   26       -0.005  -0.075   0.000   0.000  -0.080
   27       -0.009  -0.136   0.000   0.000  -0.145
   28       -0.009  -0.135   0.000   0.000  -0.145
   29        0.002   0.002   0.000   0.000   0.005
   30        0.005   0.022   0.000   0.000   0.027
   31       -0.005  -0.073   0.000   0.000  -0.077
   32        0.006   0.031   0.000   0.000   0.036
   33        0.006   0.031   0.000   0.000   0.037
   34       -0.005  -0.073   0.000   0.000  -0.078
   35        0.006   0.022   0.000   0.000   0.027
   36        0.002   0.002   0.000   0.000   0.004
   37       -0.009  -0.134   0.000   0.000  -0.143
   38       -0.009  -0.137   0.000   0.000  -0.146
   39       -0.004  -0.072   0.000   0.000  -0.076
   40        0.003   0.009   0.000   0.000   0.012
   41        0.003   0.010   0.000   0.000   0.013
   42       -0.004  -0.071   0.000   0.000  -0.075
   43       -0.009  -0.137   0.000   0.000  -0.145
   44       -0.009  -0.134   0.000   0.000  -0.143
   45        0.002   0.002   0.000   0.000   0.004
   46        0.005   0.022   0.000   0.000   0.028
   47       -0.005  -0.074   0.000   0.000  -0.079
   48        0.006   0.032   0.000   0.000   0.037
   49        0.008   0.010   1.743   0.000   1.761
   50        0.008   0.010   1.742   0.000   1.760
   51        0.008   0.010   1.742   0.000   1.760
   52        0.008   0.010   1.742   0.000   1.760
   53        0.008   0.010   1.742   0.000   1.760
   54        0.008   0.010   1.743   0.000   1.761
   55        0.022   0.020   4.383   0.000   4.426
   56        0.022   0.020   4.383   0.000   4.426
   57        0.022   0.020   4.383   0.000   4.426
   58        0.022   0.020   4.383   0.000   4.426
   59        0.022   0.020   4.383   0.000   4.426
   60        0.022   0.020   4.383   0.000   4.426
   61       -0.016  -0.009  -4.088   0.000  -4.113
   62       -0.016  -0.009  -4.087   0.000  -4.112
   63       -0.015  -0.009  -4.083   0.000  -4.107
   64       -0.015  -0.009  -4.083   0.000  -4.107
   65       -0.016  -0.009  -4.087   0.000  -4.112
   66       -0.016  -0.009  -4.088   0.000  -4.113
--------------------------------------------------
tot          0.022  -1.987  12.233   0.004  10.273
```

The slab's point 2:

```
       N       E                     dE             d eps       ncg     rms          rms(c)
DAV:   1    -0.560178104562E+03   -0.56018E+03   -0.22563E+03 16136   0.601E+02    0.650E+01
DAV:   2    -0.628985191460E+03   -0.68807E+02   -0.67196E+02 17664   0.998E+01    0.124E+01
DAV:   3    -0.637316796325E+03   -0.83316E+01   -0.77381E+01 17776   0.483E+01    0.916E+00
DAV:   4    -0.638490356847E+03   -0.11736E+01   -0.12416E+01 17744   0.170E+01    0.706E+00
DAV:   5    -0.638486383660E+03    0.39732E-02   -0.24112E+00 17720   0.935E+00    0.488E+00
DAV:   6    -0.638305456552E+03    0.18093E+00   -0.10745E+00 16904   0.510E+00    0.193E+00
DAV:   7    -0.638360624871E+03   -0.55168E-01   -0.74650E-01 17016   0.346E+00    0.123E+00
DAV:   8    -0.638372031044E+03   -0.11406E-01   -0.12551E-01 17424   0.207E+00    0.131E+00
DAV:   9    -0.638372904059E+03   -0.87301E-03   -0.20109E-02 17528   0.804E-01    0.138E+00
DAV:  10    -0.638387228255E+03   -0.14324E-01   -0.19092E-02 16928   0.618E-01    0.189E+00
DAV:  11    -0.638360756067E+03    0.26472E-01   -0.38673E-02 16808   0.793E-01    0.870E-01
DAV:  12    -0.638361448959E+03   -0.69289E-03   -0.13190E-01 16864   0.106E+00    0.185E+00
DAV:  13    -0.638360743219E+03    0.70574E-03   -0.21025E-02 16744   0.606E-01    0.191E+00
DAV:  14    -0.638358784460E+03    0.19588E-02   -0.20075E-03 16624   0.263E-01    0.170E+00
DAV:  15    -0.638353602783E+03    0.51817E-02   -0.11711E-02 16008   0.404E-01    0.816E-01
DAV:  16    -0.638353960670E+03   -0.35789E-03   -0.16299E-02 16496   0.418E-01    0.255E-01
DAV:  17    -0.638353938627E+03    0.22043E-04   -0.30557E-03 16064   0.310E-01    0.182E-01
DAV:  18    -0.638354134582E+03   -0.19596E-03   -0.36780E-04 15280   0.156E-01    0.134E-01
DAV:  19    -0.638354460681E+03   -0.32610E-03   -0.52109E-04 12472   0.176E-01    0.134E-01
DAV:  20    -0.638355041370E+03   -0.58069E-03   -0.97996E-04 14472   0.163E-01    0.131E-01
DAV:  21    -0.638355343872E+03   -0.30250E-03   -0.54336E-04 14712   0.111E-01    0.105E-01
DAV:  22    -0.638355688967E+03   -0.34509E-03   -0.13405E-04  9208   0.788E-02    0.105E-01
DAV:  23    -0.638357092371E+03   -0.14034E-02   -0.72963E-04  9464   0.200E-01    0.949E-02
DAV:  24    -0.638357736760E+03   -0.64439E-03   -0.12665E-03 14752   0.138E-01    0.944E-02
DAV:  25    -0.638357949861E+03   -0.21310E-03   -0.28702E-04 13440   0.948E-02    0.900E-02
DAV:  26    -0.638358942858E+03   -0.99300E-03   -0.93285E-04 12576   0.182E-01    0.125E-01
DAV:  27    -0.638359931300E+03   -0.98844E-03   -0.27516E-03 15768   0.261E-01    0.227E-01
DAV:  28    -0.638359971767E+03   -0.40467E-04   -0.50729E-04 13760   0.907E-02    0.235E-01
DAV:  29    -0.638360023636E+03   -0.51869E-04   -0.25051E-04  9520   0.116E-01    0.145E-01
DAV:  30    -0.638360212125E+03   -0.18849E-03   -0.95338E-04 14792   0.977E-02    0.108E-01
DAV:  31    -0.638360621504E+03   -0.40938E-03   -0.73557E-04 12976   0.173E-01    0.127E-01
DAV:  32    -0.638360880623E+03   -0.25912E-03   -0.66317E-04 14384   0.942E-02    0.211E-01
DAV:  33    -0.638361096775E+03   -0.21615E-03   -0.37085E-04  9592   0.133E-01    0.208E-01
DAV:  34    -0.638361120246E+03   -0.23471E-04   -0.27156E-04 10448   0.767E-02    0.195E-01
DAV:  35    -0.638361149642E+03   -0.29396E-04   -0.15385E-04  9344   0.579E-02    0.187E-01
DAV:  36    -0.638361300643E+03   -0.15100E-03   -0.11486E-04  7680   0.714E-02    0.185E-01
DAV:  37    -0.638361522323E+03   -0.22168E-03   -0.31058E-04  8592   0.104E-01    0.158E-01
DAV:  38    -0.638361540621E+03   -0.18298E-04   -0.31660E-04 12056   0.661E-02    0.152E-01
DAV:  39    -0.638361536210E+03    0.44108E-05   -0.34784E-05  7288   0.472E-02
   1 F= -.63836154E+03 E0= -.63836154E+03  d E =-.135173E-27  mag=    12.0000

  FREE ENERGIE OF THE ION-ELECTRON SYSTEM (eV)
  ---------------------------------------------------
  free  energy   TOTEN  =      -638.36153621 eV

  energy  without entropy=     -638.36153621  energy(sigma->0) =     -638.36153621
```

The slab's point 3:

```
       N       E                     dE             d eps       ncg     rms          rms(c)
DAV:   1    -0.140189896647E+03   -0.14019E+03   -0.73188E+03 14344   0.993E+02    0.348E+02
DAV:   2    -0.557624496720E+03   -0.41743E+03   -0.36684E+03 17376   0.367E+02    0.100E+02
DAV:   3    -0.672266771767E+03   -0.11464E+03   -0.99008E+02 17240   0.225E+02    0.957E+01
DAV:   4    -0.627132860409E+03    0.45134E+02   -0.15407E+02 17120   0.144E+02    0.694E+01
DAV:   5    -0.633230987786E+03   -0.60981E+01   -0.34291E+01 17648   0.562E+01    0.659E+01
DAV:   6    -0.635714284539E+03   -0.24833E+01   -0.74729E+00 17616   0.318E+01    0.604E+01
DAV:   7    -0.637659242658E+03   -0.19450E+01   -0.13036E+01 17176   0.587E+01    0.412E+01
DAV:   8    -0.637965064991E+03   -0.30582E+00   -0.51545E+00 17312   0.101E+01    0.350E+01
DAV:   9    -0.638029599984E+03   -0.64535E-01   -0.12160E+00 17288   0.113E+01    0.267E+01
DAV:  10    -0.638134798987E+03   -0.10520E+00   -0.87855E-01 17664   0.553E+00    0.176E+01
DAV:  11    -0.638441239531E+03   -0.30644E+00   -0.64679E-01 17280   0.935E+00    0.858E+00
DAV:  12    -0.638381986211E+03    0.59253E-01   -0.24626E-01 17216   0.651E+00    0.490E+00
DAV:  13    -0.638365825386E+03    0.16161E-01   -0.94390E-02 17624   0.347E+00    0.312E+00
DAV:  14    -0.638353397238E+03    0.12428E-01   -0.36107E-02 17576   0.203E+00    0.148E+00
DAV:  15    -0.638350961477E+03    0.24358E-02   -0.36676E-02 17208   0.161E+00    0.742E-01
DAV:  16    -0.638348754079E+03    0.22074E-02   -0.19861E-02 16952   0.775E-01    0.495E-01
DAV:  17    -0.638347308602E+03    0.14455E-02   -0.64437E-03 17256   0.492E-01    0.425E-01
DAV:  18    -0.638345105059E+03    0.22035E-02   -0.21050E-03 17056   0.452E-01    0.319E-01
DAV:  19    -0.638340859070E+03    0.42460E-02   -0.52718E-03 15768   0.135E+00    0.215E-01
DAV:  20    -0.638341556163E+03   -0.69709E-03   -0.13594E-02 16808   0.361E-01    0.202E-01
DAV:  21    -0.638341825157E+03   -0.26899E-03   -0.12171E-03 15016   0.283E-01    0.174E-01
DAV:  22    -0.638343426242E+03   -0.16011E-02   -0.25760E-03 14168   0.652E-01    0.158E-01
DAV:  23    -0.638345109396E+03   -0.16832E-02   -0.65163E-03 16296   0.451E-01    0.162E-01
DAV:  24    -0.638345851803E+03   -0.74241E-03   -0.29128E-03 15264   0.223E-01    0.140E-01
DAV:  25    -0.638346495071E+03   -0.64327E-03   -0.51608E-04 12688   0.162E-01    0.126E-01
DAV:  26    -0.638348091339E+03   -0.15963E-02   -0.13275E-03 12824   0.283E-01    0.115E-01
DAV:  27    -0.638349590274E+03   -0.14989E-02   -0.33494E-03 15720   0.359E-01    0.109E-01
DAV:  28    -0.638350164751E+03   -0.57448E-03   -0.12496E-03 14200   0.197E-01    0.971E-02
DAV:  29    -0.638350716541E+03   -0.55179E-03   -0.12943E-03 11000   0.283E-01    0.897E-02
DAV:  30    -0.638351138571E+03   -0.42203E-03   -0.62590E-03 16040   0.512E-01    0.904E-02
DAV:  31    -0.638351551517E+03   -0.41295E-03   -0.26115E-03 15936   0.226E-01    0.662E-02
DAV:  32    -0.638351654646E+03   -0.10313E-03   -0.53209E-04  9800   0.138E-01    0.499E-02
DAV:  33    -0.638351867270E+03   -0.21262E-03   -0.63770E-04  9352   0.218E-01    0.366E-02
DAV:  34    -0.638351943998E+03   -0.76728E-04   -0.19381E-03 15264   0.228E-01    0.414E-02
DAV:  35    -0.638352033273E+03   -0.89275E-04   -0.44138E-04 11704   0.105E-01    0.274E-02
DAV:  36    -0.638352094323E+03   -0.61050E-04   -0.64170E-05  7592   0.587E-02    0.222E-02
DAV:  37    -0.638352215484E+03   -0.12116E-03   -0.15349E-04  8152   0.103E-01    0.200E-02
DAV:  38    -0.638352284786E+03   -0.69303E-04   -0.16392E-04  9816   0.647E-02    0.166E-02
DAV:  39    -0.638352329004E+03   -0.44218E-04   -0.12247E-04  9424   0.576E-02    0.146E-02
DAV:  40    -0.638352353007E+03   -0.24004E-04   -0.22291E-05  6856   0.436E-02    0.140E-02
DAV:  41    -0.638352450624E+03   -0.97616E-04   -0.25841E-05  7008   0.440E-02    0.112E-02
DAV:  42    -0.638352497585E+03   -0.46961E-04   -0.84181E-05  7832   0.761E-02    0.111E-02
DAV:  43    -0.638352540254E+03   -0.42669E-04   -0.65869E-05  8064   0.511E-02    0.895E-03
DAV:  44    -0.638352620237E+03   -0.79983E-04   -0.35180E-05  6696   0.711E-02    0.870E-03
DAV:  45    -0.638352642292E+03   -0.22055E-04   -0.28500E-05  6856   0.329E-02    0.850E-03
DAV:  46    -0.638352662571E+03   -0.20279E-04   -0.12653E-05  5640   0.423E-02    0.748E-03
DAV:  47    -0.638352681138E+03   -0.18568E-04   -0.20486E-05  5784   0.406E-02
   1 F= -.63835268E+03 E0= -.63835268E+03  d E =-.570630E-17  mag=    11.9999

  FREE ENERGIE OF THE ION-ELECTRON SYSTEM (eV)
  ---------------------------------------------------
  free  energy   TOTEN  =      -638.35268114 eV

  energy  without entropy=     -638.35268114  energy(sigma->0) =     -638.35268114
```

For each point the relaxation's driver returned the following. Its force is the largest on a free atom, after the crystal's are taken off.

| Point | Energy (eV) | Work added back (eV) | Largest force (eV/Å) | Surface energy (J/m²) | Expected further fall (J/m²) | Electronic cycles |
| --- | --- | --- | --- | --- | --- | --- |
| 1 | −640.2854 | 0.0063 | 0.472 | 0.1256 | 0.1237 | 29 |
| 2 | −638.3615 | −0.0920 | 2.015 | 0.2934 | 0.5518 | 39 |
| 3 | −638.3527 | 0.0664 | 1.317 | 0.3087 | 0.3479 | 47 |

At the lowest point, γ = (E_slab + W − N e_crystal)/2A = (−640.2854 + (0.0063) − 66 × (−9.72192))/(2 × 87.19) = 0.00784 eV/Å², or 0.126 J/m². The later steps didn't lower it. PET-OMat gave 0.087. The largest force on a held atom is 0.14 eV/Å. The relaxation was stopped before it finished, and a further step is expected to gain 0.124 J/m², so this is an upper bound.

To test the thickness, the same cut is relaxed in PET-OMat with more repeats and a deeper skin of free atoms, in the cut's own symmetry. It returned:

| Atoms | Thickness (Å) | Energy (eV) | Crystal's energy per atom (eV) | γ (J/m²) |
| --- | --- | --- | --- | --- |
| 66 | 14.32 | −324.6580 | −4.933477 | 0.0874 |
| 88 | 20.08 | −433.1946 | −4.933477 | 0.0874 |

Once relaxed it has Cl outermost. The atom that moved most is Fe 65, by 0.07 Å. The atoms are numbered in the order of VASP's output. In the table x and y lie in the face and z is the height above the slab's middle, all in Å. The move is from the atom's place in the crystal, and a positive outward move is away from the middle. Neighbours are counted out to the bonds' cutoffs.

| Atom | x | y | z | Move | Outward | Neighbours in the crystal, as cut and relaxed |
| --- | --- | --- | --- | --- | --- | --- |
| Cl 1 | 3.634 | 11.385 | −7.172 | 0.016 | +0.010 | 3, 3, 3 |
| Cl 2 | 0.668 | 2.645 | −7.127 | 0.026 | −0.006 | 2, 2, 2 |
| Cl 3 | 0.563 | 13.294 | −7.140 | 0.016 | +0.014 | 3, 3, 3 |
| Cl 4 | 3.470 | 0.811 | −7.137 | 0.019 | +0.012 | 2, 2, 2 |
| Cl 5 | 3.554 | 4.523 | −7.177 | 0.061 | +0.058 | 2, 2, 2 |
| Cl 6 | 0.435 | 6.048 | −7.177 | 0.066 | +0.063 | 2, 2, 2 |
| Cl 7 | 3.721 | 7.917 | −7.113 | 0.034 | +0.013 | 2, 2, 2 |
| Cl 8 | 0.388 | 9.686 | −7.100 | 0.023 | +0.008 | 2, 2, 2 |
| Cl 9 | 5.817 | 0.838 | −4.424 | 0.018 | −0.002 | 2, 2, 2 |
| Cl 10 | 2.483 | 2.605 | −4.412 | 0.031 | −0.007 | 2, 2, 2 |
| Cl 11 | 5.745 | 4.462 | −4.357 | 0.057 | −0.046 | 2, 2, 2 |
| Cl 12 | 2.632 | 6.007 | −4.363 | 0.050 | −0.036 | 2, 2, 2 |
| Cl 13 | 2.724 | 9.704 | −4.389 | 0.010 | −0.004 | 2, 2, 2 |
| Cl 14 | 5.592 | 11.371 | −4.391 | 0.009 | −0.001 | 3, 3, 3 |
| Cl 15 | 5.535 | 7.868 | −4.388 | 0.022 | +0.003 | 2, 2, 2 |
| Cl 16 | 2.521 | 13.275 | −4.352 | 0.017 | −0.005 | 3, 3, 3 |
| Cl 17 | 0.596 | 9.562 | −1.403 | held |  | 3, 3, 3 |
| Cl 18 | 3.799 | 0.859 | −1.374 | held |  | 2, 2, 2 |
| Cl 19 | 3.681 | 11.488 | −1.367 | held |  | 3, 3, 3 |
| Cl 20 | 0.384 | 13.155 | −1.367 | held |  | 2, 2, 2 |
| Cl 21 | 0.494 | 2.719 | −1.360 | held |  | 2, 2, 2 |
| Cl 22 | 3.561 | 4.217 | −1.356 | held |  | 2, 2, 2 |
| Cl 23 | 0.688 | 6.076 | −1.340 | held |  | 2, 2, 2 |
| Cl 24 | 3.511 | 7.854 | −1.333 | held |  | 2, 2, 2 |
| Cl 25 | 2.720 | 13.185 | 1.333 | held |  | 2, 2, 2 |
| Cl 26 | 5.593 | 0.821 | 1.340 | held |  | 2, 2, 2 |
| Cl 27 | 2.720 | 2.680 | 1.356 | held |  | 2, 2, 2 |
| Cl 28 | 5.786 | 4.179 | 1.360 | held |  | 2, 2, 2 |
| Cl 29 | 5.846 | 7.884 | 1.367 | held |  | 2, 2, 2 |
| Cl 30 | 2.549 | 9.551 | 1.367 | held |  | 3, 3, 3 |
| Cl 31 | 2.482 | 6.039 | 1.374 | held |  | 2, 2, 2 |
| Cl 32 | 5.635 | 11.477 | 1.403 | held |  | 3, 3, 3 |
| Cl 33 | 3.710 | 7.764 | 4.352 | 0.017 | −0.005 | 3, 3, 3 |
| Cl 34 | 0.696 | 13.170 | 4.388 | 0.022 | +0.003 | 2, 2, 2 |
| Cl 35 | 0.639 | 9.668 | 4.391 | 0.009 | −0.001 | 3, 3, 3 |
| Cl 36 | 3.506 | 11.334 | 4.389 | 0.010 | −0.004 | 2, 2, 2 |
| Cl 37 | 3.648 | 0.891 | 4.363 | 0.050 | −0.036 | 2, 2, 2 |
| Cl 38 | 0.535 | 2.435 | 4.357 | 0.057 | −0.046 | 2, 2, 2 |
| Cl 39 | 3.798 | 4.292 | 4.412 | 0.031 | −0.007 | 2, 2, 2 |
| Cl 40 | 0.463 | 6.059 | 4.424 | 0.018 | −0.002 | 2, 2, 2 |
| Cl 41 | 5.843 | 11.353 | 7.100 | 0.023 | +0.008 | 2, 2, 2 |
| Cl 42 | 2.509 | 13.122 | 7.113 | 0.034 | +0.013 | 2, 2, 2 |
| Cl 43 | 5.846 | 0.849 | 7.177 | 0.066 | +0.063 | 2, 2, 2 |
| Cl 44 | 2.727 | 2.374 | 7.177 | 0.061 | +0.058 | 2, 2, 2 |
| Cl 45 | 2.810 | 6.086 | 7.137 | 0.019 | +0.012 | 2, 2, 2 |
| Cl 46 | 5.667 | 7.745 | 7.140 | 0.016 | +0.014 | 3, 3, 3 |
| Cl 47 | 5.613 | 4.252 | 7.127 | 0.026 | −0.006 | 2, 2, 2 |
| Cl 48 | 2.597 | 9.653 | 7.172 | 0.016 | +0.010 | 3, 3, 3 |
| V 49 | 4.599 | 9.603 | −5.776 | 0.015 | +0.001 | 6, 6, 6 |
| V 50 | 1.605 | 0.919 | −5.731 | 0.020 | −0.012 | 6, 6, 6 |
| V 51 | 1.565 | 7.779 | −0.016 | held |  | 6, 6, 6 |
| V 52 | 4.666 | 13.259 | 0.016 | held |  | 6, 6, 6 |
| V 53 | 4.676 | 5.978 | 5.731 | 0.020 | −0.012 | 6, 6, 6 |
| V 54 | 1.631 | 11.435 | 5.776 | 0.015 | +0.001 | 6, 6, 6 |
| Mn 55 | 1.551 | 11.350 | −5.765 | 0.012 | −0.004 | 6, 6, 6 |
| Mn 56 | 4.606 | 13.321 | −5.761 | 0.014 | +0.012 | 6, 6, 6 |
| Mn 57 | 4.674 | 9.528 | −0.010 | held |  | 6, 6, 6 |
| Mn 58 | 1.557 | 11.511 | 0.010 | held |  | 6, 6, 6 |
| Mn 59 | 1.625 | 7.717 | 5.761 | 0.014 | +0.012 | 6, 6, 6 |
| Mn 60 | 4.680 | 9.689 | 5.765 | 0.012 | −0.004 | 6, 6, 6 |
| Fe 61 | 1.556 | 4.456 | −5.865 | 0.068 | +0.051 | 6, 6, 6 |
| Fe 62 | 4.642 | 6.056 | −5.656 | 0.070 | −0.048 | 6, 6, 6 |
| Fe 63 | 4.676 | 2.600 | −0.056 | held |  | 6, 6, 6 |
| Fe 64 | 1.605 | 4.297 | 0.056 | held |  | 6, 6, 6 |
| Fe 65 | 1.638 | 0.841 | 5.656 | 0.070 | −0.048 | 6, 6, 6 |
| Fe 66 | 4.725 | 2.441 | 5.865 | 0.068 | +0.051 | 6, 6, 6 |

These are the cut slab's bonds that have an atom within 2 Å of the outermost ones, with the same pairs of atoms after relaxing.

| Bond | Count | Mean and range as cut (Å) | Relaxed (Å) |
| --- | --- | --- | --- |
| Fe–Cl | 24 | 2.389 (2.35 to 2.44) | 2.424 (2.33 to 2.54) |
| Mn–Cl | 24 | 2.515 (2.43 to 2.59) | 2.513 (2.43 to 2.58) |
| V–Cl | 24 | 2.390 (2.33 to 2.46) | 2.390 (2.31 to 2.47) |

Over the orderings F3-11 and F3-1, which stand for 100% of the weight at 300 K, the lowest face in DFT averages 0.12 J/m², with a spread of 0.00. The weighted mean is (0.643 × 0.119 + 0.356 × 0.126)/0.999 = 0.121 J/m².

### Result

Of the 2 faces calculated in r²SCAN+rVV10+U, the lowest is (−1 1 1) at 0.12 ± 0.09 J/m², with Cl outermost. Its cut breaks no bond of the crystal's first shells. Making two such faces takes at most 2γ = 0.24 J/m², or 15 meV/Å². Next comes (001) at 0.36 ± 0.08 J/m². PET-OMat gives 0.09 and 0.18 for these. The error bars cover further relaxation and the thickness. They don't cover the mesh, any difference between the slab's and the crystal's filling of the orbitals or the functional's own error. In PET-OMat the 13 faces run from 0.09 to 0.35 J/m².

By PET-OMat's energies the equilibrium crystal has the most area on (−1 1 1) (45% of its area), (001) (19%) and (010) (14%), with a mean of 0.15 J/m².

### Limits

The faces are clean, in vacuum and at 0 K, and have the crystal's own composition. A rearrangement that one shake missed, a reconstruction in a larger cell, another termination or adsorbed molecules could lower them. The relaxation of (−1 1 1) ended with forces of up to 0.54 eV/Å. Its next step was expected to gain 0.085 J/m², and later ones could gain more. The relaxation of (001) ended with forces of up to 0.70 eV/Å. Its next step was expected to gain 0.061 J/m², and later ones could gain more. (001) has one DFT point, at PET-OMat's geometry. The two sides of (−1 1 1) differ, so its energy is their mean. The two sides of (001) differ, so its energy is their mean. In PET-OMat an atom moves over 2 Å on (0 1 −2), (1 1 −5), (0 1 −1) and (121), which may be a reaction. DFT didn't check that, and the ranking depends on it. (010) has no DFT value, since its run didn't finish. In PET-OMat the crystal itself gains by a distortion that fits the cell of (−1 1 1), (1 −1 0), (001), (100), (010), (011), (1 0 −1), (1 1 −5), (101) and (1 1 −1), enough to make over a tenth of those energies. PET-OMat's γ is far from DFT's, so its ranking, its choice of cuts and the shape are unreliable, and no error bar covers that. PET-OMat's test of the thickness didn't settle on (001), so that part of its error bar is unsure.

The orderings also differ in spin order: the spins start parallel in F3-11, and opposed in F3-1. Their differences, and any mean or spread, include that effect.

Further known sources of error: an incomplete relaxation.

## Band edges against the vacuum of MnVFeCl₈, polymorph F3

### Set-up

The slabs are cut from F3-11, the ordering of polymorph F3 that stands for the most weight at 300 K, 64%. All the spins start parallel. No other order or filling of the orbitals was tried in the slabs. U is 1.5 eV on V, 1.7 eV on Mn and 2.5 eV on Fe, as calculated for this crystal. The crystal's cell and atoms were relaxed without U, and are kept. The slabs are those of the surface energies, with the same indices.

A crystal's levels have no zero of their own, so a slab ties them to the vacuum. A thin slab's own levels are moved by its faces and by confinement, so the crystal's edges are carried into it instead, by the potential at the cores of the atoms in its middle. The ionisation energy runs from the valence top to the vacuum, and the electron affinity from the conduction bottom. Both depend on the face, through its dipole.

### The crystal

In r²SCAN+rVV10+U on a 3×2×2 mesh, VASP printed the potential at each atom's core, and the levels at the k-points of the two edges:

```
 average (electrostatic) potential at core
       1-150.8078       2-150.3490       3-150.4277       4-150.3461       5-150.7856
       6-150.6688       7-150.7731       8-150.3594       9-150.6361      10-150.8290
      11-150.9239      12-150.8184      13-150.8363      14-150.8401      15-150.8796
      16-150.8667      17-150.7938      18-150.3611      19-150.4791      20-150.3790
      21-150.7863      22-150.5757      23-150.7876      24-150.3395      25-150.8708
      26-150.5835      27-150.9362      28-150.8574      29-150.8417      30-150.7835
      31-150.8929      32-150.8544      33-104.0826      34-104.0942      35-104.0099
      36-104.0860      37 -95.7458      38 -95.8185      39 -95.7510      40 -95.8130
      41 -96.4571      42 -96.4996      43 -96.4943      44 -96.4860

 spin component 1
 k-point     3 :       0.0000    0.5000    0.0000
  band No.  band energies     occupation 
    222       1.9139      1.00000
    223       1.9894      1.00000
    224       2.0927      1.00000
    225       3.4674      0.00000
    226       3.5128      0.00000
    227       3.5869      0.00000

 spin component 2
 k-point     1 :       0.0000    0.0000    0.0000
  band No.  band energies     occupation 
    174       0.9179      1.00000
    175       0.9580      1.00000
    176       1.0486      1.00000
    177       3.3076      0.00000
    178       3.3625      0.00000
    179       3.4161      0.00000
```

The highest filled level is 2.093 eV and the lowest empty one 3.308, on the crystal's own zero. The gap on this mesh is 1.215 eV.

### The (−1 1 1) face

The slab has 88 atoms in 2 repeats of the crystal, and as cut is 8.6 Å thick. No thicker one was run in DFT.

This is VASP's electrostatic energy of an electron, averaged over planes, on the slab's own zero. Each pair is a height above the slab's middle in Å and the energy in eV.

```
−11.06 4.577; −10.56 4.577; −10.06 4.577; −9.56 4.577; −9.06 4.577; −8.56 4.577; −8.06 4.577; −7.56 4.577; −7.06 4.575; −6.56 4.563; −6.06 4.495; −5.56 4.094; −5.06 1.811; −4.56 −9.253; −4.06 −12.658; −3.56 −4.117; −3.06 −7.232; −2.56 −6.202; −2.06 −5.260; −1.56 −14.235; −1.06 −4.967; −0.56 2.874; −0.06 4.132; 0.44 3.537; 0.94 −1.029; 1.44 −13.584; 1.94 −8.364; 2.44 −5.081; 2.94 −7.723; 3.44 −4.500; 3.94 −9.584; 4.44 −12.646; 4.94 0.044; 5.44 3.761; 5.94 4.441; 6.44 4.558; 6.94 4.578; 7.44 4.581; 7.94 4.582; 8.44 4.583; 8.94 4.583; 9.44 4.583; 9.94 4.583; 10.44 4.583; 10.94 4.583
```

The vacuum level, read 1.5 Å from the cell's edge, is 4.577 eV below the slab and 4.583 above it. It changes by 0.000 eV over the next 0.7 Å inward.

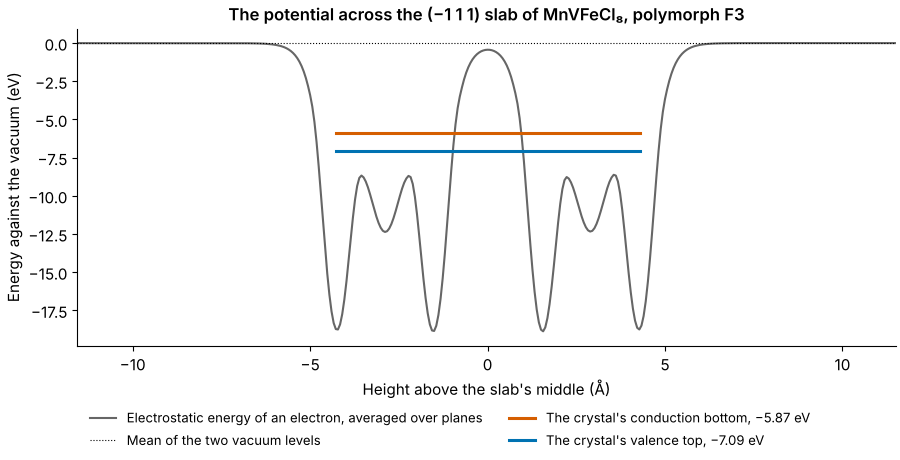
The potential across the (−1 1 1) slab in r²SCAN+rVV10+U, with the crystal's band edges placed on it.

VASP printed the potential at each atom's core, and the levels at the k-points of the slab's highest filled one and its lowest empty one:

```
 average (electrostatic) potential at core
       1-155.3594       2-155.3868       3-155.4059       4-155.3842       5-154.9086
       6-154.8906       7-155.3726       8-155.3043       9-155.3651      10-155.1771
      11-154.9077      12-155.5941      13-155.4210      14-155.3618      15-155.3879
      16-154.9012      17-155.3996      18-155.3843      19-155.0529      20-154.9370
      21-155.4929      22-155.0089      23-154.9277      24-155.4989      25-155.4340
      26-155.6255      27-155.1877      28-155.2500      29-155.3785      30-155.4369
      31-155.2997      32-155.4338      33-155.3887      34-155.4127      35-155.4646
      36-155.4319      37-154.9432      38-154.9323      39-155.4285      40-155.3877
      41-155.3576      42-155.2417      43-154.9436      44-155.6054      45-155.3882
      46-155.4477      47-155.4289      48-154.9179      49-155.3412      50-155.3650
      51-154.9963      52-154.8959      53-155.4227      54-154.9478      55-154.8954
      56-155.4212      57-155.3855      58-155.6234      59-155.1888      60-155.1809
      61-155.4468      62-155.3681      63-155.2752      64-155.3428      65-108.6064
      66-108.6690      67-108.6627      68-108.6863      69-108.5760      70-108.6387
      71-108.6942      72-108.6792      73-100.3736      74-100.3118      75-100.3612
      76-100.3091      77-100.3704      78-100.2881      79-100.3527      80-100.2943
      81-101.0418      82-101.0814      83-101.3054      84-101.3279      85-101.0398
      86-101.0952      87-101.3240      88-101.3141

 spin component 1
 k-point     2 :       0.5000    0.0000    0.0000
  band No.  band energies     occupation 
    446      -2.5964      1.00000
    447      -2.5320      1.00000
    448      -2.5019      1.00000
    449      -1.0936      0.00000
    450      -1.0661      0.00000
    451      -1.0329      0.00000

 spin component 2
 k-point     3 :       0.0000    0.5000    0.0000
  band No.  band energies     occupation 
    350      -3.7186      1.00000
    351      -3.6946      1.00000
    352      -3.6216      1.00000
    353      -1.5027      0.00000
    354      -1.4963      0.00000
    355      -1.3848      0.00000
```

The potential at each atom's core, in eV, is compared with that at the same site of the crystal. The atoms marked as inner give the shift between the two zeros, and the others show how far the face's influence reaches.

| Atom | Height (Å) | In the slab | In the crystal | Shift | Inner |
| --- | --- | --- | --- | --- | --- |
| Cl 12 | −4.37 | −155.594 | −150.784 | −4.811 |  |
| Cl 10 | −4.29 | −155.177 | −150.583 | −4.594 |  |
| Cl 1 | −4.29 | −155.359 | −150.818 | −4.541 |  |
| Cl 7 | −4.29 | −155.373 | −150.773 | −4.600 |  |
| Cl 3 | −4.28 | −155.406 | −150.893 | −4.513 |  |
| Cl 5 | −4.28 | −154.909 | −150.361 | −4.548 |  |
| Cl 9 | −4.28 | −155.365 | −150.842 | −4.523 |  |
| Cl 2 | −4.27 | −155.387 | −150.857 | −4.529 |  |
| Cl 6 | −4.26 | −154.891 | −150.349 | −4.542 |  |
| Cl 4 | −4.26 | −155.384 | −150.880 | −4.505 |  |
| Cl 13 | −4.25 | −155.421 | −150.829 | −4.592 |  |
| Cl 8 | −4.24 | −155.304 | −150.788 | −4.517 |  |
| Cl 11 | −4.23 | −154.908 | −150.379 | −4.529 |  |
| Cl 14 | −4.22 | −155.362 | −150.840 | −4.522 |  |
| Cl 15 | −4.22 | −155.388 | −150.836 | −4.552 |  |
| Cl 16 | −4.22 | −154.901 | −150.346 | −4.555 |  |
| Fe 83 | −2.94 | −101.305 | −96.486 | −4.819 |  |
| Mn 73 | −2.91 | −100.374 | −95.819 | −4.555 |  |
| Mn 74 | −2.89 | −100.312 | −95.746 | −4.566 |  |
| V 65 | −2.89 | −108.606 | −104.010 | −4.596 |  |
| Fe 82 | −2.89 | −101.081 | −96.494 | −4.587 |  |
| V 66 | −2.88 | −108.669 | −104.083 | −4.586 |  |
| Mn 76 | −2.88 | −100.309 | −95.751 | −4.558 |  |
| Mn 75 | −2.88 | −100.361 | −95.813 | −4.548 |  |
| Fe 84 | −2.88 | −101.328 | −96.500 | −4.828 |  |
| Fe 81 | −2.87 | −101.042 | −96.457 | −4.585 |  |
| V 67 | −2.87 | −108.663 | −104.086 | −4.577 |  |
| V 68 | −2.84 | −108.686 | −104.094 | −4.592 |  |
| Cl 17 | −1.53 | −155.400 | −150.786 | −4.613 | yes |
| Cl 18 | −1.52 | −155.384 | −150.794 | −4.590 | yes |
| Cl 19 | −1.52 | −155.053 | −150.479 | −4.574 | yes |
| Cl 20 | −1.52 | −154.937 | −150.339 | −4.598 | yes |
| Cl 21 | −1.52 | −155.493 | −150.924 | −4.569 | yes |
| Cl 22 | −1.52 | −155.009 | −150.428 | −4.581 | yes |
| Cl 23 | −1.51 | −154.928 | −150.359 | −4.568 | yes |
| Cl 24 | −1.51 | −155.499 | −150.936 | −4.563 | yes |
| Cl 25 | −1.51 | −155.434 | −150.808 | −4.626 | yes |
| Cl 26 | −1.50 | −155.625 | −150.786 | −4.840 | yes |
| Cl 27 | −1.50 | −155.188 | −150.576 | −4.612 | yes |
| Cl 28 | −1.50 | −155.250 | −150.669 | −4.581 | yes |
| Cl 29 | −1.50 | −155.379 | −150.871 | −4.508 | yes |
| Cl 30 | −1.49 | −155.437 | −150.867 | −4.570 | yes |
| Cl 31 | −1.49 | −155.300 | −150.636 | −4.664 | yes |
| Cl 32 | −1.48 | −155.434 | −150.854 | −4.579 | yes |
| Cl 33 | 1.48 | −155.389 | −150.818 | −4.570 | yes |
| Cl 34 | 1.50 | −155.413 | −150.857 | −4.555 | yes |
| Cl 35 | 1.50 | −155.465 | −150.893 | −4.572 | yes |
| Cl 36 | 1.51 | −155.432 | −150.880 | −4.552 | yes |
| Cl 37 | 1.51 | −154.943 | −150.361 | −4.582 | yes |
| Cl 38 | 1.52 | −154.932 | −150.349 | −4.583 | yes |
| Cl 39 | 1.53 | −155.429 | −150.773 | −4.655 | yes |
| Cl 40 | 1.53 | −155.388 | −150.788 | −4.600 | yes |
| Cl 41 | 1.54 | −155.358 | −150.842 | −4.516 | yes |
| Cl 42 | 1.54 | −155.242 | −150.583 | −4.658 | yes |
| Cl 43 | 1.54 | −154.944 | −150.379 | −4.565 | yes |
| Cl 44 | 1.54 | −155.605 | −150.784 | −4.822 | yes |
| Cl 45 | 1.55 | −155.388 | −150.829 | −4.559 | yes |
| Cl 46 | 1.55 | −155.448 | −150.840 | −4.608 | yes |
| Cl 47 | 1.56 | −155.429 | −150.836 | −4.593 | yes |
| Cl 48 | 1.56 | −154.918 | −150.346 | −4.572 | yes |
| Mn 77 | 2.86 | −100.370 | −95.819 | −4.552 |  |
| V 69 | 2.87 | −108.576 | −104.010 | −4.566 |  |
| V 70 | 2.87 | −108.639 | −104.083 | −4.556 |  |
| Fe 85 | 2.88 | −101.040 | −96.457 | −4.583 |  |
| Mn 78 | 2.88 | −100.288 | −95.746 | −4.542 |  |
| Mn 79 | 2.89 | −100.353 | −95.813 | −4.540 |  |
| Fe 86 | 2.89 | −101.095 | −96.494 | −4.601 |  |
| Mn 80 | 2.89 | −100.294 | −95.751 | −4.543 |  |
| V 71 | 2.90 | −108.694 | −104.086 | −4.608 |  |
| V 72 | 2.92 | −108.679 | −104.094 | −4.585 |  |
| Fe 87 | 2.97 | −101.324 | −96.486 | −4.838 |  |
| Fe 88 | 3.00 | −101.314 | −96.500 | −4.814 |  |
| Cl 49 | 4.24 | −155.341 | −150.786 | −4.555 |  |
| Cl 51 | 4.26 | −154.996 | −150.479 | −4.517 |  |
| Cl 50 | 4.26 | −155.365 | −150.794 | −4.571 |  |
| Cl 60 | 4.26 | −155.181 | −150.669 | −4.512 |  |
| Cl 54 | 4.26 | −154.948 | −150.428 | −4.520 |  |
| Cl 52 | 4.26 | −154.896 | −150.339 | −4.556 |  |
| Cl 53 | 4.26 | −155.423 | −150.924 | −4.499 |  |
| Cl 56 | 4.27 | −155.421 | −150.936 | −4.485 |  |
| Cl 64 | 4.28 | −155.343 | −150.854 | −4.488 |  |
| Cl 55 | 4.28 | −154.895 | −150.359 | −4.536 |  |
| Cl 62 | 4.28 | −155.368 | −150.867 | −4.501 |  |
| Cl 57 | 4.30 | −155.386 | −150.808 | −4.578 |  |
| Cl 59 | 4.31 | −155.189 | −150.576 | −4.613 |  |
| Cl 61 | 4.32 | −155.447 | −150.871 | −4.576 |  |
| Cl 63 | 4.34 | −155.275 | −150.636 | −4.639 |  |
| Cl 58 | 4.41 | −155.623 | −150.786 | −4.838 |  |

The 32 inner atoms' mean shift is −4.600 eV, with a scatter of 0.069 about a slope that, if it went on, would drop 0.01 eV from the middle to a side.

So the crystal's valence top lies at 2.093 + (−4.600) = −2.507 eV on the slab's zero. The ionisation energy is 4.580 − (−2.507) = 7.087 eV, as the mean of 7.08 below and 7.09 above. The electron affinity is that less the gap, 7.087 − 1.215 = 5.872 eV.

At each point of the relaxation the driver returned the mean vacuum level and the held cores' mean potential, in eV.

| Point | Vacuum | Cores | Difference |
| --- | --- | --- | --- |
| 1 | 4.580 | −155.296 | 159.876 |
| 2 | 4.548 | −155.258 | 159.806 |

For both energies the error in eV is 0.069 for the inner cores' scatter, 0.006 for the field inside and 0.070 for the last step of the relaxation, which combine as √(0.069² + 0.006² + 0.070²) = 0.098. The slab's highest filled level lies 0.01 eV above the crystal's valence top. Within the atoms' spheres it is 38% V d, 31% Mn d and 30% Cl p, with 84% on the 64% of the atoms that lie within 2.5 Å of the outermost. The slab's lowest empty level lies 0.21 eV below the crystal's conduction bottom. Within the atoms' spheres it is 94% Fe d and 5% Cl p, with 98% on the 64% of the atoms that lie within 2.5 Å of the outermost.

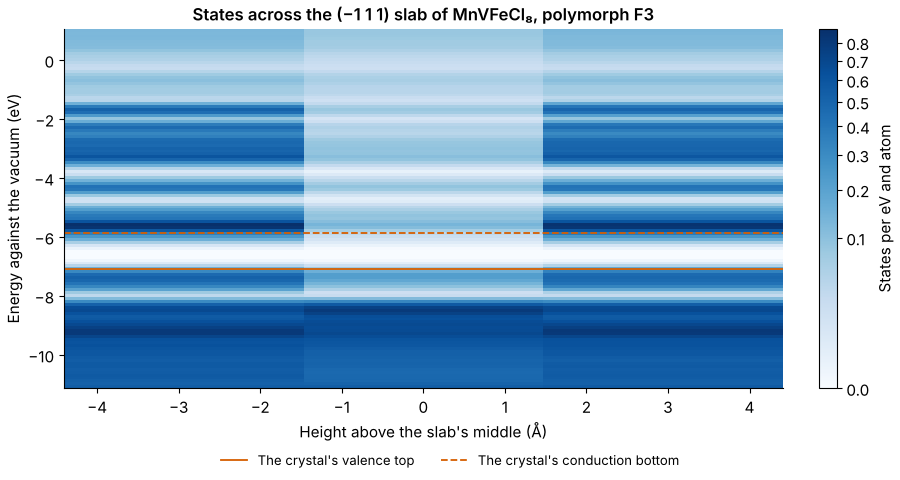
The density of states in slices across the (−1 1 1) slab in r²SCAN+rVV10+U, counting only what lies within the atoms' spheres, with each atom shared between its two nearest slices. It comes from a 2×2×1 mesh with each level broadened by a Gaussian of 0.1 eV, so edges are blurred and a wide band can show false dips. The colour scale is stretched at its low end, so that faint states show.

These are the states per eV and atom near the edges, by slices of height in Å. Energies are in eV from the crystal's valence top.

| Energy | −4.4 to −1.5 | −1.5 to 1.5 | 1.5 to 4.4 |
| --- | --- | --- | --- |
| −2.39 | 0.632 | 0.607 | 0.632 |
| −2.19 | 0.806 | 0.694 | 0.802 |
| −1.99 | 0.745 | 0.667 | 0.758 |
| −1.79 | 0.633 | 0.665 | 0.634 |
| −1.59 | 0.561 | 0.653 | 0.560 |
| −1.39 | 0.684 | 0.792 | 0.694 |
| −1.19 | 0.523 | 0.565 | 0.533 |
| −0.99 | 0.116 | 0.119 | 0.110 |
| −0.79 | 0.074 | 0.019 | 0.054 |
| −0.59 | 0.322 | 0.099 | 0.329 |
| −0.39 | 0.483 | 0.181 | 0.461 |
| −0.19 | 0.465 | 0.219 | 0.470 |
| 0.01 | 0.146 | 0.071 | 0.167 |
| 0.21 | 0.006 | 0.003 | 0.007 |
| 0.41 | 0.000 | 0.000 | 0.000 |
| 0.61 | 0.000 | 0.000 | 0.000 |
| 0.81 | 0.011 | 0.001 | 0.012 |
| 1.01 | 0.150 | 0.013 | 0.152 |
| 1.21 | 0.356 | 0.034 | 0.377 |
| 1.41 | 0.845 | 0.112 | 0.830 |
| 1.61 | 0.614 | 0.108 | 0.607 |
| 1.81 | 0.386 | 0.093 | 0.403 |
| 2.01 | 0.220 | 0.058 | 0.213 |
| 2.21 | 0.068 | 0.019 | 0.065 |
| 2.41 | 0.018 | 0.003 | 0.013 |
| 2.61 | 0.221 | 0.038 | 0.217 |
| 2.81 | 0.421 | 0.092 | 0.415 |
| 3.01 | 0.142 | 0.040 | 0.155 |
| 3.21 | 0.022 | 0.006 | 0.024 |
| 3.41 | 0.047 | 0.008 | 0.032 |
| 3.61 | 0.297 | 0.059 | 0.314 |

### The (001) face

The slab has 44 atoms in 1 repeat of the crystal, and as cut is 12.6 Å thick. No thicker one was run in DFT.

This is VASP's electrostatic energy of an electron, averaged over planes, on the slab's own zero. Each pair is a height above the slab's middle in Å and the energy in eV.

```
−13.10 4.463; −12.60 4.463; −12.10 4.463; −11.60 4.463; −11.10 4.463; −10.60 4.462; −10.10 4.462; −9.60 4.462; −9.10 4.462; −8.60 4.459; −8.10 4.444; −7.60 4.358; −7.10 3.874; −6.60 1.290; −6.10 −2.685; −5.60 −5.161; −5.10 −7.664; −4.60 −5.571; −4.10 −4.320; −3.60 −6.448; −3.10 −5.545; −2.60 −3.747; −2.10 −4.988; −1.60 −6.820; −1.10 −6.342; −0.60 −5.386; −0.10 −6.566; 0.40 −6.384; 0.90 −2.819; 1.40 −2.740; 1.90 −2.559; 2.40 −2.715; 2.90 −4.525; 3.40 −5.320; 3.90 −6.312; 4.40 −9.566; 4.90 −7.654; 5.40 −3.889; 5.90 1.268; 6.40 −0.102; 6.90 0.727; 7.40 4.068; 7.90 4.783; 8.40 4.908; 8.90 4.929; 9.40 4.933; 9.90 4.934; 10.40 4.934; 10.90 4.934; 11.40 4.935; 11.90 4.935; 12.40 4.936; 12.90 4.936
```

The vacuum level, read 1.5 Å from the cell's edge, is 4.463 eV below the slab and 4.935 above it. It changes by 0.000 eV over the next 0.7 Å inward.

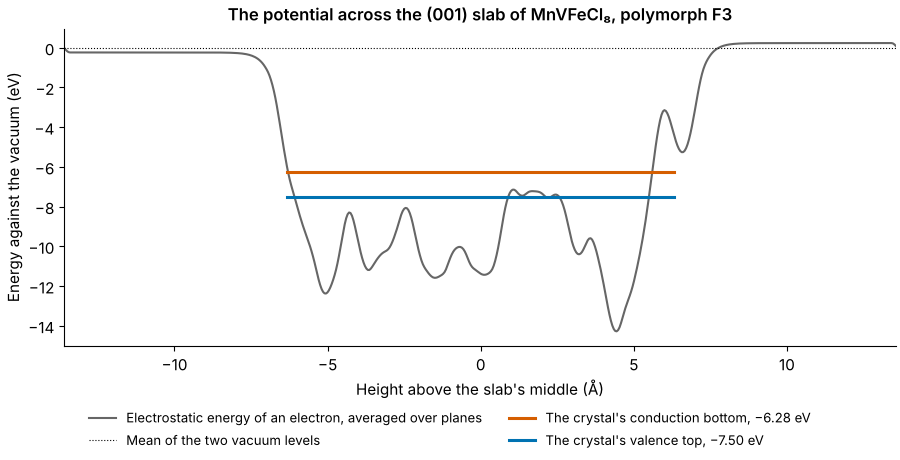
The potential across the (001) slab in r²SCAN+rVV10+U, with the crystal's band edges placed on it. The step at the cell's edge is the dipole correction.

VASP printed the potential at each atom's core, and the levels at the k-points of the slab's highest filled one and its lowest empty one:

```
 average (electrostatic) potential at core
       1-154.8336       2-155.0028       3-155.3355       4-155.2233       5-155.3377
       6-155.4461       7-155.6024       8-155.3533       9-156.0964      10-156.1370
      11-155.9748      12-155.9307      13-155.6425      14-155.7624      15-155.3295
      16-155.3307      17-155.2738      18-155.2525      19-155.4690      20-155.4828
      21-155.6695      22-155.6790      23-155.6517      24-155.4817      25-155.7597
      26-155.5172      27-155.3138      28-155.5297      29-155.3745      30-155.1885
      31-154.2564      32-154.6480      33-108.9043      34-108.9541      35-108.7734
      36-107.9298      37-100.8876      38-100.8504      39-100.7899      40-100.6321
      41-100.9173      42-100.9669      43-101.3722      44-100.8806

 spin component 1
 k-point     3 :       0.5000    0.0000    0.0000
  band No.  band energies     occupation 
    222      -2.7788      1.00000
    223      -2.5023      1.00000
    224      -2.0773      1.00000
    225      -1.3207      0.00000
    226      -1.2808      0.00000
    227      -1.0900      0.00000

 spin component 2
 k-point     1 :       0.0000    0.0000    0.0000
  band No.  band energies     occupation 
    174      -3.6096      1.00000
    175      -3.4938      1.00000
    176      -3.1750      1.00000
    177      -1.4392      0.00000
    178      -1.3612      0.00000
    179      -1.3359      0.00000
```

The potential at each atom's core, in eV, is compared with that at the same site of the crystal. The atoms marked as inner give the shift between the two zeros, and the others show how far the face's influence reaches.

| Atom | Height (Å) | In the slab | In the crystal | Shift | Inner |
| --- | --- | --- | --- | --- | --- |
| Cl 1 | −6.25 | −154.834 | −150.773 | −4.060 |  |
| Cl 2 | −6.07 | −155.003 | −150.788 | −4.215 |  |
| Cl 3 | −5.50 | −155.335 | −150.359 | −4.976 |  |
| Cl 4 | −5.45 | −155.223 | −150.339 | −4.884 |  |
| Fe 42 | −4.98 | −100.967 | −96.494 | −4.473 |  |
| Fe 41 | −4.90 | −100.917 | −96.457 | −4.460 |  |
| Cl 6 | −4.89 | −155.446 | −150.361 | −5.085 |  |
| Cl 5 | −4.80 | −155.338 | −150.349 | −4.989 |  |
| Cl 7 | −3.83 | −155.602 | −150.854 | −4.748 |  |
| Cl 8 | −3.75 | −155.353 | −150.867 | −4.487 |  |
| Mn 38 | −3.49 | −100.850 | −95.746 | −5.105 |  |
| Mn 37 | −3.47 | −100.888 | −95.751 | −5.137 |  |
| Cl 10 | −2.89 | −156.137 | −150.880 | −5.257 |  |
| Cl 9 | −2.87 | −156.096 | −150.893 | −5.203 |  |
| Cl 11 | −1.95 | −155.975 | −150.936 | −5.039 | yes |
| Cl 12 | −1.95 | −155.931 | −150.924 | −5.007 | yes |
| Mn 39 | −1.53 | −100.790 | −95.813 | −4.977 | yes |
| Mn 40 | −1.52 | −100.632 | −95.819 | −4.814 | yes |
| Cl 13 | −1.14 | −155.643 | −150.818 | −4.824 | yes |
| Cl 14 | −1.14 | −155.762 | −150.857 | −4.905 | yes |
| Cl 15 | −0.37 | −155.329 | −150.479 | −4.850 | yes |
| Cl 16 | −0.36 | −155.331 | −150.428 | −4.903 | yes |
| V 33 | 0.13 | −108.904 | −104.010 | −4.894 | yes |
| V 34 | 0.15 | −108.954 | −104.083 | −4.871 | yes |
| Cl 17 | 0.46 | −155.274 | −150.346 | −4.928 | yes |
| Cl 18 | 0.49 | −155.252 | −150.379 | −4.874 | yes |
| Cl 19 | 1.37 | −155.469 | −150.669 | −4.800 | yes |
| Cl 20 | 1.39 | −155.483 | −150.576 | −4.907 | yes |
| Cl 21 | 2.16 | −155.669 | −150.842 | −4.828 | yes |
| Cl 22 | 2.17 | −155.679 | −150.836 | −4.843 | yes |
| Cl 23 | 2.98 | −155.652 | −150.636 | −5.016 |  |
| Cl 24 | 3.09 | −155.482 | −150.871 | −4.611 |  |
| V 35 | 3.41 | −108.773 | −104.094 | −4.679 |  |
| Fe 43 | 3.48 | −101.372 | −96.486 | −4.886 |  |
| Cl 26 | 4.09 | −155.517 | −150.840 | −4.677 |  |
| Cl 25 | 4.18 | −155.760 | −150.784 | −4.976 |  |
| Cl 27 | 4.47 | −155.314 | −150.786 | −4.527 |  |
| Cl 28 | 4.62 | −155.530 | −150.786 | −4.744 |  |
| V 36 | 4.75 | −107.930 | −104.086 | −3.844 |  |
| Fe 44 | 4.85 | −100.881 | −96.500 | −4.381 |  |
| Cl 30 | 5.28 | −155.189 | −150.583 | −4.605 |  |
| Cl 29 | 5.31 | −155.375 | −150.829 | −4.546 |  |
| Cl 32 | 6.57 | −154.648 | −150.808 | −3.840 |  |
| Cl 31 | 6.67 | −154.256 | −150.794 | −3.463 |  |

The 16 inner atoms' mean shift is −4.891 eV, with a scatter of 0.056 about a slope that, if it went on, would drop 0.18 eV from the middle to a side.

So the crystal's valence top lies at 2.093 + (−4.891) = −2.798 eV on the slab's zero. The ionisation energy is 4.699 − (−2.798) = 7.497 eV, as the mean of 7.26 below and 7.73 above. The electron affinity is that less the gap, 7.497 − 1.215 = 6.282 eV.

For both energies the error in eV is 0.056 for the inner cores' scatter and 0.175 for the field inside, which combine as √(0.056² + 0.175²) = 0.184. The slab's highest filled level lies 0.72 eV above the crystal's valence top. Within the atoms' spheres it is 80% V d and 20% Cl p, with 97% on the 41% of the atoms that lie within 2.5 Å of the outermost. The slab's lowest empty level lies 0.14 eV above the crystal's conduction bottom. Within the atoms' spheres it is 94% Fe d and 5% Cl p, with 16% on the 41% of the atoms that lie within 2.5 Å of the outermost.

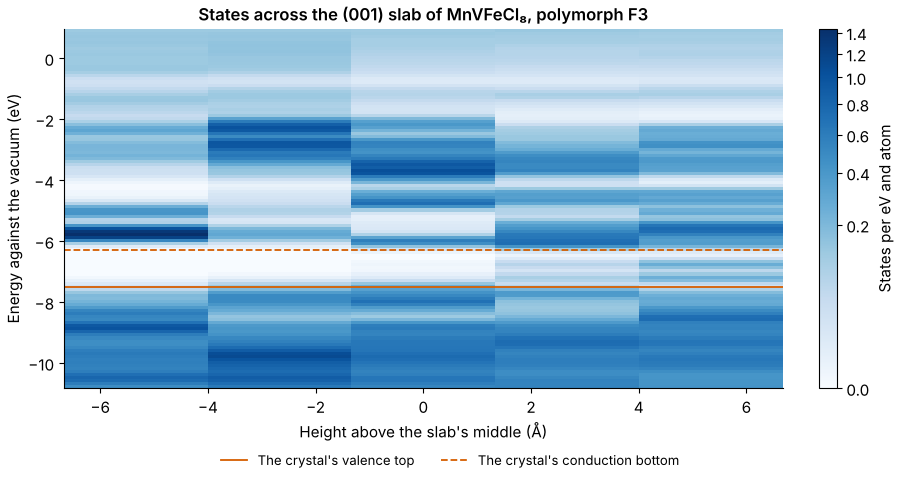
The density of states in slices across the (001) slab in r²SCAN+rVV10+U, counting only what lies within the atoms' spheres, with each atom shared between its two nearest slices. It comes from a 4×2×1 mesh with each level broadened by a Gaussian of 0.1 eV, so edges are blurred and a wide band can show false dips. The colour scale is stretched at its low end, so that faint states show.

These are the states per eV and atom near the edges, by slices of height in Å. Energies are in eV from the crystal's valence top.

| Energy | −6.7 to −4.0 | −4.0 to −1.3 | −1.3 to 1.3 | 1.3 to 4.0 | 4.0 to 6.7 |
| --- | --- | --- | --- | --- | --- |
| −2.48 | 0.583 | 0.883 | 0.668 | 0.592 | 0.629 |
| −2.28 | 0.600 | 1.102 | 0.751 | 0.572 | 0.632 |
| −2.08 | 0.589 | 0.901 | 0.662 | 0.569 | 0.540 |
| −1.88 | 0.467 | 0.633 | 0.644 | 0.734 | 0.656 |
| −1.68 | 0.511 | 0.512 | 0.609 | 0.694 | 0.612 |
| −1.48 | 0.798 | 0.400 | 0.552 | 0.541 | 0.519 |
| −1.28 | 0.950 | 0.390 | 0.590 | 0.488 | 0.546 |
| −1.08 | 0.505 | 0.166 | 0.204 | 0.278 | 0.740 |
| −0.88 | 0.598 | 0.204 | 0.178 | 0.159 | 0.574 |
| −0.68 | 0.374 | 0.319 | 0.376 | 0.134 | 0.395 |
| −0.48 | 0.224 | 0.488 | 0.694 | 0.160 | 0.265 |
| −0.28 | 0.195 | 0.500 | 0.513 | 0.372 | 0.248 |
| −0.08 | 0.057 | 0.193 | 0.337 | 0.214 | 0.089 |
| 0.12 | 0.011 | 0.070 | 0.142 | 0.043 | 0.054 |
| 0.32 | 0.000 | 0.002 | 0.009 | 0.099 | 0.246 |
| 0.52 | 0.000 | 0.000 | 0.000 | 0.019 | 0.060 |
| 0.72 | 0.000 | 0.000 | 0.001 | 0.070 | 0.262 |
| 0.92 | 0.000 | 0.000 | 0.000 | 0.009 | 0.034 |
| 1.12 | 0.000 | 0.000 | 0.001 | 0.014 | 0.008 |
| 1.32 | 0.008 | 0.004 | 0.153 | 0.427 | 0.219 |
| 1.52 | 0.528 | 0.111 | 0.583 | 0.719 | 0.359 |
| 1.72 | 1.439 | 0.293 | 0.088 | 0.635 | 0.570 |
| 1.92 | 0.996 | 0.201 | 0.012 | 0.419 | 0.766 |
| 2.12 | 0.085 | 0.017 | 0.008 | 0.259 | 0.420 |
| 2.32 | 0.252 | 0.044 | 0.004 | 0.049 | 0.142 |
| 2.52 | 0.417 | 0.084 | 0.114 | 0.080 | 0.243 |
| 2.72 | 0.075 | 0.037 | 0.726 | 0.298 | 0.267 |
| 2.92 | 0.002 | 0.019 | 0.427 | 0.341 | 0.289 |
| 3.12 | 0.000 | 0.011 | 0.258 | 0.303 | 0.299 |
| 3.32 | 0.000 | 0.002 | 0.065 | 0.029 | 0.021 |
| 3.52 | 0.004 | 0.029 | 0.396 | 0.059 | 0.011 |

### The alignment

| Face | Ionisation energy, r²SCAN+rVV10+U (eV) | Electron affinity (eV) |
| --- | --- | --- |
| (−1 1 1) | 7.09 | 5.87 |
| (001) | 7.50 | 6.28 |

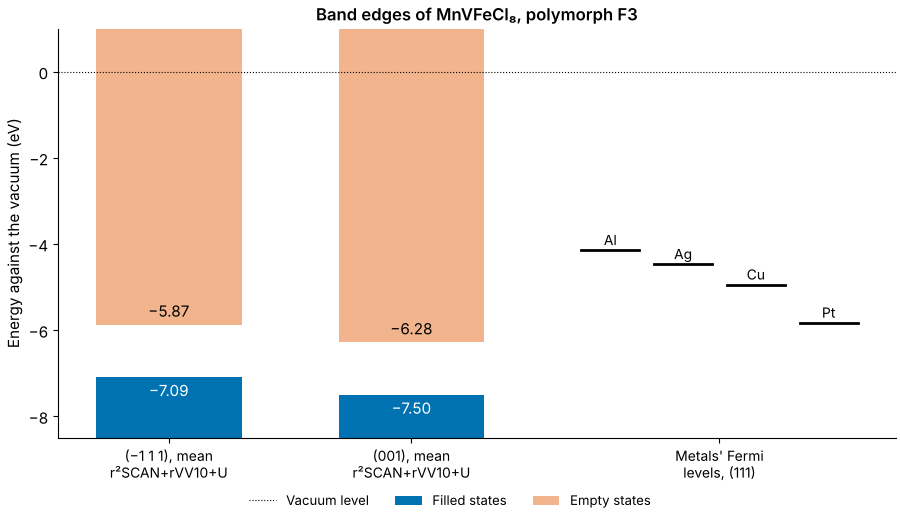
The band edges against the vacuum, face by face, beside the Fermi levels of metals as calculated in r²SCAN+rVV10. A mean is that of a slab's two unlike sides.

In r²SCAN+rVV10+U the (−1 1 1) slab has an empty level 0.21 eV below the conduction bottom, with 98% of it on the outer 64% of the atoms.

By the Schottky–Mott rule a metal of work function Φ has a barrier of Φ less the affinity for electrons, and of the ionisation energy less Φ for holes. A negative barrier means that carriers spill in. Real interfaces have states of their own, which draw the barriers toward a common value. The metals' work functions come from (111) slabs, calculated in r²SCAN+rVV10 by the same method. For each, the Fermi level and the planar average were:

```
Al, 9 layers, 20×20×1 mesh

 E-fermi :   4.0038     XC(G=0):  -7.6679     alpha+bet : -9.9940

−14.64 8.146; −13.14 8.146; −11.64 8.032; −10.14 3.371; −8.64 −3.695; −7.14 −11.490; −5.64 3.044; −4.14 −6.661; −2.64 −9.401; −1.14 3.188; 0.36 −9.142; 1.86 −6.858; 3.36 3.047; 4.86 −11.383; 6.36 −4.547; 7.86 2.814; 9.36 −13.411; 10.86 7.278; 12.36 8.130; 13.86 8.147; 15.36 8.145
```

So Al has 8.146 − (4.004) = 4.14 eV.

```
Ag, 9 layers, 20×20×1 mesh

 E-fermi :   3.0705     XC(G=0):  -8.9833     alpha+bet : -6.3007

−15.12 7.538; −13.62 7.537; −12.12 7.489; −10.62 5.384; −9.12 −10.134; −7.62 −4.396; −6.12 2.654; −4.62 −13.264; −3.12 0.235; −1.62 −0.237; −0.12 −13.071; 1.38 2.918; 2.88 −5.026; 4.38 −9.917; 5.88 3.656; 7.38 −9.875; 8.88 −4.741; 10.38 3.585; 11.88 7.450; 13.38 7.536; 14.88 7.538
```

So Ag has 7.538 − (3.070) = 4.47 eV.

```
Cu, 10 layers, 22×22×1 mesh

 E-fermi :   1.7365     XC(G=0):  -9.4817     alpha+bet : -7.3724

−14.81 6.679; −13.31 6.674; −11.81 6.627; −10.31 4.255; −8.81 −5.879; −7.31 −8.695; −5.81 −1.137; −4.31 0.255; −2.81 −7.567; −1.31 −7.301; 0.19 0.661; 1.69 −1.623; 3.19 −9.003; 4.69 −5.147; 6.19 1.355; 7.69 −3.765; 9.19 −9.046; 10.69 5.743; 12.19 6.656; 13.69 6.675; 15.19 6.680
```

So Cu has 6.679 − (1.736) = 4.94 eV.

```
Pt, 9 layers, 20×20×1 mesh

 E-fermi :   4.3449     XC(G=0): -10.1580     alpha+bet : -9.2344

−14.69 10.172; −13.19 10.170; −11.69 10.127; −10.19 6.765; −8.69 −10.223; −7.19 −10.721; −5.69 3.965; −4.19 −12.144; −2.69 −10.215; −1.19 3.995; 0.31 −12.902; 1.81 −9.117; 3.31 3.831; 4.81 −13.684; 6.31 −8.427; 7.81 4.113; 9.31 −14.334; 10.81 9.616; 12.31 10.164; 13.81 10.171; 15.31 10.172
```

So Pt has 10.172 − (4.345) = 5.83 eV.

The barriers are those on (−1 1 1), as the mean of its two sides, in r²SCAN+rVV10+U, whose ionisation energy is 7.09 eV and affinity 5.87 eV. Another face's differ as its edges do.

| Metal | Φ on (111) (eV) | Barrier for electrons (eV) | Barrier for holes (eV) |
| --- | --- | --- | --- |
| Al | 4.14 | −1.73 | 2.94 |
| Ag | 4.47 | −1.40 | 2.62 |
| Cu | 4.94 | −0.93 | 2.14 |
| Pt | 5.83 | −0.04 | 1.26 |

### Other orderings of this polymorph

#### F3-1

It stands for 36% of the weight at 300 K. For its crystal VASP printed:

```
 average (electrostatic) potential at core
       1-150.8220       2-150.5067       3-150.5067       4-150.3921       5-150.7210
       6-150.6137       7-150.6137       8-150.3921       9-150.7113      10-150.7113
      11-150.9911      12-150.8735      13-150.8220      14-150.7210      15-150.9911
      16-150.8735      17-104.0755      18-104.0755      19 -95.8543      20 -95.8543
      21 -96.3944      22 -96.3944

 spin component 1
 k-point    11 :       0.4000    0.5000    0.0000
  band No.  band energies     occupation 
    100       1.7815      1.00000
    101       2.0282      1.00000
    102       2.0503      1.00000
    103       3.3586      0.00000
    104       3.3897      0.00000
    105       3.4753      0.00000

 spin component 1
 k-point    17 :       0.4000    0.2500    0.5000
  band No.  band energies     occupation 
    100       1.8122      1.00000
    101       1.9230      1.00000
    102       1.9651      1.00000
    103       3.3577      0.00000
    104       3.4093      0.00000
    105       3.4795      0.00000
```

On this mesh its valence top is 2.050 eV, and its gap is 1.308 eV.

##### The (0 1 −1) face of F3-1

The slab has 66 atoms in 3 repeats of the crystal, and as cut is 14.3 Å thick. No thicker one was run in DFT.

This is VASP's electrostatic energy of an electron, averaged over planes, on the slab's own zero. Each pair is a height above the slab's middle in Å and the energy in eV.

```
−13.94 5.492; −13.44 5.492; −12.94 5.492; −12.44 5.492; −11.94 5.491; −11.44 5.491; −10.94 5.491; −10.44 5.490; −9.94 5.488; −9.44 5.477; −8.94 5.409; −8.44 5.011; −7.94 2.732; −7.44 −8.348; −6.94 −11.738; −6.44 −3.155; −5.94 −6.209; −5.44 −5.284; −4.94 −4.379; −4.44 −13.286; −3.94 −4.100; −3.44 3.768; −2.94 5.027; −2.44 4.394; −1.94 −0.403; −1.44 −12.836; −0.94 −7.159; −0.44 −4.345; 0.06 −6.787; 0.56 −3.640; 1.06 −9.853; 1.56 −10.974; 2.06 1.612; 2.56 4.723; 3.06 4.938; 3.56 2.943; 4.06 −7.604; 4.56 −12.237; 5.06 −3.331; 5.56 −6.123; 6.06 −5.387; 6.56 −3.896; 7.06 −13.080; 7.56 −4.905; 8.06 3.636; 8.56 5.174; 9.06 5.436; 9.56 5.481; 10.06 5.489; 10.56 5.490; 11.06 5.491; 11.56 5.491; 12.06 5.491; 12.56 5.492; 13.06 5.492; 13.56 5.492; 14.06 5.492
```

The vacuum level, read 1.5 Å from the cell's edge, is 5.492 eV. It changes by 0.001 eV over the next 0.7 Å inward.

VASP printed the potential at each atom's core, and the levels at the k-points of the slab's highest filled one and its lowest empty one:

```
 average (electrostatic) potential at core
       1-154.4636       2-154.2776       3-154.5714       4-154.1192       5-154.5076
       6-154.4828       7-154.3716       8-153.9848       9-154.0362      10-154.4397
      11-154.5297      12-154.5387      13-154.1612      14-154.6280      15-154.3026
      16-154.5125      17-154.5545      18-154.2988      19-154.6683      20-154.1853
      21-154.4050      22-154.4173      23-154.5167      24-154.0818      25-154.0818
      26-154.5167      27-154.4174      28-154.4049      29-154.1853      30-154.6683
      31-154.2988      32-154.5545      33-154.5124      34-154.3026      35-154.6281
      36-154.1612      37-154.5388      38-154.5296      39-154.4397      40-154.0362
      41-153.9848      42-154.3716      43-154.4828      44-154.5076      45-154.1192
      46-154.5714      47-154.2777      48-154.4636      49-107.7089      50-107.6973
      51-107.7613      52-107.7613      53-107.6973      54-107.7089      55 -99.4620
      56 -99.4705      57 -99.5361      58 -99.5360      59 -99.4704      60 -99.4621
      61-100.2702      62-100.2543      63-100.0864      64-100.0862      65-100.2544
      66-100.2702

 spin component 1
 k-point     2 :       0.2500    0.0000    0.0000
  band No.  band energies     occupation 
    304      -1.6415      1.00000
    305      -1.6346      1.00000
    306      -1.6014      1.00000
    307      -0.4370      0.00000
    308      -0.4361      0.00000
    309      -0.3962      0.00000

 spin component 1
 k-point     3 :       0.5000    0.0000    0.0000
  band No.  band energies     occupation 
    304      -1.6490      1.00000
    305      -1.6224      1.00000
    306      -1.6165      1.00000
    307      -0.4831      0.00000
    308      -0.4829      0.00000
    309      -0.4686      0.00000
```

The potential at each atom's core, in eV, is compared with that at the same site of the crystal. The atoms marked as inner give the shift between the two zeros, and the others show how far the face's influence reaches.

| Atom | Height (Å) | In the slab | In the crystal | Shift | Inner |
| --- | --- | --- | --- | --- | --- |
| Cl 6 | −7.18 | −154.483 | −150.721 | −3.762 |  |
| Cl 5 | −7.18 | −154.508 | −150.711 | −3.796 |  |
| Cl 1 | −7.17 | −154.464 | −150.874 | −3.590 |  |
| Cl 3 | −7.14 | −154.571 | −150.991 | −3.580 |  |
| Cl 4 | −7.14 | −154.119 | −150.507 | −3.613 |  |
| Cl 2 | −7.13 | −154.278 | −150.614 | −3.664 |  |
| Cl 7 | −7.11 | −154.372 | −150.822 | −3.550 |  |
| Cl 8 | −7.10 | −153.985 | −150.392 | −3.593 |  |
| Fe 61 | −5.87 | −100.270 | −96.394 | −3.876 |  |
| V 49 | −5.78 | −107.709 | −104.076 | −3.633 |  |
| Mn 55 | −5.77 | −99.462 | −95.854 | −3.608 |  |
| Mn 56 | −5.76 | −99.471 | −95.854 | −3.616 |  |
| V 50 | −5.73 | −107.697 | −104.076 | −3.622 |  |
| Fe 62 | −5.66 | −100.254 | −96.394 | −3.860 |  |
| Cl 9 | −4.42 | −154.036 | −150.392 | −3.644 |  |
| Cl 10 | −4.41 | −154.440 | −150.822 | −3.618 |  |
| Cl 14 | −4.39 | −154.628 | −150.991 | −3.637 |  |
| Cl 13 | −4.39 | −154.161 | −150.507 | −3.655 |  |
| Cl 15 | −4.39 | −154.303 | −150.614 | −3.689 |  |
| Cl 12 | −4.36 | −154.539 | −150.711 | −3.827 |  |
| Cl 11 | −4.36 | −154.530 | −150.721 | −3.809 |  |
| Cl 16 | −4.35 | −154.512 | −150.874 | −3.639 |  |
| Cl 17 | −1.40 | −154.554 | −150.874 | −3.681 | yes |
| Cl 18 | −1.37 | −154.299 | −150.614 | −3.685 | yes |
| Cl 19 | −1.37 | −154.668 | −150.991 | −3.677 | yes |
| Cl 20 | −1.37 | −154.185 | −150.507 | −3.679 | yes |
| Cl 21 | −1.36 | −154.405 | −150.711 | −3.694 | yes |
| Cl 22 | −1.36 | −154.417 | −150.721 | −3.696 | yes |
| Cl 23 | −1.34 | −154.517 | −150.822 | −3.695 | yes |
| Cl 24 | −1.33 | −154.082 | −150.392 | −3.690 | yes |
| Fe 63 | −0.06 | −100.086 | −96.394 | −3.692 | yes |
| V 51 | −0.02 | −107.761 | −104.076 | −3.686 | yes |
| Mn 57 | −0.01 | −99.536 | −95.854 | −3.682 | yes |
| Mn 58 | 0.01 | −99.536 | −95.854 | −3.682 | yes |
| V 52 | 0.02 | −107.761 | −104.076 | −3.686 | yes |
| Fe 64 | 0.06 | −100.086 | −96.394 | −3.692 | yes |
| Cl 25 | 1.33 | −154.082 | −150.392 | −3.690 | yes |
| Cl 26 | 1.34 | −154.517 | −150.822 | −3.695 | yes |
| Cl 27 | 1.36 | −154.417 | −150.721 | −3.696 | yes |
| Cl 28 | 1.36 | −154.405 | −150.711 | −3.694 | yes |
| Cl 29 | 1.37 | −154.185 | −150.507 | −3.679 | yes |
| Cl 30 | 1.37 | −154.668 | −150.991 | −3.677 | yes |
| Cl 31 | 1.37 | −154.299 | −150.614 | −3.685 | yes |
| Cl 32 | 1.40 | −154.554 | −150.874 | −3.681 | yes |
| Cl 33 | 4.35 | −154.512 | −150.874 | −3.639 |  |
| Cl 38 | 4.36 | −154.530 | −150.721 | −3.809 |  |
| Cl 37 | 4.36 | −154.539 | −150.711 | −3.828 |  |
| Cl 34 | 4.39 | −154.303 | −150.614 | −3.689 |  |
| Cl 36 | 4.39 | −154.161 | −150.507 | −3.655 |  |
| Cl 35 | 4.39 | −154.628 | −150.991 | −3.637 |  |
| Cl 39 | 4.41 | −154.440 | −150.822 | −3.618 |  |
| Cl 40 | 4.42 | −154.036 | −150.392 | −3.644 |  |
| Fe 65 | 5.66 | −100.254 | −96.394 | −3.860 |  |
| V 53 | 5.73 | −107.697 | −104.076 | −3.622 |  |
| Mn 59 | 5.76 | −99.470 | −95.854 | −3.616 |  |
| Mn 60 | 5.77 | −99.462 | −95.854 | −3.608 |  |
| V 54 | 5.78 | −107.709 | −104.076 | −3.633 |  |
| Fe 66 | 5.87 | −100.270 | −96.394 | −3.876 |  |
| Cl 41 | 7.10 | −153.985 | −150.392 | −3.593 |  |
| Cl 42 | 7.11 | −154.372 | −150.822 | −3.550 |  |
| Cl 47 | 7.13 | −154.278 | −150.614 | −3.664 |  |
| Cl 45 | 7.14 | −154.119 | −150.507 | −3.613 |  |
| Cl 46 | 7.14 | −154.571 | −150.991 | −3.580 |  |
| Cl 48 | 7.17 | −154.464 | −150.874 | −3.590 |  |
| Cl 44 | 7.18 | −154.508 | −150.711 | −3.796 |  |
| Cl 43 | 7.18 | −154.483 | −150.721 | −3.762 |  |

The 22 inner atoms' mean shift is −3.687 eV, with a scatter of 0.006.

So the crystal's valence top lies at 2.050 + (−3.687) = −1.637 eV on the slab's zero. The ionisation energy is 5.492 − (−1.637) = 7.129 eV. The electron affinity is that less the gap, 7.129 − 1.308 = 5.821 eV.

At each point of the relaxation the driver returned the mean vacuum level and the held cores' mean potential, in eV.

| Point | Vacuum | Cores | Difference |
| --- | --- | --- | --- |
| 1 | 5.492 | −140.228 | 145.720 |
| 2 | 5.459 | −140.226 | 145.685 |
| 3 | 5.500 | −140.208 | 145.708 |

For both energies the error in eV is 0.006 for the inner cores' scatter and 0.035 for the last step of the relaxation, which combine as √(0.006² + 0.035²) = 0.036. The slab's highest filled level lies 0.04 eV above the crystal's valence top. Within the atoms' spheres it is 40% V d, 30% Cl p and 29% Mn d, with 59% on the 42% of the atoms that lie within 2.5 Å of the outermost. The slab's lowest empty level lies 0.15 eV below the crystal's conduction bottom. Within the atoms' spheres it is 94% Fe d and 4% Cl p, with 97% on the 42% of the atoms that lie within 2.5 Å of the outermost.

These are the states per eV and atom near the edges, by slices of height in Å, for the upper half of the slab. Energies are in eV from the crystal's valence top.

| Energy | −1.0 to 1.0 | 1.0 to 3.1 | 3.1 to 5.1 | 5.1 to 7.2 |
| --- | --- | --- | --- | --- |
| −2.36 | 0.669 | 0.601 | 0.625 | 0.644 |
| −2.16 | 0.909 | 0.644 | 0.710 | 0.793 |
| −1.96 | 0.660 | 0.563 | 0.648 | 0.731 |
| −1.76 | 0.559 | 0.594 | 0.620 | 0.610 |
| −1.56 | 0.565 | 0.709 | 0.761 | 0.692 |
| −1.36 | 0.602 | 0.813 | 0.778 | 0.701 |
| −1.16 | 0.540 | 0.659 | 0.544 | 0.511 |
| −0.96 | 0.130 | 0.146 | 0.073 | 0.069 |
| −0.76 | 0.322 | 0.047 | 0.060 | 0.115 |
| −0.56 | 0.497 | 0.101 | 0.210 | 0.389 |
| −0.36 | 0.520 | 0.142 | 0.233 | 0.393 |
| −0.16 | 0.523 | 0.142 | 0.244 | 0.389 |
| 0.04 | 0.226 | 0.059 | 0.168 | 0.269 |
| 0.24 | 0.010 | 0.003 | 0.010 | 0.015 |
| 0.44 | 0.000 | 0.000 | 0.000 | 0.000 |
| 0.64 | 0.000 | 0.000 | 0.000 | 0.000 |
| 0.84 | 0.000 | 0.000 | 0.000 | 0.001 |
| 1.04 | 0.008 | 0.000 | 0.041 | 0.095 |
| 1.24 | 0.351 | 0.021 | 0.209 | 0.479 |
| 1.44 | 1.065 | 0.067 | 0.325 | 0.724 |
| 1.64 | 1.119 | 0.082 | 0.293 | 0.625 |
| 1.84 | 0.294 | 0.028 | 0.305 | 0.585 |
| 2.04 | 0.662 | 0.108 | 0.151 | 0.283 |
| 2.24 | 0.513 | 0.086 | 0.007 | 0.011 |
| 2.44 | 0.034 | 0.004 | 0.001 | 0.002 |
| 2.64 | 0.398 | 0.021 | 0.068 | 0.149 |
| 2.84 | 0.597 | 0.064 | 0.230 | 0.470 |
| 3.04 | 0.235 | 0.035 | 0.123 | 0.230 |
| 3.24 | 0.005 | 0.001 | 0.003 | 0.005 |
| 3.44 | 0.055 | 0.002 | 0.006 | 0.013 |
| 3.64 | 0.659 | 0.045 | 0.107 | 0.234 |

Over the lowest such faces of the orderings F3-11 and F3-1, which stand for 100% of the weight at 300 K, the ionisation energy averages 7.10 eV with a spread of 0.02, and the affinity 5.85 eV with a spread of 0.02. The weighted means are (0.643 × 7.087 + 0.356 × 7.129)/0.999 = 7.102 and (0.643 × 5.872 + 0.356 × 5.821)/0.999 = 5.854 eV.



### Result

On (−1 1 1), the lowest of the faces that give band edges in DFT, the ionisation energy is 7.09 ± 0.10 eV and the electron affinity 5.87 ± 0.10 eV in r²SCAN+rVV10+U, with a gap of 1.21 eV. These are the means of its two unlike sides. The error in eV is 0.069 for the inner cores' scatter, 0.006 for the field inside and 0.070 for the last step of the relaxation, which combine as √(0.069² + 0.006² + 0.070²) = 0.098, and leaves out the functional's own. In r²SCAN+rVV10+U they are 7.50 and 6.28 eV on (001).

By the Schottky–Mott rule, which ignores the interface's own states, the barrier for electrons from Al is none, and that for holes from Pt is 1.26 eV. Water's redox levels weren't simulated, so nothing is claimed about splitting it.

### Limits

The faces are clean and in vacuum. Water, adsorbates or another termination add dipoles, which would move these levels. Spin–orbit coupling is left out, and would move an edge that lies on a heavy element. An edge that lies in a shell with a U moves with that U, whose own error isn't in the bar, and multiplets are left out. (001) is at PET-OMat's geometry, whose error in the dipole isn't in the error bar. There is no hybrid correction, since its run on the slab didn't finish.

The orderings also differ in spin order: the spins start parallel in F3-11, and opposed in F3-1. Their differences, and any mean or spread, include that effect.

Further known sources of error: an incomplete relaxation.

## Adsorption of small molecules on MnVFeCl₈, polymorph F3

### Set-up

The slabs are cut from F3-11, the ordering of polymorph F3 that stands for the most weight at 300 K, 64%. Its indices are those of the surface energies.

The adsorption energy is E = E_both − E_slab − E_molecule, which is negative where the molecule binds. It bears on how the crystal takes to air, and on its use as a sensor or a catalyst.

The face is (001), on its best cut. It is the upper side of the (001) slab, whose other side differs and isn't searched. It is in a slab of 44 atoms whose surface cell is 6.80 by 11.04 Å at 95.9°, with one molecule in it. The sites are searched in PET-MAD, an open machine-learned potential trained on r²SCAN, with the D3 dispersion correction added. D3 alone treats Mn as Cu and Fe as Cu. In each try the molecule is turned at random, lowered at a random place until it touches, and relaxed together with 0 of the slab's atoms. Those over 4 Å under the top are held. So are the magnetic atoms and their nearest neighbours, out to 1.15 times each one's shortest distance, where PET-OMat had relaxed them, since PET-MAD has no spin. Any binding to them is therefore unsure, in either direction. Water is also started split, as OH and H. A molecule counts as split if its own bonds have changed. After each try the molecule is taken away and the face relaxed again. If that lies over 0.05 eV under the clean face, the molecule has also set off a change of the face, and E_slab is the changed face's energy. A try doesn't count if it gains over 6 eV, if it only swaps an H with the slab, or if the molecule or a piece of it ends over 4.5 Å from the slab.

### The search

PET-MAD returned −208.7986 eV for the clean slab, and the following for the molecules alone.

| Molecule | Energy (eV) | Bonds (Å) |
| --- | --- | --- |
| H₂O | −15.3019 | O–H 0.96, O–H 0.96 |
| CO₂ | −24.7570 | C–O 1.16, C–O 1.16 |
| CO | −16.0395 | O–C 1.13 |
| NH₃ | −20.7768 | N–H 1.01, N–H 1.01, N–H 1.01 |

#### H₂O

The contacts are the shortest distance from each of the molecule's elements to the slab, and name the molecule's atom first. The height is its mean above the face's outermost atom.

| Started | Ended | Energy (eV) | E_slab (eV) | Adsorption energy (eV) | Its bonds (Å) | Closest contacts (Å) | Height (Å) | Face's largest move (Å) | Counts |
| --- | --- | --- | --- | --- | --- | --- | --- | --- | --- |
| whole | whole | −224.7516 | −208.7986 | −0.651 | O–H 0.97, O–H 0.97 | O–Fe 2.14, H–Cl 2.23 | 0.00 | 0.00 | yes |
| whole | whole | −224.7516 | −208.7986 | −0.651 | O–H 0.97, O–H 0.97 | O–Fe 2.13, H–Cl 2.22 | 0.00 | 0.00 | yes |
| whole | whole | −224.7494 | −208.7986 | −0.649 | O–H 0.97, O–H 0.97 | O–Fe 2.13, H–Cl 2.23 | 0.00 | 0.00 | yes |
| split | whole | −224.7492 | −208.7986 | −0.649 | O–H 0.97, O–H 0.97 | O–Fe 2.13, H–Cl 2.22 | 0.01 | 0.00 | yes |
| whole | whole | −224.4516 | −208.7986 | −0.351 | O–H 0.96, O–H 0.96 | H–Cl 2.71, O–Cl 3.13 | 0.31 | 0.00 | yes |
| whole | whole | −224.4510 | −208.7986 | −0.350 | O–H 0.96, O–H 0.96 | H–Cl 2.84, O–Cl 3.11 | 0.32 | 0.00 | yes |
| whole | whole | −224.4504 | −208.7986 | −0.350 | O–H 0.96, O–H 0.96 | H–Cl 2.88, O–Cl 2.96 | 0.44 | 0.00 | yes |
| whole | whole | −224.4165 | −208.7986 | −0.316 | O–H 0.96, O–H 0.97 | H–Cl 2.41, O–Cl 3.30 | 0.79 | 0.00 | yes |
| whole | whole | −224.4010 | −208.7986 | −0.301 | O–H 0.96, O–H 0.96 | H–Cl 2.69, O–Cl 3.43 | 0.98 | 0.00 | yes |
| whole | whole | −224.3630 | −208.7986 | −0.262 | O–H 0.96, O–H 0.96 | H–Cl 2.69, O–Cl 3.47 | 0.94 | 0.00 | yes |
| whole | whole | −224.3441 | −208.7986 | −0.244 | O–H 0.96, O–H 0.96 | H–Cl 2.52, O–Cl 3.47 | 1.58 | 0.00 | yes |
| whole | whole | −224.3101 | −208.7986 | −0.210 | O–H 0.96, O–H 0.96 | H–Cl 2.69, O–Cl 3.36 | 2.68 | 0.00 | yes |
| whole | whole | −224.3052 | −208.7986 | −0.205 | O–H 0.96, O–H 0.96 | H–Cl 2.78, O–Cl 3.57 | 2.90 | 0.00 | yes |
| whole | whole | −224.2787 | −208.7986 | −0.178 | O–H 0.96, O–H 0.96 | H–Cl 3.03, O–Cl 3.55 | 3.09 | 0.00 | yes |
| whole | whole | −224.2751 | −208.7986 | −0.175 | O–H 0.96, O–H 0.96 | H–Cl 2.68, O–Cl 3.57 | 3.00 | 0.00 | yes |
| split | split | −223.3462 | −208.7986 | 0.754 | O–H 0.97 | H–Cl 1.42, O–Fe 1.91 | −0.12 | 0.00 | yes, though still falling |
| split | split | −221.8215 | −208.7986 | 2.279 | O–H 0.97 | H–Cl 1.30, O–V 2.05 | −0.28 | 0.00 | yes |
| split | split | −221.6264 | −208.7986 | 2.474 | O–H 0.97 | H–Cl 1.30, O–V 2.06 | −0.12 | 0.00 | yes |
| split | split | −221.3043 | −208.7986 | 2.796 | O–H 0.97 | H–Cl 1.33, O–Fe 1.87 | −0.38 | 0.00 | yes |
| split | split | −220.8694 | −208.7986 | 3.231 | O–H 0.98 | H–Cl 1.30, O–Cl 1.74 | −0.20 | 0.00 | yes |
| split | split | −220.6623 | −208.7986 | 3.438 | O–H 0.96 | H–Cl 1.32, O–Cl 1.98 | 0.57 | 0.00 | yes, though still falling |
| split | split | −220.6274 | −208.7986 | 3.473 | O–H 0.99 | H–Cl 1.31, O–Cl 1.74 | −0.61 | 0.00 | yes |
| split | split | −220.5666 | −208.7986 | 3.534 | O–H 0.97 | H–Cl 1.32, O–Cl 1.87 | 0.73 | 0.00 | yes, though still falling |
| split | split | −220.5170 | −208.7986 | 3.584 | O–H 0.97 | H–Cl 1.33, O–Cl 1.83 | −0.99 | 0.00 | yes |
| split | split | −220.4826 | −208.7986 | 3.618 | O–H 0.97 | H–Cl 1.35, O–Cl 2.03 | −0.43 | 0.00 | yes |
| split | split | −219.6707 | −208.7986 | 4.430 | O–H 0.97 | H–Cl 1.34, O–Cl 1.85 | −0.84 | 0.00 | yes |
| split | split | −219.5469 | −208.7986 | 4.554 | O–H 0.98 | H–Cl 1.33, O–Cl 2.07 | −0.10 | 0.00 | yes, though still falling |
| split | split | −219.4912 | −208.7986 | 4.609 | O–H 0.97 | H–Cl 1.36, O–Cl 1.98 | 0.10 | 0.00 | yes |

#### CO₂

| Started | Ended | Energy (eV) | E_slab (eV) | Adsorption energy (eV) | Its bonds (Å) | Closest contacts (Å) | Height (Å) | Face's largest move (Å) | Counts |
| --- | --- | --- | --- | --- | --- | --- | --- | --- | --- |
| whole | whole | −233.9261 | −208.7986 | −0.371 | C–O 1.16, C–O 1.16 | O–Cl 3.26, C–Cl 3.27 | 1.57 | 0.00 | yes |
| whole | whole | −233.9205 | −208.7986 | −0.365 | C–O 1.16, C–O 1.16 | O–Cl 3.34, C–Cl 3.46 | 1.54 | 0.00 | yes |
| whole | whole | −233.9075 | −208.7986 | −0.352 | C–O 1.16, C–O 1.16 | C–Cl 3.38, O–Cl 3.42 | 1.82 | 0.00 | yes |
| whole | whole | −233.9065 | −208.7986 | −0.351 | C–O 1.16, C–O 1.16 | C–Cl 3.34, O–Fe 3.36 | 1.09 | 0.00 | yes |
| whole | whole | −233.9058 | −208.7986 | −0.350 | C–O 1.16, C–O 1.16 | O–Cl 3.20, C–Cl 3.59 | 1.26 | 0.00 | yes |
| whole | whole | −233.8694 | −208.7986 | −0.314 | C–O 1.16, C–O 1.16 | O–Cl 3.29, C–Cl 3.34 | 1.80 | 0.00 | yes |
| whole | whole | −233.8684 | −208.7986 | −0.313 | C–O 1.16, C–O 1.16 | C–Cl 3.20, O–Cl 3.38 | 1.52 | 0.00 | yes |
| whole | whole | −233.8592 | −208.7986 | −0.304 | C–O 1.16, C–O 1.16 | C–Cl 3.37, O–Cl 3.45 | 2.61 | 0.00 | yes |
| whole | whole | −233.8478 | −208.7986 | −0.292 | C–O 1.16, C–O 1.16 | O–Cl 3.33, C–Cl 3.37 | 1.71 | 0.00 | yes |
| whole | whole | −233.8322 | −208.7986 | −0.277 | C–O 1.16, C–O 1.16 | O–Cl 3.19, C–Cl 3.41 | 2.14 | 0.00 | yes |
| whole | whole | −233.8269 | −208.7986 | −0.271 | C–O 1.16, C–O 1.16 | O–Cl 3.56, C–Cl 4.16 | 3.53 | 0.00 | yes |
| whole | whole | −233.8253 | −208.7986 | −0.270 | C–O 1.16, C–O 1.16 | C–Cl 3.39, O–Cl 3.57 | 2.58 | 0.00 | yes |
| whole | whole | −233.8223 | −208.7986 | −0.267 | C–O 1.16, C–O 1.16 | C–Cl 3.48, O–Cl 3.64 | 3.40 | 0.00 | yes |
| whole | whole | −233.8126 | −208.7986 | −0.257 | C–O 1.16, C–O 1.16 | O–Cl 3.24, C–Cl 3.71 | 1.63 | 0.00 | yes |

#### CO

| Started | Ended | Energy (eV) | E_slab (eV) | Adsorption energy (eV) | Its bonds (Å) | Closest contacts (Å) | Height (Å) | Face's largest move (Å) | Counts |
| --- | --- | --- | --- | --- | --- | --- | --- | --- | --- |
| whole | whole | −225.0245 | −208.7986 | −0.186 | O–C 1.13 | O–Cl 3.24, C–Cl 3.40 | 1.06 | 0.00 | yes |
| whole | whole | −225.0043 | −208.7986 | −0.166 | O–C 1.12 | O–Cl 3.34, C–Cl 3.51 | 1.15 | 0.00 | yes |
| whole | whole | −225.0025 | −208.7986 | −0.164 | O–C 1.12 | C–Cl 3.37, O–Cl 3.42 | 1.18 | 0.00 | yes |
| whole | whole | −224.9988 | −208.7986 | −0.161 | O–C 1.12 | O–Cl 3.37, C–Cl 3.70 | 1.17 | 0.00 | yes |
| whole | whole | −224.9908 | −208.7986 | −0.153 | O–C 1.12 | O–Cl 3.39, C–Cl 3.59 | 1.24 | 0.00 | yes |
| whole | whole | −224.9795 | −208.7986 | −0.141 | O–C 1.12 | C–Cl 3.39, O–Cl 3.53 | 1.23 | 0.00 | yes |
| whole | whole | −224.9671 | −208.7986 | −0.129 | O–C 1.12 | O–Cl 3.46, C–Cl 3.47 | 1.54 | 0.00 | yes |
| whole | whole | −224.9639 | −208.7986 | −0.126 | O–C 1.13 | C–Cl 3.49, O–Cl 3.72 | 2.79 | 0.00 | yes |
| whole | whole | −224.9579 | −208.7986 | −0.120 | O–C 1.13 | C–Cl 3.43, O–Cl 3.51 | 3.06 | 0.00 | yes |
| whole | whole | −224.9572 | −208.7986 | −0.119 | O–C 1.12 | O–Cl 3.38, C–Cl 3.54 | 3.34 | 0.00 | yes |
| whole | whole | −224.9544 | −208.7986 | −0.116 | O–C 1.13 | C–Cl 3.50, O–Cl 3.51 | 3.02 | 0.00 | yes |
| whole | whole | −224.9426 | −208.7986 | −0.105 | O–C 1.12 | O–Cl 3.42, C–Cl 3.43 | 1.68 | 0.00 | yes |
| whole | whole | −224.9399 | −208.7986 | −0.102 | O–C 1.13 | O–Cl 3.27, C–Cl 3.53 | 1.56 | 0.00 | yes |
| whole | whole | −224.9338 | −208.7986 | −0.096 | O–C 1.13 | C–Cl 3.43, O–Cl 3.49 | 1.85 | 0.00 | yes |

#### NH₃

| Started | Ended | Energy (eV) | E_slab (eV) | Adsorption energy (eV) | Its bonds (Å) | Closest contacts (Å) | Height (Å) | Face's largest move (Å) | Counts |
| --- | --- | --- | --- | --- | --- | --- | --- | --- | --- |
| whole | whole | −230.6481 | −208.7986 | −1.073 | N–H 1.01, N–H 1.01, N–H 1.02 | N–Fe 2.12, H–Cl 2.24 | 0.09 | 0.00 | yes |
| whole | whole | −230.1593 | −208.7986 | −0.584 | N–H 1.01, N–H 1.01, N–H 1.01 | H–Cl 2.73, N–Cl 2.81 | 0.39 | 0.00 | yes |
| whole | whole | −230.1580 | −208.7986 | −0.583 | N–H 1.01, N–H 1.01, N–H 1.01 | H–Cl 2.73, N–Cl 2.82 | 0.40 | 0.00 | yes |
| whole | whole | −229.9240 | −208.7986 | −0.349 | N–H 1.01, N–H 1.01, N–H 1.01 | H–Cl 2.66, N–Cl 3.16 | 1.08 | 0.00 | yes |
| whole | whole | −229.8902 | −208.7986 | −0.315 | N–H 1.01, N–H 1.01, N–H 1.01 | H–Cl 2.79, N–Cl 3.42 | 1.02 | 0.00 | yes |
| whole | whole | −229.8816 | −208.7986 | −0.306 | N–H 1.01, N–H 1.01, N–H 1.01 | H–Cl 2.77, N–Cl 3.32 | 0.67 | 0.00 | yes |
| whole | whole | −229.8734 | −208.7986 | −0.298 | N–H 1.01, N–H 1.01, N–H 1.01 | H–Cl 2.93, N–Cl 3.62 | 1.44 | 0.00 | yes |
| whole | whole | −229.8532 | −208.7986 | −0.278 | N–H 1.01, N–H 1.01, N–H 1.01 | H–Cl 2.61, N–Cl 3.39 | 1.86 | 0.00 | yes |
| whole | whole | −229.8273 | −208.7986 | −0.252 | N–H 1.01, N–H 1.01, N–H 1.01 | H–Cl 2.83, N–Cl 3.73 | 2.62 | 0.00 | yes |
| whole | whole | −229.8197 | −208.7986 | −0.244 | N–H 1.01, N–H 1.01, N–H 1.01 | H–Cl 3.01, N–Cl 3.21 | 1.04 | 0.00 | yes |
| whole | whole | −229.7945 | −208.7986 | −0.219 | N–H 1.01, N–H 1.01, N–H 1.01 | H–Cl 2.95, N–Cl 3.51 | 2.73 | 0.00 | yes |
| whole | whole | −229.7584 | −208.7986 | −0.183 | N–H 1.01, N–H 1.01, N–H 1.01 | H–Cl 2.92, N–Cl 3.51 | 3.24 | 0.00 | yes |
| whole | whole | −229.7258 | −208.7986 | −0.150 | N–H 1.01, N–H 1.01, N–H 1.01 | H–Cl 2.97, N–Cl 3.70 | 3.16 | 0.00 | yes |
| whole | whole | −229.7240 | −208.7986 | −0.149 | N–H 1.01, N–H 1.01, N–H 1.01 | H–Cl 3.14, N–Cl 3.40 | 2.92 | 0.00 | yes |

For the most strongly bound try, NH₃, E = −230.6481 − (−208.7986) − (−20.7768) = −1.073 eV.

### The check in DFT

These lowest tries are run as they are in r²SCAN+rVV10+U, with a dipole correction, a 600 eV cutoff and a 3×2×1 mesh. Forces remain, since DFT relaxes nothing here and the held atoms never moved. All the spins start parallel. No other order or filling of the orbitals was tried in the slabs. U is 1.5 eV on V, 1.7 eV on Mn and 2.5 eV on Fe, as calculated for this crystal. The crystal's cell and atoms were relaxed without U, and are kept. For the clean slab VASP printed:

```
       N       E                     dE             d eps       ncg     rms          rms(c)
DAV:   1    -0.424235587181E+03   -0.42424E+03   -0.28769E-02  7424   0.289E+00    0.585E-01
DAV:   2    -0.424228868358E+03    0.67188E-02   -0.15830E-02  7840   0.166E+00    0.215E-01
DAV:   3    -0.424227543868E+03    0.13245E-02   -0.39164E-03  7280   0.668E-01    0.141E-01
DAV:   4    -0.424227041054E+03    0.50281E-03   -0.10249E-03  6840   0.364E-01    0.842E-02
DAV:   5    -0.424226647495E+03    0.39356E-03   -0.70284E-04  5856   0.192E-01    0.573E-02
DAV:   6    -0.424226557819E+03    0.89676E-04   -0.97870E-04  6176   0.137E-01    0.463E-02
DAV:   7    -0.424226568847E+03   -0.11028E-04   -0.27319E-04  5360   0.105E-01    0.462E-02
DAV:   8    -0.424226567953E+03    0.89463E-06   -0.27728E-05  3272   0.659E-02
   1 F= -.42422657E+03 E0= -.42422657E+03  d E =-.486108E-28  mag=    48.0000

  FREE ENERGIE OF THE ION-ELECTRON SYSTEM (eV)
  ---------------------------------------------------
  free  energy   TOTEN  =      -424.22656795 eV

  energy  without entropy=     -424.22656795  energy(sigma->0) =     -424.22656795

 dipolmoment           0.000000      0.000000      0.205417 electrons x Angstroem
```

With NH₃:

```
       N       E                     dE             d eps       ncg     rms          rms(c)
DAV:   1    -0.510303130442E+03   -0.51030E+03   -0.14498E+02  8256   0.109E+02    0.725E+01
DAV:   2    -0.551759556307E+03   -0.41456E+02   -0.42587E+02  7344   0.342E+02    0.985E+01
DAV:   3    -0.471772712938E+03    0.79987E+02   -0.11644E+02  7576   0.178E+02    0.460E+01
DAV:   4    -0.451857253997E+03    0.19915E+02   -0.33749E+01  8464   0.921E+01    0.400E+01
DAV:   5    -0.448910687417E+03    0.29466E+01   -0.62054E+00  8400   0.390E+01    0.355E+01
DAV:   6    -0.446656006926E+03    0.22547E+01   -0.24765E+00  8120   0.274E+01    0.324E+01
DAV:   7    -0.445347010002E+03    0.13090E+01   -0.13284E+01  8264   0.244E+01    0.262E+01
DAV:   8    -0.443394140891E+03    0.19529E+01   -0.34562E+00  8256   0.305E+01    0.178E+01
DAV:   9    -0.443488596708E+03   -0.94456E-01   -0.23325E+00  8504   0.121E+01    0.159E+01
DAV:  10    -0.443617828303E+03   -0.12923E+00   -0.94363E-01  8480   0.888E+00    0.136E+01
DAV:  11    -0.443669338555E+03   -0.51510E-01   -0.39350E-01  8344   0.657E+00    0.127E+01
DAV:  12    -0.443691719227E+03   -0.22381E-01   -0.19504E-01  8560   0.545E+00    0.120E+01
DAV:  13    -0.443653270927E+03    0.38448E-01   -0.11917E+00  8184   0.188E+01    0.114E+01
DAV:  14    -0.443615488800E+03    0.37782E-01   -0.20206E+00  8448   0.115E+01    0.103E+01
DAV:  15    -0.443701756120E+03   -0.86267E-01   -0.30767E-01  8424   0.816E+00    0.118E+01
DAV:  16    -0.443615452773E+03    0.86303E-01   -0.85050E-02  8416   0.278E+00    0.114E+01
DAV:  17    -0.443614605092E+03    0.84768E-03   -0.20164E-02  8384   0.190E+00    0.126E+01
DAV:  18    -0.443819006833E+03   -0.20440E+00   -0.10880E-01  7600   0.838E+00    0.115E+01
DAV:  19    -0.444186668981E+03   -0.36766E+00   -0.74014E-01  8344   0.171E+01    0.835E+00
DAV:  20    -0.444443688260E+03   -0.25702E+00   -0.93308E-01  8392   0.125E+01    0.555E+00
DAV:  21    -0.444627172388E+03   -0.18348E+00   -0.48784E-01  8440   0.929E+00    0.443E+00
DAV:  22    -0.444638757015E+03   -0.11585E-01   -0.11408E-01  8488   0.225E+00    0.451E+00
DAV:  23    -0.444642794691E+03   -0.40377E-02   -0.14395E-02  8440   0.845E-01    0.454E+00
DAV:  24    -0.444639421485E+03    0.33732E-02   -0.36601E-03  8416   0.635E-01    0.459E+00
DAV:  25    -0.444642285317E+03   -0.28638E-02   -0.60170E-03  8160   0.129E+00    0.451E+00
DAV:  26    -0.444634940506E+03    0.73448E-02   -0.38100E-03  8144   0.119E+00    0.461E+00
DAV:  27    -0.444573086589E+03    0.61854E-01   -0.81063E-02  8048   0.615E+00    0.553E+00
DAV:  28    -0.444499481002E+03    0.73606E-01   -0.32237E-01  8376   0.101E+01    0.774E+00
DAV:  29    -0.444516995194E+03   -0.17514E-01   -0.17151E-01  8240   0.187E+00    0.731E+00
DAV:  30    -0.444576348239E+03   -0.59353E-01   -0.90694E-02  8224   0.423E+00    0.804E+00
DAV:  31    -0.444709953118E+03   -0.13360E+00   -0.69451E-01  8112   0.122E+01    0.587E+00
DAV:  32    -0.444742135197E+03   -0.32182E-01   -0.72141E-01  8376   0.690E+00    0.522E+00
DAV:  33    -0.444787303450E+03   -0.45168E-01   -0.35195E-01  8352   0.670E+00    0.422E+00
DAV:  34    -0.444849814903E+03   -0.62511E-01   -0.75340E-01  8280   0.126E+01    0.527E+00
DAV:  35    -0.444864937962E+03   -0.15123E-01   -0.44282E-01  8456   0.395E+00    0.679E+00
DAV:  36    -0.444867603160E+03   -0.26652E-02   -0.51168E-02  8544   0.179E+00    0.655E+00
DAV:  37    -0.444860920350E+03    0.66828E-02   -0.16581E-02  8368   0.165E+00    0.582E+00
DAV:  38    -0.444740404868E+03    0.12052E+00   -0.70011E-01  7952   0.132E+01    0.509E+00
DAV:  39    -0.444752777467E+03   -0.12373E-01   -0.55675E-01  8408   0.614E+00    0.661E+00
DAV:  40    -0.444745313570E+03    0.74639E-02   -0.13226E-01  8512   0.482E+00    0.850E+00
DAV:  41    -0.444749060969E+03   -0.37474E-02   -0.57704E-02  8456   0.158E+00    0.812E+00
DAV:  42    -0.444753577788E+03   -0.45168E-02   -0.10608E-02  8432   0.187E+00    0.745E+00
DAV:  43    -0.444774543788E+03   -0.20966E-01   -0.44475E-01  7960   0.120E+01    0.342E+00
DAV:  44    -0.444836780195E+03   -0.62236E-01   -0.80767E-01  8264   0.984E+00    0.587E+00
DAV:  45    -0.444820807893E+03    0.15972E-01   -0.16631E-01  8520   0.363E+00    0.612E+00
DAV:  46    -0.444800364831E+03    0.20443E-01   -0.63991E-02  8456   0.288E+00    0.678E+00
DAV:  47    -0.444800055200E+03    0.30963E-03   -0.87866E-02  8328   0.259E+00    0.762E+00
DAV:  48    -0.444789343647E+03    0.10712E-01   -0.77998E-02  8216   0.593E+00    0.603E+00
DAV:  49    -0.444789032484E+03    0.31116E-03   -0.14600E-01  8208   0.255E+00    0.437E+00
DAV:  50    -0.444792080821E+03   -0.30483E-02   -0.31248E-02  8488   0.117E+00    0.376E+00
DAV:  51    -0.444802113885E+03   -0.10033E-01   -0.21351E-02  8224   0.180E+00    0.300E+00
DAV:  52    -0.444805860735E+03   -0.37468E-02   -0.97897E-03  8472   0.109E+00    0.256E+00
DAV:  53    -0.444816530503E+03   -0.10670E-01   -0.70675E-02  8064   0.282E+00    0.105E+00
DAV:  54    -0.444818820055E+03   -0.22896E-02   -0.20486E-02  8384   0.808E-01    0.999E-01
DAV:  55    -0.444820486829E+03   -0.16668E-02   -0.29970E-03  8360   0.445E-01    0.105E+00
DAV:  56    -0.444824438684E+03   -0.39519E-02   -0.47605E-03  8224   0.907E-01    0.129E+00
DAV:  57    -0.444810490198E+03    0.13948E-01   -0.40693E-02  7696   0.621E+00    0.363E-01
DAV:  58    -0.444816115286E+03   -0.56251E-02   -0.45439E-02  8224   0.121E+00    0.747E-01
DAV:  59    -0.444817215301E+03   -0.11000E-02   -0.92908E-03  8384   0.870E-01    0.444E-01
DAV:  60    -0.444818191841E+03   -0.97654E-03   -0.37841E-03  8096   0.377E-01    0.447E-01
DAV:  61    -0.444819157841E+03   -0.96600E-03   -0.35574E-03  6096   0.411E-01    0.491E-01
DAV:  62    -0.444820648315E+03   -0.14905E-02   -0.89888E-03  8088   0.581E-01    0.646E-01
DAV:  63    -0.444820925275E+03   -0.27696E-03   -0.14367E-03  7704   0.211E-01    0.634E-01
DAV:  64    -0.444821015217E+03   -0.89942E-04   -0.12129E-04  4280   0.987E-02    0.620E-01
DAV:  65    -0.444821554250E+03   -0.53903E-03   -0.75802E-04  4696   0.196E-01    0.530E-01
DAV:  66    -0.444822468847E+03   -0.91460E-03   -0.21397E-03  7216   0.233E-01    0.399E-01
DAV:  67    -0.444823647826E+03   -0.11790E-02   -0.21217E-03  7000   0.474E-01    0.289E-01
DAV:  68    -0.444824923894E+03   -0.12761E-02   -0.31658E-03  6272   0.351E-01    0.290E-01
DAV:  69    -0.444825663204E+03   -0.73931E-03   -0.19149E-03  6432   0.230E-01    0.298E-01
DAV:  70    -0.444826002064E+03   -0.33886E-03   -0.36304E-04  5152   0.150E-01    0.282E-01
DAV:  71    -0.444826766915E+03   -0.76485E-03   -0.87984E-04  5120   0.186E-01    0.240E-01
DAV:  72    -0.444827498024E+03   -0.73111E-03   -0.23317E-03  6008   0.236E-01    0.181E-01
DAV:  73    -0.444827815022E+03   -0.31700E-03   -0.97191E-04  5536   0.154E-01    0.139E-01
DAV:  74    -0.444828031849E+03   -0.21683E-03   -0.46076E-04  5296   0.124E-01    0.961E-02
DAV:  75    -0.444828388391E+03   -0.35654E-03   -0.12603E-03  4664   0.179E-01    0.544E-02
DAV:  76    -0.444828707566E+03   -0.31917E-03   -0.23617E-03  6480   0.199E-01    0.583E-02
DAV:  77    -0.444828832733E+03   -0.12517E-03   -0.51224E-04  5040   0.122E-01    0.754E-02
DAV:  78    -0.444828854207E+03   -0.21474E-04   -0.85052E-05  3960   0.786E-02
   1 F= -.44482885E+03 E0= -.44482885E+03  d E =-.212450E-38  mag=    47.9983

  FREE ENERGIE OF THE ION-ELECTRON SYSTEM (eV)
  ---------------------------------------------------
  free  energy   TOTEN  =      -444.82885421 eV

  energy  without entropy=     -444.82885421  energy(sigma->0) =     -444.82885421

 dipolmoment           0.000000      0.000000     -0.145462 electrons x Angstroem

 POSITION                                       TOTAL-FORCE (eV/Angst)
 -----------------------------------------------------------------------------------
      5.76250      3.98102     19.97414        -0.064447     -0.055717      0.342895
      0.38196      3.45879     20.66582        -0.098421     -0.076241      0.152089
     -0.06540      5.02095     20.81183        -0.083621      0.054774      0.158663
     -0.07435      4.22412     20.18745        -1.079055     -0.294179      0.958107
      2.91524      6.16752      7.39073        -0.263155      0.031735     -0.235701
      6.57100      0.66978      7.57544        -0.246507      0.056901     -0.404058
      1.27647      9.56451      8.14064        -0.024290     -0.179564     -0.020243
      5.32012      4.00839      8.19737         0.001188     -0.254900      0.028645
      4.79866      8.39743      8.84913        -0.095047      0.233109      0.056220
      1.99619      2.87746      8.75236        -0.089303      0.204568     -0.043349
      0.14711      6.19608      9.81785         0.135497     -0.061649      0.178814
      4.08791      0.65759      9.89469         0.093796     -0.051007      0.072323
      0.79703      0.13258     10.77132        -0.116500     -0.057413      0.208259
      3.63873      5.58587     10.75160        -0.115100     -0.062446      0.293321
      6.08573      3.19174     11.69414         0.140786     -0.017452     -0.140448
      2.11459      8.69340     11.69933         0.076223     -0.090527     -0.161064
      2.82192      2.66281     12.50221        -0.025335      0.089850     -0.133904
      5.67445      8.15512     12.50739        -0.061092      0.032584     -0.125192
      5.18290      0.40806     13.27087         0.120730     -0.056288      0.134958
      1.22688      5.89335     13.28347         0.078017     -0.062415      0.029051
      4.67627      4.99437     14.10280        -0.010705      0.057401      0.093324
      0.70283     10.48439     14.13236        -0.035489      0.014401      0.103732
      3.01776      8.14893     15.01814        -0.074324      0.093104     -0.156132
      0.17226      2.63331     15.03461        -0.010547      0.115021      0.179798
      3.83447      2.24669     15.79964         0.137632     -0.009512      0.059141
     -0.12499      7.70993     15.81516        -0.215412     -0.065221     -0.157682
      2.25111      5.25163     16.62527         0.023389      0.261966     -0.232933
      5.14299     10.74057     16.73102         0.199248      0.513667     -0.377099
      5.63841      4.59944     17.82452        -0.885501     -0.193192     -2.041631
      1.63050     10.01543     17.73484        -0.536264     -0.153248     -0.244065
      3.93975      7.79775     18.11585         0.034236     -0.087526     -0.082811
      1.16773      2.29951     18.26733        -0.212023     -0.212702     -0.462852
      0.63331      7.09449     18.95547         0.104569      0.076393     -0.213131
      4.55720      1.56232     18.92867         0.196136      0.357675     -0.191157
      4.73499      9.93487     20.31783         0.247375     -0.031303      0.593884
      2.43411      4.62649     20.21244         2.420847      0.285595      0.391242
      4.92028      2.67667     13.77689        -0.098104     -0.060622      0.078097
      0.96154      8.17016     13.78991         0.035589      0.007641     -0.002643
      1.89838      7.65183     17.05941         0.087301      0.001411      0.315743
      3.76871     10.22553     18.39520         0.147830     -0.258668      0.429592
      0.05871      8.62508     10.17610        -0.024314     -0.011092     -0.122150
      4.04859      3.06678     10.15371        -0.065166      0.017731     -0.106072
      5.89430      5.68009     12.10976         0.064485      0.051924     -0.018427
      3.02752      0.19362     12.12186         0.087022      0.088663      0.001435
      4.58856      6.11581      8.74145         0.178034      0.086114     -0.227903
      1.60366      0.64452      8.66881         0.320245      0.015500      0.158744
      5.89556      2.33701     17.12657        -0.089486     -0.195180      0.013282
      1.10424      4.70744     18.49251        -0.310966     -0.149663      0.869290
 -----------------------------------------------------------------------------------
    total drift:                               -0.029991     -0.014418     -0.028417
```

For NH₃ alone:

```
  FREE ENERGIE OF THE ION-ELECTRON SYSTEM (eV)
  ---------------------------------------------------
  free  energy   TOTEN  =       -20.19720939 eV

  energy  without entropy=      -20.19720939  energy(sigma->0) =      -20.19720939
```

So E = −444.8289 − (−424.2266) − (−20.1972) = −0.405 eV, against PET-MAD's −1.073. The largest force on the molecule's atoms is 1.47 eV/Å.

With H₂O:

```
       N       E                     dE             d eps       ncg     rms          rms(c)
DAV:   1    -0.515905670402E+03   -0.51591E+03   -0.20260E+02  7352   0.161E+02    0.925E+01
DAV:   2    -0.622801946695E+03   -0.10690E+03   -0.34868E+02  6848   0.395E+02    0.105E+02
DAV:   3    -0.468530259890E+03    0.15427E+03   -0.18041E+02  7640   0.173E+02    0.563E+01
DAV:   4    -0.442368399578E+03    0.26162E+02   -0.52809E+01  8048   0.134E+02    0.389E+01
DAV:   5    -0.440021685650E+03    0.23467E+01   -0.14465E+01  8432   0.415E+01    0.323E+01
DAV:   6    -0.439703572323E+03    0.31811E+00   -0.39185E+00  8464   0.335E+01    0.283E+01
DAV:   7    -0.438386496945E+03    0.13171E+01   -0.35632E+00  8496   0.190E+01    0.217E+01
DAV:   8    -0.439535252955E+03   -0.11488E+01   -0.11112E+00  8384   0.130E+01    0.202E+01
DAV:   9    -0.440100993812E+03   -0.56574E+00   -0.20406E+00  8408   0.222E+01    0.156E+01
DAV:  10    -0.439382138941E+03    0.71885E+00   -0.46450E+00  8432   0.294E+01    0.128E+01
DAV:  11    -0.439375404750E+03    0.67342E-02   -0.10421E+00  8256   0.540E+00    0.127E+01
DAV:  12    -0.439354162705E+03    0.21242E-01   -0.11126E-01  8384   0.266E+00    0.128E+01
DAV:  13    -0.439377557437E+03   -0.23395E-01   -0.40305E-02  8376   0.145E+00    0.130E+01
DAV:  14    -0.439378857985E+03   -0.13005E-02   -0.12844E-01  8184   0.905E-01    0.128E+01
DAV:  15    -0.439311675814E+03    0.67182E-01   -0.19058E-01  8232   0.367E+00    0.126E+01
DAV:  16    -0.439197690857E+03    0.11398E+00   -0.59074E-01  8280   0.782E+00    0.128E+01
DAV:  17    -0.439200273676E+03   -0.25828E-02   -0.94147E-02  8216   0.125E+00    0.128E+01
DAV:  18    -0.439219740531E+03   -0.19467E-01   -0.63533E-02  8192   0.288E+00    0.131E+01
DAV:  19    -0.439238207912E+03   -0.18467E-01   -0.47873E-02  8400   0.124E+00    0.133E+01
DAV:  20    -0.439127960426E+03    0.11025E+00   -0.31132E+00  8032   0.994E+00    0.122E+01
DAV:  21    -0.439122086873E+03    0.58736E-02   -0.33237E-01  8176   0.256E+00    0.109E+01
DAV:  22    -0.439126383753E+03   -0.42969E-02   -0.92136E-02  8416   0.177E+00    0.104E+01
DAV:  23    -0.439168725262E+03   -0.42342E-01   -0.34344E-02  8160   0.173E+00    0.114E+01
DAV:  24    -0.439023315274E+03    0.14541E+00   -0.14855E-01  7832   0.422E+00    0.886E+00
DAV:  25    -0.438812450024E+03    0.21087E+00   -0.97499E-01  8168   0.147E+01    0.115E+01
DAV:  26    -0.438782197256E+03    0.30253E-01   -0.49785E-01  8240   0.419E+00    0.104E+01
DAV:  27    -0.438779037523E+03    0.31597E-02   -0.79549E-02  8368   0.227E+00    0.105E+01
DAV:  28    -0.438794216363E+03   -0.15179E-01   -0.26922E-02  7952   0.364E+00    0.739E+00
DAV:  29    -0.438960564364E+03   -0.16635E+00   -0.18274E-01  8168   0.861E+00    0.938E+00
DAV:  30    -0.439006183181E+03   -0.45619E-01   -0.17818E-01  8400   0.587E+00    0.889E+00
DAV:  31    -0.439110868309E+03   -0.10469E+00   -0.56114E-02  8424   0.308E+00    0.874E+00
DAV:  32    -0.439115594572E+03   -0.47263E-02   -0.19223E-02  8208   0.736E-01    0.876E+00
DAV:  33    -0.439106793903E+03    0.88007E-02   -0.20864E-03  8224   0.475E-01    0.880E+00
DAV:  34    -0.439176255771E+03   -0.69462E-01   -0.15107E-02  8040   0.296E+00    0.839E+00
DAV:  35    -0.439365094692E+03   -0.18884E+00   -0.17473E-01  8280   0.817E+00    0.701E+00
DAV:  36    -0.439416769393E+03   -0.51675E-01   -0.16596E-01  8256   0.272E+00    0.653E+00
DAV:  37    -0.439503229617E+03   -0.86460E-01   -0.76663E-02  8376   0.391E+00    0.639E+00
DAV:  38    -0.439579782151E+03   -0.76553E-01   -0.14061E-01  8352   0.296E+00    0.748E+00
DAV:  39    -0.439603075512E+03   -0.23293E-01   -0.47102E-02  8448   0.130E+00    0.838E+00
DAV:  40    -0.439600472873E+03    0.26026E-02   -0.84232E-03  8288   0.633E-01    0.842E+00
DAV:  41    -0.439581452323E+03    0.19021E-01   -0.66928E-03  7872   0.700E-01    0.779E+00
DAV:  42    -0.439547247176E+03    0.34205E-01   -0.68588E-02  7904   0.128E+00    0.632E+00
DAV:  43    -0.439555083535E+03   -0.78364E-02   -0.34916E-02  8248   0.134E+00    0.558E+00
DAV:  44    -0.439536668498E+03    0.18415E-01   -0.31587E-02  8368   0.172E+00    0.491E+00
DAV:  45    -0.439558562435E+03   -0.21894E-01   -0.19299E-02  8248   0.157E+00    0.527E+00
DAV:  46    -0.439569855172E+03   -0.11293E-01   -0.20629E-02  8184   0.881E-01    0.567E+00
DAV:  47    -0.439544796904E+03    0.25058E-01   -0.10007E-02  8056   0.125E+00    0.530E+00
DAV:  48    -0.439544927441E+03   -0.13054E-03   -0.35068E-03  7936   0.365E-01    0.517E+00
DAV:  49    -0.439551141694E+03   -0.62143E-02   -0.79581E-04  7240   0.277E-01    0.516E+00
DAV:  50    -0.439560168812E+03   -0.90271E-02   -0.29943E-03  7984   0.553E-01    0.518E+00
DAV:  51    -0.439559002808E+03    0.11660E-02   -0.23796E-03  7864   0.366E-01    0.498E+00
DAV:  52    -0.439555648564E+03    0.33542E-02   -0.27422E-02  8032   0.262E+00    0.566E+00
DAV:  53    -0.439569080406E+03   -0.13432E-01   -0.12355E-02  8088   0.185E+00    0.498E+00
DAV:  54    -0.439559238319E+03    0.98421E-02   -0.15537E-02  7928   0.112E+00    0.406E+00
DAV:  55    -0.439560356679E+03   -0.11184E-02   -0.10153E-02  7984   0.398E-01    0.375E+00
DAV:  56    -0.439571226951E+03   -0.10870E-01   -0.38445E-03  8096   0.504E-01    0.338E+00
DAV:  57    -0.439575333737E+03   -0.41068E-02   -0.20509E-02  8224   0.834E-01    0.252E+00
DAV:  58    -0.439584742361E+03   -0.94086E-02   -0.14889E-02  8264   0.228E+00    0.206E+00
DAV:  59    -0.439583171574E+03    0.15708E-02   -0.15045E-02  8144   0.617E-01    0.171E+00
DAV:  60    -0.439590323009E+03   -0.71514E-02   -0.67747E-03  8040   0.460E-01    0.146E+00
DAV:  61    -0.439597665447E+03   -0.73424E-02   -0.56268E-03  7784   0.493E-01    0.125E+00
DAV:  62    -0.439607273381E+03   -0.96079E-02   -0.14958E-02  7928   0.783E-01    0.968E-01
DAV:  63    -0.439603972106E+03    0.33013E-02   -0.49992E-03  7712   0.570E-01    0.109E+00
DAV:  64    -0.439606332559E+03   -0.23605E-02   -0.17675E-03  7672   0.515E-01    0.922E-01
DAV:  65    -0.439608511439E+03   -0.21789E-02   -0.26428E-03  6976   0.544E-01    0.772E-01
DAV:  66    -0.439611105868E+03   -0.25944E-02   -0.48120E-03  7936   0.587E-01    0.670E-01
DAV:  67    -0.439611852901E+03   -0.74703E-03   -0.17669E-03  7776   0.348E-01    0.599E-01
DAV:  68    -0.439612202767E+03   -0.34987E-03   -0.22161E-04  4680   0.166E-01    0.575E-01
DAV:  69    -0.439612707962E+03   -0.50519E-03   -0.24776E-03  5600   0.622E-01    0.434E-01
DAV:  70    -0.439613082979E+03   -0.37502E-03   -0.36139E-03  7816   0.440E-01    0.351E-01
DAV:  71    -0.439613313151E+03   -0.23017E-03   -0.78172E-04  6688   0.196E-01    0.333E-01
DAV:  72    -0.439613485898E+03   -0.17275E-03   -0.13855E-03  5856   0.573E-01    0.366E-01
DAV:  73    -0.439613553315E+03   -0.67417E-04   -0.87460E-04  7224   0.157E-01    0.294E-01
DAV:  74    -0.439613516649E+03    0.36666E-04   -0.19852E-04  4552   0.106E-01
   1 F= -.43961352E+03 E0= -.43961352E+03  d E =-.250727E-23  mag=    47.9972

  FREE ENERGIE OF THE ION-ELECTRON SYSTEM (eV)
  ---------------------------------------------------
  free  energy   TOTEN  =      -439.61351665 eV

  energy  without entropy=     -439.61351665  energy(sigma->0) =     -439.61351665

 dipolmoment           0.000000      0.000000      0.017523 electrons x Angstroem

 POSITION                                       TOTAL-FORCE (eV/Angst)
 -----------------------------------------------------------------------------------
      5.91031      3.78017     19.96113        -0.108421      0.047276      0.285726
      0.44523      3.80499     20.79120        -0.171238      0.112551      0.112903
     -0.12125      4.32056     20.19750        -0.651311     -0.476425      0.651912
      2.91524      6.16752      7.39073        -0.267004      0.031099     -0.239651
      6.57100      0.66978      7.57544        -0.248740      0.056805     -0.406993
      1.27647      9.56451      8.14064        -0.022490     -0.180612     -0.023384
      5.32012      4.00839      8.19737         0.002695     -0.257582      0.027107
      4.79866      8.39743      8.84913        -0.097053      0.232391      0.052739
      1.99619      2.87746      8.75236        -0.089040      0.204655     -0.044930
      0.14711      6.19608      9.81785         0.137330     -0.064340      0.171838
      4.08791      0.65759      9.89469         0.098683     -0.051692      0.070959
      0.79703      0.13258     10.77132        -0.113188     -0.056731      0.205985
      3.63873      5.58587     10.75160        -0.112965     -0.063977      0.296576
      6.08573      3.19174     11.69414         0.151207     -0.025972     -0.120789
      2.11459      8.69340     11.69933         0.077877     -0.096908     -0.153113
      2.82192      2.66281     12.50221        -0.046734      0.081822     -0.136885
      5.67445      8.15512     12.50739        -0.081993      0.020248     -0.147940
      5.18290      0.40806     13.27087         0.114944     -0.012853      0.104702
      1.22688      5.89335     13.28347         0.086694     -0.039845      0.016760
      4.67627      4.99437     14.10280        -0.033151      0.050744      0.069450
      0.70283     10.48439     14.13236        -0.033734      0.016439      0.092806
      3.01776      8.14893     15.01814        -0.036781      0.098866     -0.150301
      0.17226      2.63331     15.03461         0.013541      0.114259      0.193945
      3.83447      2.24669     15.79964         0.135456      0.001645      0.024119
     -0.12499      7.70993     15.81516        -0.211753     -0.053714     -0.231649
      2.25111      5.25163     16.62527        -0.016982      0.178026     -0.137966
      5.14299     10.74057     16.73102         0.211795      0.536030     -0.392428
      5.63841      4.59944     17.82452        -0.683283     -0.270527     -1.544873
      1.63050     10.01543     17.73484        -0.540426     -0.145176     -0.245554
      3.93975      7.79775     18.11585         0.030787     -0.074125     -0.085417
      1.16773      2.29951     18.26733        -0.249732     -0.111941     -0.385349
      0.63331      7.09449     18.95547         0.185065     -0.010288     -0.327699
      4.55720      1.56232     18.92867         0.200448      0.420958     -0.165762
      4.73499      9.93487     20.31783         0.215598     -0.011888      0.521887
      2.43411      4.62649     20.21244         1.869138      0.127877      0.265750
      4.92028      2.67667     13.77689        -0.100091     -0.108796      0.119766
      0.96154      8.17016     13.78991        -0.011441     -0.026655      0.045970
      1.89838      7.65183     17.05941         0.070064      0.051947      0.455048
      3.76871     10.22553     18.39520         0.173181     -0.342487      0.499770
      0.05871      8.62508     10.17610        -0.031767     -0.010619     -0.106936
      4.04859      3.06678     10.15371        -0.073163      0.012837     -0.094287
      5.89430      5.68009     12.10976         0.064174      0.071058     -0.008014
      3.02752      0.19362     12.12186         0.078024      0.096457      0.014691
      4.58856      6.11581      8.74145         0.184755      0.089960     -0.225558
      1.60366      0.64452      8.66881         0.320543      0.015685      0.159543
      5.89556      2.33701     17.12657        -0.059435     -0.281645     -0.050945
      1.10424      4.70744     18.49251        -0.330081      0.105165      0.966469
 -----------------------------------------------------------------------------------
    total drift:                               -0.030021      0.000063     -0.069419
```

For H₂O alone:

```
  FREE ENERGIE OF THE ION-ELECTRON SYSTEM (eV)
  ---------------------------------------------------
  free  energy   TOTEN  =       -15.06444121 eV

  energy  without entropy=      -15.06444121  energy(sigma->0) =      -15.06444121
```

So E = −439.6135 − (−424.2266) − (−15.0644) = −0.323 eV, against PET-MAD's −0.651. The largest force on the molecule's atoms is 1.04 eV/Å.

With CO₂:

```
       N       E                     dE             d eps       ncg     rms          rms(c)
DAV:   1    -0.455648841886E+03   -0.45565E+03   -0.13573E+01  8256   0.572E+01    0.361E+01
DAV:   2    -0.453214421999E+03    0.24344E+01   -0.85202E+01  7776   0.104E+02    0.305E+01
DAV:   3    -0.447874591727E+03    0.53398E+01   -0.13393E+01  8288   0.423E+01    0.142E+01
DAV:   4    -0.448978962591E+03   -0.11044E+01   -0.25148E+00  8608   0.121E+01    0.116E+01
DAV:   5    -0.449546570381E+03   -0.56761E+00   -0.44118E-01  8568   0.118E+01    0.758E+00
DAV:   6    -0.449600568025E+03   -0.53998E-01   -0.10163E+00  8240   0.188E+01    0.313E+00
DAV:   7    -0.449585368264E+03    0.15200E-01   -0.47994E-01  8672   0.983E+00    0.195E+00
DAV:   8    -0.449613498117E+03   -0.28130E-01   -0.89716E-02  8464   0.236E+00    0.195E+00
DAV:   9    -0.449610769971E+03    0.27281E-02   -0.27988E-02  8320   0.218E+00    0.139E+00
DAV:  10    -0.449607660278E+03    0.31097E-02   -0.30828E-02  8392   0.166E+00    0.529E-01
DAV:  11    -0.449608159064E+03   -0.49879E-03   -0.15772E-02  8416   0.105E+00    0.234E-01
DAV:  12    -0.449608616113E+03   -0.45705E-03   -0.26778E-03  8176   0.415E-01    0.223E-01
DAV:  13    -0.449608814800E+03   -0.19869E-03   -0.57626E-04  6728   0.253E-01    0.215E-01
DAV:  14    -0.449609459438E+03   -0.64464E-03   -0.11200E-03  7296   0.299E-01    0.151E-01
DAV:  15    -0.449609703354E+03   -0.24392E-03   -0.69872E-04  6056   0.236E-01    0.120E-01
DAV:  16    -0.449609796317E+03   -0.92964E-04   -0.33116E-04  5544   0.114E-01    0.112E-01
DAV:  17    -0.449610005077E+03   -0.20876E-03   -0.88709E-05  4168   0.989E-02    0.107E-01
DAV:  18    -0.449611105788E+03   -0.11007E-02   -0.18228E-03  5488   0.423E-01    0.115E-01
DAV:  19    -0.449611473476E+03   -0.36769E-03   -0.16439E-03  7096   0.142E-01    0.113E-01
DAV:  20    -0.449611657507E+03   -0.18403E-03   -0.16995E-04  4160   0.117E-01    0.103E-01
DAV:  21    -0.449612294666E+03   -0.63716E-03   -0.10958E-03  5592   0.286E-01    0.986E-02
DAV:  22    -0.449613185412E+03   -0.89075E-03   -0.60011E-03  7608   0.498E-01    0.138E-01
DAV:  23    -0.449613636172E+03   -0.45076E-03   -0.14504E-03  7032   0.190E-01    0.127E-01
DAV:  24    -0.449613704716E+03   -0.68544E-04   -0.23502E-04  4176   0.113E-01    0.114E-01
DAV:  25    -0.449613957255E+03   -0.25254E-03   -0.15546E-03  6072   0.315E-01    0.978E-02
DAV:  26    -0.449614355270E+03   -0.39802E-03   -0.27601E-03  6976   0.290E-01    0.993E-02
DAV:  27    -0.449614581122E+03   -0.22585E-03   -0.51564E-04  5776   0.140E-01    0.880E-02
DAV:  28    -0.449614810696E+03   -0.22957E-03   -0.49484E-04  4336   0.190E-01    0.873E-02
DAV:  29    -0.449615057302E+03   -0.24661E-03   -0.70712E-04  5688   0.150E-01    0.734E-02
DAV:  30    -0.449615163999E+03   -0.10670E-03   -0.28324E-03  6648   0.390E-01    0.862E-02
DAV:  31    -0.449615673121E+03   -0.50912E-03   -0.11385E-03  6464   0.162E-01    0.540E-02
DAV:  32    -0.449615771961E+03   -0.98839E-04   -0.34605E-04  4296   0.154E-01    0.533E-02
DAV:  33    -0.449615904424E+03   -0.13246E-03   -0.99001E-04  5056   0.226E-01    0.401E-02
DAV:  34    -0.449616114285E+03   -0.20986E-03   -0.86895E-04  6232   0.115E-01    0.306E-02
DAV:  35    -0.449616194593E+03   -0.80308E-04   -0.17793E-04  4264   0.111E-01    0.286E-02
DAV:  36    -0.449616292670E+03   -0.98077E-04   -0.40020E-04  4616   0.140E-01    0.299E-02
DAV:  37    -0.449616374416E+03   -0.81746E-04   -0.37786E-04  5336   0.990E-02    0.282E-02
DAV:  38    -0.449616440165E+03   -0.65750E-04   -0.20701E-04  4512   0.897E-02    0.264E-02
DAV:  39    -0.449616483525E+03   -0.43360E-04   -0.17854E-04  4208   0.102E-01
   1 F= -.44961648E+03 E0= -.44961648E+03  d E =-.214403E-15  mag=    48.0000

  FREE ENERGIE OF THE ION-ELECTRON SYSTEM (eV)
  ---------------------------------------------------
  free  energy   TOTEN  =      -449.61648353 eV

  energy  without entropy=     -449.61648353  energy(sigma->0) =     -449.61648353

 dipolmoment           0.000000      0.000000      0.206298 electrons x Angstroem

 POSITION                                       TOTAL-FORCE (eV/Angst)
 -----------------------------------------------------------------------------------
      0.79120      9.66389     21.88966        -0.174234     -0.070109      0.130046
      1.35582     10.11294     20.98150         0.195048      0.132655     -0.230036
      0.22204      9.21770     22.79495         0.000801     -0.052619      0.084001
      2.91524      6.16752      7.39073        -0.265017      0.031408     -0.237146
      6.57100      0.66978      7.57544        -0.247835      0.056382     -0.405480
      1.27647      9.56451      8.14064        -0.024531     -0.180611     -0.021435
      5.32012      4.00839      8.19737         0.000902     -0.254432      0.027538
      4.79866      8.39743      8.84913        -0.095951      0.231315      0.056313
      1.99619      2.87746      8.75236        -0.089191      0.205231     -0.042720
      0.14711      6.19608      9.81785         0.134801     -0.062692      0.179357
      4.08791      0.65759      9.89469         0.093595     -0.049463      0.070311
      0.79703      0.13258     10.77132        -0.116457     -0.057874      0.206002
      3.63873      5.58587     10.75160        -0.115231     -0.062533      0.294832
      6.08573      3.19174     11.69414         0.143969     -0.012369     -0.141996
      2.11459      8.69340     11.69933         0.077778     -0.093235     -0.166983
      2.82192      2.66281     12.50221        -0.023128      0.093494     -0.134134
      5.67445      8.15512     12.50739        -0.061773      0.027133     -0.128576
      5.18290      0.40806     13.27087         0.120117     -0.048891      0.134983
      1.22688      5.89335     13.28347         0.083931     -0.076402      0.029676
      4.67627      4.99437     14.10280        -0.020383      0.073157      0.106153
      0.70283     10.48439     14.13236        -0.032671      0.008734      0.092882
      3.01776      8.14893     15.01814        -0.078817      0.071891     -0.172030
      0.17226      2.63331     15.03461        -0.009220      0.125552      0.147593
      3.83447      2.24669     15.79964         0.131781      0.013352      0.033567
     -0.12499      7.70993     15.81516        -0.222377     -0.065447     -0.179001
      2.25111      5.25163     16.62527        -0.056107      0.101632     -0.009052
      5.14299     10.74057     16.73102         0.240483      0.539860     -0.428356
      5.63841      4.59944     17.82452         0.097467     -0.298475     -0.101409
      1.63050     10.01543     17.73484        -0.543691     -0.238367     -0.368973
      3.93975      7.79775     18.11585         0.000465     -0.126433     -0.107078
      1.16773      2.29951     18.26733        -0.358166      0.213572     -0.189821
      0.63331      7.09449     18.95547         0.068469     -0.182591     -0.166720
      4.55720      1.56232     18.92867         0.280062      0.342258     -0.308901
      4.73499      9.93487     20.31783         0.273532     -0.051074      0.512389
      2.43411      4.62649     20.21244        -0.148677     -0.033520     -0.115906
      4.92028      2.67667     13.77689        -0.098959     -0.102599      0.090012
      0.96154      8.17016     13.78991         0.028593      0.033654      0.018120
      1.89838      7.65183     17.05941         0.121408      0.208679      0.402660
      3.76871     10.22553     18.39520         0.055472     -0.164941      0.630115
      0.05871      8.62508     10.17610        -0.021937     -0.005812     -0.113329
      4.04859      3.06678     10.15371        -0.069239      0.010732     -0.099684
      5.89430      5.68009     12.10976         0.068323      0.062018     -0.023762
      3.02752      0.19362     12.12186         0.085106      0.086758      0.012746
      4.58856      6.11581      8.74145         0.182660      0.087119     -0.223310
      1.60366      0.64452      8.66881         0.321482      0.014596      0.162216
      5.89556      2.33701     17.12657        -0.174453     -0.490655      0.213271
      1.10424      4.70744     18.49251         0.241797      0.009960      0.481055
 -----------------------------------------------------------------------------------
    total drift:                               -0.021846     -0.004069     -0.042091
```

For CO₂ alone:

```
  FREE ENERGIE OF THE ION-ELECTRON SYSTEM (eV)
  ---------------------------------------------------
  free  energy   TOTEN  =       -25.19075556 eV

  energy  without entropy=      -25.19075556  energy(sigma->0) =      -25.19075556
```

So E = −449.6165 − (−424.2266) − (−25.1908) = −0.199 eV, against PET-MAD's −0.371. The largest force on the molecule's atoms is 0.33 eV/Å.

### Result

| Molecule | PET-MAD (eV) | DFT at that geometry, where checked (eV) | Closest contacts (Å) |
| --- | --- | --- | --- |
| NH₃ | −1.07 | −0.41 | N–Fe 2.12, H–Cl 2.24 |
| H₂O | −0.65 | −0.32 | O–Fe 2.14, H–Cl 2.23 |
| CO₂ | −0.37 | −0.20 | O–Cl 3.26, C–Cl 3.27 |
| CO | −0.19 |  | O–Cl 3.24, C–Cl 3.40 |
| H₂O, split | 0.75 or lower |  | H–Cl 1.42, O–Fe 1.91 |

DFT differs from PET-MAD by +0.67, +0.33 and +0.17 eV. The largest in size, 0.67 eV, is taken as PET-MAD's error bar for the molecules that were checked.

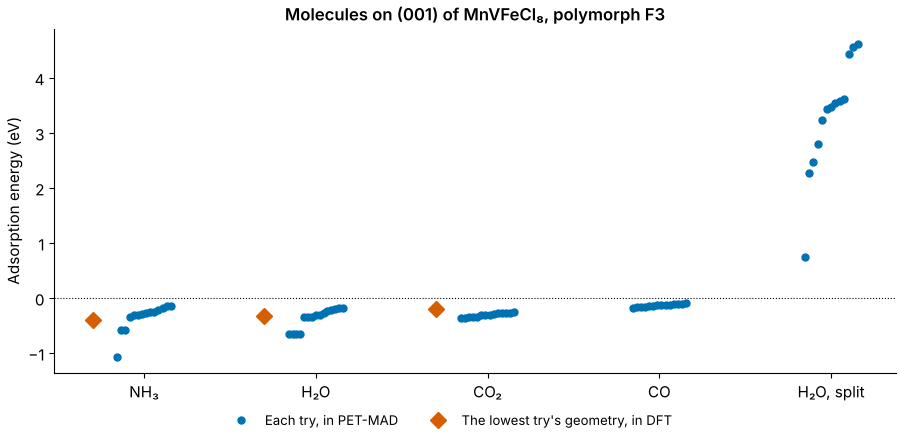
The adsorption energy at the end of each try that counts. Below zero the molecule is bound.

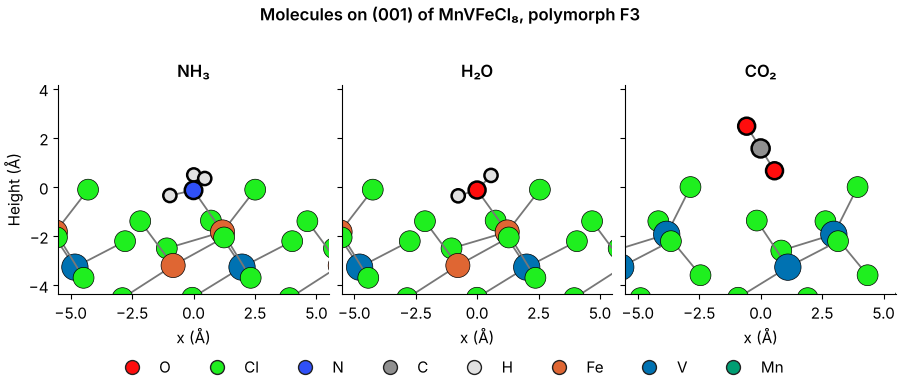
The geometries of the most strongly bound molecules in PET-MAD, seen along y, with a slice of the slab 7.2 Å deep. The molecule's atoms have heavy outlines and are drawn in front, and heights are from the face's outermost atom, which can lie outside the slice.

### Limits

These are static energies at 0 K for one molecule in each cell, with no zero-point energy or entropy. No barrier to splitting was calculated, and a search from random starts can miss the lowest site. Molecules with a spin, such as O₂, were left out, as PET-MAD has none. CO₂ was only started straight, and its lowest try stayed nearly so. Bent and bonded to the face, it might bind far more strongly. The lowest try of H₂O, split hadn't finished relaxing, so its energy is an upper bound in PET-MAD.
